# Simulated properties of RbXeF3, polymorph S2

The nominal charges in RbXeF3 are Rb +1, Xe +2 and F -1. A structure search gave the polymorphs and their orderings their names. “The learned potential” is the interatomic potential of that search. PET-MAD and PET-OMat are open learned potentials, and are named wherever they're used. Our DFT code, like VASP, is a plane-wave DFT code. These logs supplement a report on the compound, whose other calculations supply the inputs that aren't derived here.

S2, an ordered state, as relaxed in r²SCAN+rVV10 with no U, in fractional coordinates:
Pmmn (origin choice 1); a 3.904, b 6.879, c 15.338, α 90.0, β 90.0, γ 90.0
Rb 2a 0.500 0.500 0.831
Rb 2b 0.500 0.000 0.958
Xe 2a 0.000 0.000 0.430
Xe 2a 0.500 0.500 0.279
F 4e 0.000 0.707 0.429
F 4e 0.500 0.794 0.288
F 4e 0.000 0.749 0.895
Rb has 6 or 8 F at 2.78–3.02 Å; Xe has 2 F at 2.02–2.03 Å.
By those neighbours, the Rb polyhedra share corners, edges and faces with one another and form sheets; no two Xe share an anion. All the bonds between cations and anions together form isolated groups and sheets.

A calculation below may use another cell or other axes, or relax the structure again.

## Elastic constants of RbXeF3, polymorph S2

The elastic tensor says how hard the crystal is to deform in each way, and so whether it is mechanically stable, how stiff a polycrystal or a film of it would be, and how fast sound travels in it. It is found here by straining the cell a little, relaxing the atoms and reading the stress.

### The set-up

The calculations are in VASP, with the projector augmented-wave method, plane waves up to 600 eV and r²SCAN+rVV10. The cell has 20 atoms, and its k-mesh is 7×4×2, centred on Γ. There is no spin polarisation or spin–orbit coupling. Every distorted cell keeps that mesh and the same Fourier grids, of which the finer is 60×100×240, so that the errors of the grids cancel between cells. VASP calculates one fixed geometry at a time, which is called a point, and a quasi-Newton optimiser outside it moves the atoms between points, with a first guess at the curvatures that it corrects as it goes. The first point of a run starts from rough orbitals in PBE.

These settings move the minimum a little, so the cell was relaxed again, from where an earlier relaxation had ended, and then the atoms alone. The points' volumes were 411.96, 420.25, 412.24, 412.24, 412.24 and 412.24 Å³. The second is a deliberate change, which tests the stress against the energy. A soft crystal's stress depends strongly on where its atoms sit, so the limit on forces is 3 meV/Å, or 6 after eight points. VASP's input for the last of these points was:

```
ENCUT = 600
PREC = Normal
LASPH = True
GGA_COMPAT = False
LMAXMIX = 6
LREAL = False
ISIF = 2
ALGO = Normal
EDIFF = 1e-06
NELM = 100
NELMIN = 5
NBANDS = 94
ISMEAR = 0
SIGMA = 0.03
NGXF = 60
NGYF = 100
NGZF = 240
NGX = 30
NGY = 48
NGZ = 96
AMIX = 0.4
AMIX_MAG = 0.6
BMIX_MAG = 0.3
AMIN = 0.1
METAGGA = R2SCAN
LUSE_VDW = True
IVDW_NL = 2
BPARAM = 11.95
CPARAM = 0.0093
```

At the first point the electrons settled in these cycles, whose columns are the step, the energy in eV, its change, the change of the band energy, the number of evaluations, and the residuals of the orbitals and of the density:

```
DAV:   1    -0.221294246108E+03   -0.22129E+03   -0.43908E+00  6744   0.189E+01    0.238E+00
DAV:   2    -0.221200920808E+03    0.93325E-01   -0.11631E+00  7104   0.785E+00    0.691E+00
DAV:   3    -0.221201208616E+03   -0.28781E-03   -0.72923E-02  7888   0.171E+00    0.450E+00
DAV:   4    -0.221173603947E+03    0.27605E-01   -0.32938E-02  7920   0.127E+00    0.169E+00
DAV:   5    -0.221138335953E+03    0.35268E-01   -0.58743E-02  7664   0.145E+00    0.307E+00
DAV:   6    -0.221133905871E+03    0.44301E-02   -0.16030E-02  6856   0.681E-01    0.306E+00
DAV:   7    -0.221128622176E+03    0.52837E-02   -0.46402E-03  7320   0.531E-01    0.171E+00
DAV:   8    -0.221127213843E+03    0.14083E-02   -0.26397E-03  7592   0.402E-01    0.916E-01
DAV:   9    -0.221126475525E+03    0.73832E-03   -0.17653E-03  7624   0.448E-01    0.572E-01
DAV:  10    -0.221126440807E+03    0.34718E-04   -0.63346E-04  6928   0.144E-01    0.405E-01
DAV:  11    -0.221126436270E+03    0.45376E-05   -0.15700E-04  7400   0.111E-01    0.240E-01
DAV:  12    -0.221126433272E+03    0.29982E-05   -0.34543E-05  8208   0.555E-02    0.194E-01
DAV:  13    -0.221126430663E+03    0.26083E-05   -0.23039E-05  7744   0.415E-02    0.131E-01
DAV:  14    -0.221126429876E+03    0.78701E-06   -0.29626E-06  3872   0.165E-02
```

For each point the next listing has VASP's last cycle, its energy in eV and its stress, and then the largest force. The stress is in kbar, in the order xx, yy, zz, xy, yz, zx, and is positive in compression. Below, stresses are multiplied by −0.1, to be in GPa and positive in tension, and are put in the order xx, yy, zz, yz, xz, xy.

```
point 1
DAV:  14    -0.221126429876E+03    0.78701E-06   -0.29626E-06  3872   0.165E-02
   1 F= -.22112643E+03 E0= -.22112643E+03  d E =-.179568E-26
  in kB      -1.57038    -1.86194    -1.69758     0.00000     0.00000     0.00000
  largest force 8.8 meV/Å
point 2
DAV:  22    -0.221115550715E+03   -0.27450E-07   -0.86880E-07  2760   0.837E-03
   1 F= -.22111555E+03 E0= -.22111555E+03  d E =-.271069E-22
  in kB      -6.50405    -6.57190    -5.78409     0.00000     0.00000     0.00000
  largest force 13.7 meV/Å
point 3
DAV:  18    -0.221126491345E+03    0.29196E-06   -0.76957E-07  2768   0.605E-03
   1 F= -.22112649E+03 E0= -.22112649E+03  d E =-.413317E-30
  in kB      -1.85255    -1.94059    -1.95668     0.00000     0.00000     0.00000
  largest force 3.3 meV/Å
point 4
DAV:   5    -0.221126491369E+03   -0.24795E-07   -0.71113E-08  2710   0.220E-03
   1 F= -.22112649E+03 E0= -.22112649E+03  d E =-.505463E-27
  in kB      -1.88811    -1.97671    -1.99353     0.00000     0.00000     0.00000
  largest force 3.3 meV/Å
point 5
DAV:   5    -0.221126494468E+03   -0.21100E-09   -0.23581E-07  2634   0.487E-03
   1 F= -.22112649E+03 E0= -.22112649E+03  d E =-.211972E-25
  in kB      -1.88812    -1.92884    -1.99803     0.00000     0.00000     0.00000
  largest force 1.2 meV/Å
point 6
DAV:   5    -0.221126494423E+03    0.24746E-07   -0.47044E-08  2616   0.204E-03
   1 F= -.22112649E+03 E0= -.22112649E+03  d E =-.113031E-24
  in kB      -1.88384    -1.92446    -1.99395     0.00000     0.00000     0.00000
  largest force 0.6 meV/Å
```

The last point's cell, and its atoms' positions in Å and forces in eV/Å, follow. The atoms are in the order 12 F, 4 Rb and 4 Xe.

```
  volume of cell :      412.24
      direct lattice vectors                 reciprocal lattice vectors
     3.905398166  0.000000000  0.000000000     0.256055838  0.000000000  0.000000000
     0.000000000  6.880040037  0.000000000     0.000000000  0.145347991  0.000000000
     0.000000000  0.000000000 15.342406621     0.000000000  0.000000000  0.065178823

 POSITION                                       TOTAL-FORCE (eV/Angst)
 -----------------------------------------------------------------------------------
      0.00000      4.86413      6.58732        -0.000000      0.000217      0.000466
      1.95270      5.46283      4.41205        -0.000000     -0.000326     -0.000264
      0.00000      5.15193     13.73687         0.000000     -0.000138     -0.000513
      0.00000      4.85723     10.93036         0.000000      0.000326      0.000264
      0.00000      2.02281     10.93036        -0.000000     -0.000326      0.000264
      0.00000      1.72811     13.73687        -0.000000      0.000138     -0.000513
      0.00000      2.01591      6.58732         0.000000     -0.000217      0.000466
      1.95270      1.41721      4.41205         0.000000      0.000326     -0.000264
      1.95270      5.45593      8.75509         0.000000     -0.000217     -0.000466
      1.95270      5.16813      1.60553        -0.000000      0.000138      0.000513
      1.95270      1.71191      1.60553         0.000000     -0.000138      0.000513
      1.95270      1.42411      8.75509        -0.000000      0.000217     -0.000466
      1.95270      3.44002     12.75435        -0.000000     -0.000000     -0.000456
      1.95270      0.00000     14.69285        -0.000000     -0.000000      0.000618
      0.00000      3.44002      0.64956        -0.000000     -0.000000     -0.000618
      0.00000      0.00000      2.58806         0.000000     -0.000000      0.000456
      0.00000      0.00000      6.60454         0.000000     -0.000000      0.000016
      1.95270      3.44002      4.28770        -0.000000     -0.000000      0.000630
      0.00000      0.00000     11.05470        -0.000000     -0.000000     -0.000630
      1.95270      3.44002      8.73786         0.000000     -0.000000     -0.000016
 -----------------------------------------------------------------------------------
    total drift:                                0.000000      0.000000      0.000000
```

This is the unstrained structure of polymorph S2. Reduced by its symmetry, with the conventional cell in Å and degrees and one atom of each site, it is:

```
Pmmn (origin choice 1); a 3.905, b 6.880, c 15.342, α 90.0, β 90.0, γ 90.0
Rb 2a 0.500 0.500 0.831
Rb 2b 0.500 0.000 0.958
Xe 2a 0.000 0.000 0.430
Xe 2a 0.500 0.500 0.279
F 4e 0.000 0.707 0.429
F 4e 0.500 0.794 0.288
F 4e 0.000 0.749 0.895
Rb has 6 or 8 F at 2.78–3.02 Å; Xe has 2 F at 2.02–2.03 Å.
```

Tensors and directions refer to the frame that has x along a, y along b and z along c. In it the conventional cell's vectors, in Å, are:

```
a = 3.9054 0.0000 0.0000
b = 0.0000 6.8800 0.0000
c = 0.0000 0.0000 15.3424
```

### The strained cells

Hooke's law in Voigt's notation is σ = C ε, where the indices 1 to 6 stand for xx, yy, zz, yz, xz and xy, and a shear is the engineering strain, twice the tensor's entry. The symmetry of this cell leaves 9 independent constants. Each strain gives six stresses, and 3 strains fix them all. Each is taken with both signs, and half the difference of the two stresses is used, which cancels the stress at rest and the term of second order. In each run the first point has the atoms carried along by the strain, and the later ones relax them at a fixed cell. The last geometry is calculated again, from its own orbitals, since the stress settles later than the energy. The forces' change between such repeats is their noise, and can take them a little over the limit.

Strain 1 is ε₁ = 1%, ε₄ = 1.5%.

```
point 1
DAV:  13    -0.221116980632E+03    0.68248E-06   -0.31147E-06  4176   0.142E-02
   1 F= -.22111698E+03 E0= -.22111698E+03  d E =-.105039E-23
  in kB      -6.25675    -3.40118    -3.44826     0.00000    -1.96873     0.00000
  largest force 52.5 meV/Å
point 2
DAV:  14    -0.221118285681E+03    0.59377E-07   -0.87386E-07  2768   0.831E-03
   1 F= -.22111829E+03 E0= -.22111829E+03  d E =-.832066E-20
  in kB      -5.90652    -3.30133    -3.30609     0.00000    -1.51944     0.00000
  largest force 24.7 meV/Å
point 3
DAV:   7    -0.221118360371E+03   -0.70172E-06   -0.88490E-06  6224   0.180E-02
   1 F= -.22111836E+03 E0= -.22111836E+03  d E =-.164110E-19
  in kB      -5.91943    -3.29827    -3.36047     0.00000    -1.42640     0.00000
  largest force 5.6 meV/Å
point 4
DAV:   9    -0.221118114601E+03    0.61094E-06   -0.12387E-06  2984   0.213E-02
   1 F= -.22111811E+03 E0= -.22111811E+03  d E =-.118956E-19
  in kB      -5.89037    -3.24766    -3.37669     0.00000    -1.20668     0.00000
  largest force 24.3 meV/Å
point 5
DAV:  14    -0.221118371540E+03   -0.70595E-08   -0.64298E-08  2688   0.264E-03
   1 F= -.22111837E+03 E0= -.22111837E+03  d E =-.328738E-19
  in kB      -5.90451    -3.26974    -3.35204     0.00000    -1.35770     0.00000
  largest force 4.8 meV/Å
point 6
DAV:  14    -0.221118378991E+03    0.29486E-08   -0.57369E-08  2580   0.282E-03
   1 F= -.22111838E+03 E0= -.22111838E+03  d E =-.469433E-19
  in kB      -5.91540    -3.27792    -3.36437     0.00000    -1.37607     0.00000
  largest force 3.5 meV/Å
point 7
DAV:  14    -0.221118381527E+03   -0.59681E-08   -0.38798E-08  2544   0.150E-03
   1 F= -.22111838E+03 E0= -.22111838E+03  d E =-.694598E-19
  in kB      -5.92389    -3.28919    -3.37176     0.00000    -1.40126     0.00000
  largest force 0.9 meV/Å
point 8
DAV:  14    -0.221118381553E+03    0.51114E-09   -0.51178E-09  2382   0.481E-04
   1 F= -.22111838E+03 E0= -.22111838E+03  d E =-.693372E-19
  in kB      -5.92418    -3.28914    -3.37181     0.00000    -1.40115     0.00000
  largest force 1.0 meV/Å
```

The last point's cell, positions and forces are:

```
  volume of cell :      416.34
      direct lattice vectors                 reciprocal lattice vectors
     3.944452200  0.000000000  0.000000000     0.253520628  0.000000000  0.000000000
     0.000000000  6.880040000  0.051600300     0.000000000  0.145356168 -0.001090171
     0.000000000  0.115068000 15.342406600     0.000000000 -0.000488869  0.065182489

 POSITION                                       TOTAL-FORCE (eV/Angst)
 -----------------------------------------------------------------------------------
      0.00000      4.92081      6.62728        -0.000000      0.000051     -0.000214
      1.97223      5.51207      4.45406        -0.000000     -0.000812     -0.000509
      0.00000      5.25534     13.76357         0.000000      0.000021      0.000115
      0.00000      4.92305     10.96575         0.000000      0.000812      0.000509
      0.00000      2.08912     10.94702         0.000000      0.000301      0.000114
      0.00000      1.83665     13.77388         0.000000     -0.000107      0.000369
      0.00000      2.07273      6.60049        -0.000000      0.000242      0.000017
      1.97223      1.46596      4.42119        -0.000000     -0.000301     -0.000114
      1.97223      5.51432      8.79253         0.000000     -0.000051      0.000214
      1.97223      5.17979      1.65623        -0.000000     -0.000021     -0.000115
      1.97223      1.71843      1.59432        -0.000000      0.000107     -0.000369
      1.97223      1.48236      8.76772         0.000000     -0.000242     -0.000017
      1.97223      3.52786     12.79161         0.000000     -0.000101      0.000062
      1.97223      6.98545     14.73712        -0.000000     -0.000217      0.000192
      0.00000      3.44967      0.68269        -0.000000      0.000217     -0.000192
      0.00000      0.02723      2.57660         0.000000      0.000101     -0.000062
      0.00000      0.05651      6.60483         0.000000     -0.000170      0.000295
      1.97223      3.49007      4.31532        -0.000000      0.000788     -0.000017
      0.00000      6.94506     11.10449         0.000000     -0.000788      0.000017
      1.97223      3.49857      8.76338         0.000000      0.000170     -0.000295
 -----------------------------------------------------------------------------------
    total drift:                                0.000000      0.000000      0.000000
```

Strain 1 reversed is ε₁ = −1%, ε₄ = −1.5%.

```
point 1
DAV:  17    -0.221116253598E+03   -0.13261E-06   -0.17141E-06  3712   0.126E-02
   1 F= -.22111625E+03 E0= -.22111625E+03  d E =-.151149E-15
  in kB       2.83027    -0.36712    -0.42474     0.00000     2.17396     0.00000
  largest force 54.5 meV/Å
point 2
DAV:  10    -0.221117670559E+03    0.48064E-06   -0.88268E-06  5400   0.207E-02
   1 F= -.22111767E+03 E0= -.22111767E+03  d E =-.193469E-11
  in kB       2.66866    -0.14029    -0.34847     0.00000     1.69141     0.00000
  largest force 23.2 meV/Å
point 3
DAV:   7    -0.221117686105E+03    0.88565E-07   -0.75768E-06  5360   0.160E-02
   1 F= -.22111769E+03 E0= -.22111769E+03  d E =-.844762E-11
  in kB       2.56551    -0.17522    -0.44652     0.00000     1.64592     0.00000
  largest force 4.4 meV/Å
point 4
DAV:   5    -0.221117699787E+03   -0.76065E-06   -0.69542E-06  5528   0.207E-02
   1 F= -.22111770E+03 E0= -.22111770E+03  d E =-.124018E-10
  in kB       2.56664    -0.15340    -0.43852     0.00000     1.60729     0.00000
  largest force 6.6 meV/Å
point 5
DAV:  14    -0.221117725978E+03    0.24302E-08   -0.25187E-08  2616   0.127E-03
   1 F= -.22111773E+03 E0= -.22111773E+03  d E =-.381580E-30
  in kB       2.56242    -0.16896    -0.43769     0.00000     1.60712     0.00000
  largest force 7.2 meV/Å
point 6
DAV:  14    -0.221117733210E+03   -0.17735E-08   -0.26019E-08  2598   0.141E-03
   1 F= -.22111773E+03 E0= -.22111773E+03  d E =-.120984E-10
  in kB       2.57412    -0.17035    -0.42648     0.00000     1.59105     0.00000
  largest force 2.6 meV/Å
point 7
DAV:  14    -0.221117733214E+03    0.40200E-09   -0.28067E-09  2490   0.419E-04
   1 F= -.22111773E+03 E0= -.22111773E+03  d E =-.121041E-10
  in kB       2.57374    -0.17084    -0.42670     0.00000     1.59084     0.00000
  largest force 2.6 meV/Å
```

The last point's cell, positions and forces are:

```
  volume of cell :      408.09
      direct lattice vectors                 reciprocal lattice vectors
     3.866344200  0.000000000  0.000000000     0.258642260  0.000000000  0.000000000
    -0.000000000  6.880040000 -0.051600300    -0.000000000  0.145356168  0.001090171
     0.000000000 -0.115068000 15.342406600    -0.000000000  0.000488869  0.065182489

 POSITION                                       TOTAL-FORCE (eV/Angst)
 -----------------------------------------------------------------------------------
      0.00000      4.80753      6.54864         0.000000     -0.000462     -0.000015
      1.93317      5.41343      4.37067        -0.000000     -0.001275      0.000499
      0.00000      5.04860     13.71127        -0.000000     -0.000299      0.000530
      0.00000      4.79156     10.89433         0.000000      0.001275     -0.000499
      0.00000      1.95624     10.91064        -0.000000      0.000437      0.000388
      0.00000      1.62169     13.70040        -0.000000     -0.000303     -0.000940
      0.00000      1.95890      6.57509        -0.000000     -0.000129     -0.000079
      1.93317      1.36871      4.40596         0.000000     -0.000437     -0.000388
      1.93317      5.39746      8.71637        -0.000000      0.000462      0.000015
      1.93317      5.15639      1.55374         0.000000      0.000299     -0.000530
      1.93317      1.70326      1.61621         0.000000      0.000303      0.000940
      1.93317      1.36605      8.74152         0.000000      0.000129      0.000079
      1.93317      3.35349     12.71779         0.000000      0.000069     -0.000057
      1.93317     -0.10408     14.70016        -0.000000      0.000293      0.000011
      0.00000      3.42903      0.61644        -0.000000     -0.000293     -0.000011
      0.00000      6.85150      2.54722        -0.000000     -0.000069      0.000057
      0.00000      6.82347      6.55361        -0.000000      0.000387     -0.000398
      1.93317      3.38977      4.26331        -0.000000      0.002561     -0.000233
      0.00000     -0.06482     11.05330        -0.000000     -0.002561      0.000233
      1.93317      3.38152      8.71140        -0.000000     -0.000387      0.000398
 -----------------------------------------------------------------------------------
    total drift:                                0.000000     -0.000000      0.000000
```

Strain 2 is ε₂ = 1%, ε₅ = 1.5%.

```
point 1
DAV:  15    -0.221092732461E+03   -0.20604E-06   -0.25068E-06  3848   0.252E-02
   1 F= -.22109273E+03 E0= -.22109273E+03  d E =-.181423E-13
  in kB      -3.29756   -25.53068    -3.13047     0.00000     0.00000    -1.61696
  largest force 308.3 meV/Å
point 2
DAV:   8    -0.221115204077E+03    0.68976E-07   -0.30613E-06  4120   0.144E-02
   1 F= -.22111520E+03 E0= -.22111520E+03  d E =-.772150E-22
  in kB      -3.29107   -11.58161    -3.11295     0.00000     0.00000    -1.43650
  largest force 64.6 meV/Å
point 3
DAV:   7    -0.221116322870E+03    0.47037E-06   -0.71297E-06  5736   0.160E-02
   1 F= -.22111632E+03 E0= -.22111632E+03  d E =-.149410E-19
  in kB      -3.32449    -7.47136    -3.08378     0.00000     0.00000    -1.40814
  largest force 5.9 meV/Å
point 4
DAV:   8    -0.221116319987E+03   -0.16632E-06   -0.35662E-06  4448   0.104E-02
   1 F= -.22111632E+03 E0= -.22111632E+03  d E =-.969487E-20
  in kB      -3.27160    -7.51650    -3.07675     0.00000     0.00000    -1.39225
  largest force 4.3 meV/Å
point 5
DAV:  14    -0.221116159250E+03    0.72651E-06   -0.40539E-06  4040   0.106E-02
   1 F= -.22111616E+03 E0= -.22111616E+03  d E =-.250881E-20
  in kB      -3.14335    -7.81705    -3.03215     0.00000     0.00000    -1.35965
  largest force 8.8 meV/Å
point 6
DAV:  14    -0.221116313087E+03   -0.66739E-08   -0.64506E-08  2634   0.251E-03
   1 F= -.22111631E+03 E0= -.22111631E+03  d E =-.961428E-20
  in kB      -3.23972    -7.71023    -3.06733     0.00000     0.00000    -1.38460
  largest force 4.2 meV/Å
point 7
DAV:  14    -0.221116317729E+03   -0.76561E-08   -0.63201E-08  2574   0.220E-03
   1 F= -.22111632E+03 E0= -.22111632E+03  d E =-.146523E-19
  in kB      -3.25398    -7.85053    -3.09524     0.00000     0.00000    -1.38224
  largest force 3.7 meV/Å
point 8
DAV:  14    -0.221116334148E+03   -0.26084E-08   -0.59252E-08  2592   0.223E-03
   1 F= -.22111633E+03 E0= -.22111633E+03  d E =-.328623E-19
  in kB      -3.29109    -7.88314    -3.12724     0.00000     0.00000    -1.38663
  largest force 2.9 meV/Å
point 9
DAV:  14    -0.221116334197E+03   -0.94406E-09   -0.51396E-09  2382   0.597E-04
   1 F= -.22111633E+03 E0= -.22111633E+03  d E =-.327788E-19
  in kB      -3.29062    -7.88309    -3.12713     0.00000     0.00000    -1.38654
  largest force 2.9 meV/Å
```

The last point's cell, positions and forces are:

```
  volume of cell :      416.34
      direct lattice vectors                 reciprocal lattice vectors
     3.905398200 -0.000000000  0.029290500     0.256070240  0.000000000 -0.001920526
    -0.000000000  6.948840400  0.000000000     0.000000000  0.143908903  0.000000000
     0.115068000 -0.000000000 15.342406600    -0.000488869 -0.000000000  0.065182489

 POSITION                                       TOTAL-FORCE (eV/Angst)
 -----------------------------------------------------------------------------------
      0.05383      4.93193      6.58989        -0.000178      0.002895     -0.000207
      1.99458      5.49843      4.42836        -0.000388     -0.002053     -0.000810
      0.11040      5.19982     13.74115        -0.000875      0.000263      0.000201
      3.97858      4.92483     10.95798         0.000388      0.002053      0.000810
      3.97858      2.02401     10.95798         0.000388     -0.002053      0.000810
      0.11040      1.74902     13.74115        -0.000875     -0.000263      0.000201
      0.05383      2.01691      6.58989        -0.000178     -0.002895     -0.000207
      1.99458      1.45041      4.42836        -0.000388      0.002053     -0.000810
      2.01394      5.49133      8.76716         0.000178     -0.002895      0.000207
      1.95737      5.22344      1.61590         0.000875     -0.000263     -0.000201
      1.95737      1.72540      1.61590         0.000875      0.000263     -0.000201
      2.01394      1.45751      8.76716         0.000178      0.002895      0.000207
      2.05987      3.47442     12.77617        -0.000410      0.000000     -0.000705
      2.06179      0.00000     14.70177        -0.000085      0.000000      0.000545
      0.00597      3.47442      0.65528         0.000085      0.000000     -0.000545
      3.91330      0.00000      2.61017         0.000410      0.000000      0.000705
      0.05399      0.00000      6.60653         0.000314      0.000000      0.001085
      1.99210      3.47442      4.30798         0.000243      0.000000      0.001115
      3.98107      0.00000     11.07836        -0.000243      0.000000     -0.001115
      2.01378      3.47442      8.75052        -0.000314      0.000000     -0.001085
 -----------------------------------------------------------------------------------
    total drift:                                0.000000      0.000000      0.000000
```

Strain 2 reversed is ε₂ = −1%, ε₅ = −1.5%.

```
point 1
DAV:  14    -0.221090058820E+03    0.32278E-06   -0.21611E-06  3752   0.932E-03
   1 F= -.22109006E+03 E0= -.22109006E+03  d E =-.113245E-10
  in kB      -0.30862    24.14722    -0.66730     0.00000     0.00000     1.75568
  largest force 342.1 meV/Å
point 2
DAV:   9    -0.221113252832E+03   -0.12769E-06   -0.43190E-06  4856   0.126E-02
   1 F= -.22111325E+03 E0= -.22111325E+03  d E =-.436798E-27
  in kB      -0.51287     9.33866    -0.87266     0.00000     0.00000     1.61591
  largest force 85.1 meV/Å
point 3
DAV:   8    -0.221114817202E+03    0.73476E-06   -0.24066E-06  3928   0.112E-02
   1 F= -.22111482E+03 E0= -.22111482E+03  d E =-.539172E-28
  in kB      -0.24250     4.77637    -0.62196     0.00000     0.00000     1.60618
  largest force 5.4 meV/Å
point 4
DAV:   7    -0.221114847607E+03    0.95166E-07   -0.22449E-06  4104   0.113E-02
   1 F= -.22111485E+03 E0= -.22111485E+03  d E =-.349396E-28
  in kB      -0.22743     4.73225    -0.59450     0.00000     0.00000     1.62704
  largest force 2.6 meV/Å
point 5
DAV:  20    -0.221110904488E+03    0.53708E-06   -0.24079E-06  3640   0.126E-02
   1 F= -.22111090E+03 E0= -.22111090E+03  d E =-.117898E-10
  in kB      -0.01725     4.30438    -0.16820     0.00000     0.00000     1.87005
  largest force 63.3 meV/Å
point 6
DAV:  14    -0.221114825383E+03   -0.46988E-06   -0.11428E-06  3560   0.101E-02
   1 F= -.22111483E+03 E0= -.22111483E+03  d E =-.177189E-28
  in kB      -0.19915     4.74764    -0.55361     0.00000     0.00000     1.64958
  largest force 5.5 meV/Å
point 7
DAV:  14    -0.221114852319E+03   -0.26721E-08   -0.33578E-08  2646   0.147E-03
   1 F= -.22111485E+03 E0= -.22111485E+03  d E =-.190002E-28
  in kB      -0.20448     4.76549    -0.56413     0.00000     0.00000     1.63733
  largest force 2.9 meV/Å
point 8
DAV:  14    -0.221114852376E+03   -0.53478E-09   -0.31708E-09  2472   0.500E-04
   1 F= -.22111485E+03 E0= -.22111485E+03  d E =-.190070E-28
  in kB      -0.20808     4.76195    -0.56806     0.00000     0.00000     1.63717
  largest force 3.1 meV/Å
```

The last point's cell, positions and forces are:

```
  volume of cell :      408.09
      direct lattice vectors                 reciprocal lattice vectors
     3.905398200 -0.000000000 -0.029290500     0.256070240 -0.000000000  0.001920526
     0.000000000  6.811239600  0.000000000     0.000000000  0.146816154  0.000000000
    -0.115068000  0.000000000 15.342406600     0.000488869 -0.000000000  0.065182489

 POSITION                                       TOTAL-FORCE (eV/Angst)
 -----------------------------------------------------------------------------------
      3.85251      4.79648      6.55599        -0.000381     -0.000128     -0.000357
      1.91329      5.42682      4.39684        -0.000174     -0.000148      0.000452
      3.80045      5.10406     13.70328        -0.000193     -0.000244     -0.000578
     -0.07566      4.79004     10.93092         0.000174      0.000148     -0.000452
     -0.07566      2.02120     10.93092         0.000174     -0.000148     -0.000452
      3.80045      1.70718     13.70328        -0.000193      0.000244     -0.000578
      3.85251      2.01476      6.55599        -0.000381      0.000128     -0.000357
      1.91329      1.38442      4.39684        -0.000174      0.000148      0.000452
      1.89052      5.42037      8.74248         0.000381      0.000128      0.000357
      1.94258      5.11280      1.59519         0.000193      0.000244      0.000578
      1.94258      1.69844      1.59519         0.000193     -0.000244      0.000578
      1.89052      1.39086      8.74248         0.000381     -0.000128      0.000357
      1.85104      3.40562     12.73435        -0.000546      0.000000      0.001631
      1.84789      0.00000     14.68354        -0.000255      0.000000      0.000385
      3.89514      3.40562      0.61493         0.000255      0.000000     -0.000385
     -0.01341      0.00000      2.59341         0.000546      0.000000     -0.001631
      3.85237      0.00000      6.57369        -0.000316      0.000000     -0.000429
      1.91513      3.40562      4.26940        -0.002019      0.000000     -0.002291
     -0.07750      0.00000     11.05836         0.002019      0.000000      0.002291
      1.89066      3.40562      8.72478         0.000316      0.000000      0.000429
 -----------------------------------------------------------------------------------
    total drift:                                0.000000      0.000000      0.000000
```

Strain 3 is ε₃ = 1%, ε₆ = 1.5%.

```
point 1
DAV:  16    -0.221118525410E+03   -0.96489E-06   -0.54162E-07  4032   0.824E-03
   1 F= -.22111853E+03 E0= -.22111853E+03  d E =-.178113E-20
  in kB      -2.84154    -2.57379    -4.64682    -1.89469     0.00000     0.00000
  largest force 30.0 meV/Å
point 2
DAV:  11    -0.221118615931E+03   -0.76578E-07   -0.59941E-07  3960   0.575E-03
   1 F= -.22111862E+03 E0= -.22111862E+03  d E =-.135902E-18
  in kB      -3.42000    -3.63682    -4.61150    -1.49199     0.00000     0.00000
  largest force 18.2 meV/Å
point 3
DAV:  10    -0.221118729861E+03    0.49694E-06   -0.60501E-06  7088   0.234E-02
   1 F= -.22111873E+03 E0= -.22111873E+03  d E =-.117660E-18
  in kB      -3.25935    -3.20702    -4.40628    -1.71761     0.00000     0.00000
  largest force 16.9 meV/Å
point 4
DAV:   7    -0.221119300252E+03   -0.35509E-06   -0.20996E-06  4864   0.158E-02
   1 F= -.22111930E+03 E0= -.22111930E+03  d E =-.859638E-18
  in kB      -2.86151    -2.74037    -4.30873    -1.73699     0.00000     0.00000
  largest force 26.2 meV/Å
point 5
DAV:  14    -0.221119130566E+03    0.16855E-07   -0.55677E-08  3312   0.250E-03
   1 F= -.22111913E+03 E0= -.22111913E+03  d E =-.993592E-19
  in kB      -3.23517    -3.16206    -4.57821    -1.62983     0.00000     0.00000
  largest force 7.3 meV/Å
point 6
DAV:  14    -0.221119360342E+03   -0.19360E-07   -0.48557E-08  3318   0.139E-03
   1 F= -.22111936E+03 E0= -.22111936E+03  d E =-.642010E-18
  in kB      -3.23730    -3.06981    -4.60482    -1.71175     0.00000     0.00000
  largest force 2.2 meV/Å
point 7
DAV:  14    -0.221119374199E+03    0.55115E-09   -0.76886E-08  3216   0.211E-03
   1 F= -.22111937E+03 E0= -.22111937E+03  d E =-.972260E-18
  in kB      -3.25577    -3.12170    -4.63227    -1.67509     0.00000     0.00000
  largest force 1.6 meV/Å
point 8
DAV:  14    -0.221119374205E+03   -0.25993E-08   -0.84299E-09  3054   0.712E-04
   1 F= -.22111937E+03 E0= -.22111937E+03  d E =-.938017E-18
  in kB      -3.24765    -3.11486    -4.62439    -1.67501     0.00000     0.00000
  largest force 1.9 meV/Å
```

The last point's cell, positions and forces are:

```
  volume of cell :      416.34
      direct lattice vectors                 reciprocal lattice vectors
     3.905398200  0.029290500  0.000000000     0.256070240 -0.001920527  0.000000000
     0.051600300  6.880040000  0.000000000    -0.001090172  0.145356168  0.000000000
     0.000000000  0.000000000 15.495830700     0.000000000  0.000000000  0.064533488

 POSITION                                       TOTAL-FORCE (eV/Angst)
 -----------------------------------------------------------------------------------
      0.04008      4.86407      6.65055        -0.001701     -0.000629      0.000420
      2.01564      5.47722      4.44392        -0.000188     -0.000827      0.001085
      0.04068      5.15036     13.87835        -0.000158     -0.000167      0.000051
      3.91985      4.88678     11.05191         0.000188      0.000827     -0.001085
      0.03714      2.02255     11.05191        -0.000188     -0.000827     -0.001085
      3.91632      1.75897     13.87835         0.000158      0.000167      0.000051
      3.91692      2.04526      6.65055         0.001701      0.000629      0.000420
      1.94135      1.43211      4.44392         0.000188      0.000827      0.001085
      1.99002      5.47064      8.84528         0.001701      0.000629     -0.000420
      1.98942      5.18434      1.61748         0.000158      0.000167     -0.000051
      1.96758      1.72499      1.61748        -0.000158     -0.000167     -0.000051
      1.96697      1.43869      8.84528        -0.001701     -0.000629     -0.000420
      1.97850      3.45467     12.88952         0.000000      0.000000     -0.000560
      1.95270      0.01465     14.84575         0.000000      0.000000      0.000114
      0.02580      3.44002      0.65008         0.000000      0.000000     -0.000114
      0.00000      0.00000      2.60631         0.000000      0.000000      0.000560
      0.00000      0.00000      6.66652         0.000000      0.000000      0.000520
      1.97850      3.45467      4.32263        -0.000000      0.000000      0.001243
      0.00000      0.00000     11.17321         0.000000      0.000000     -0.001243
      1.97850      3.45467      8.82931        -0.000000      0.000000     -0.000520
 -----------------------------------------------------------------------------------
    total drift:                                0.000000      0.000000     -0.000000
```

Strain 3 reversed is ε₃ = −1%, ε₆ = −1.5%.

```
point 1
DAV:  16    -0.221118398331E+03    0.44748E-06   -0.21477E-06  4544   0.149E-02
   1 F= -.22111840E+03 E0= -.22111840E+03  d E =-.932555E-16
  in kB      -0.26883    -0.62796     1.46435     2.10880     0.00000     0.00000
  largest force 23.8 meV/Å
point 2
DAV:  10    -0.221117875606E+03   -0.91053E-06   -0.35955E-06  6104   0.112E-02
   1 F= -.22111788E+03 E0= -.22111788E+03  d E =-.150715E-12
  in kB      -0.60329    -1.07008     0.81638     1.70813     0.00000     0.00000
  largest force 20.1 meV/Å
point 3
DAV:   9    -0.221119111919E+03   -0.74578E-06   -0.75053E-06  7448   0.198E-02
   1 F= -.22111911E+03 E0= -.22111911E+03  d E =-.111275E-12
  in kB      -0.40101    -0.58422     0.98279     2.01412     0.00000     0.00000
  largest force 8.4 meV/Å
point 4
DAV:   9    -0.221119304791E+03    0.35949E-06   -0.12615E-06  4408   0.153E-02
   1 F= -.22111930E+03 E0= -.22111930E+03  d E =-.102911E-11
  in kB      -0.35229    -0.63488     1.02679     1.90042     0.00000     0.00000
  largest force 5.8 meV/Å
point 5
DAV:  14    -0.221119324170E+03   -0.64920E-08   -0.37971E-08  3288   0.169E-03
   1 F= -.22111932E+03 E0= -.22111932E+03  d E =-.722714E-12
  in kB      -0.31778    -0.55663     1.04021     1.91775     0.00000     0.00000
  largest force 3.0 meV/Å
point 6
DAV:  14    -0.221119332036E+03   -0.22410E-08   -0.28097E-08  3234   0.111E-03
   1 F= -.22111933E+03 E0= -.22111933E+03  d E =-.105501E-11
  in kB      -0.32430    -0.52840     1.01730     1.91237     0.00000     0.00000
  largest force 2.4 meV/Å
point 7
DAV:  14    -0.221119332045E+03   -0.48385E-09   -0.34316E-09  3036   0.445E-04
   1 F= -.22111933E+03 E0= -.22111933E+03  d E =-.105803E-11
  in kB      -0.32329    -0.52776     1.01824     1.91227     0.00000     0.00000
  largest force 2.2 meV/Å
```

The last point's cell, positions and forces are:

```
  volume of cell :      408.09
      direct lattice vectors                 reciprocal lattice vectors
     3.905398200 -0.029290500  0.000000000     0.256070240  0.001920527 -0.000000000
    -0.051600300  6.880040000  0.000000000     0.001090172  0.145356168 -0.000000000
     0.000000000  0.000000000 15.188982500    -0.000000000 -0.000000000  0.065837195

 POSITION                                       TOTAL-FORCE (eV/Angst)
 -----------------------------------------------------------------------------------
      3.86729      4.83508      6.52426         0.000060     -0.000178      0.000458
      1.89361      5.44784      4.37850        -0.000113     -0.000080     -0.000395
      3.86433      5.12463     13.59600        -0.000070     -0.000009      0.000424
     -0.01831      4.85758     10.81048         0.000113      0.000080      0.000395
      3.87211      1.99317     10.81048        -0.000113     -0.000080      0.000395
     -0.01053      1.72611     13.59600         0.000070      0.000009      0.000424
     -0.01350      2.01567      6.52426        -0.000060      0.000178      0.000458
      1.96019      1.40291      4.37850         0.000113      0.000080     -0.000395
      1.91340      5.44104      8.66472        -0.000060      0.000178     -0.000458
      1.91636      5.15149      1.59298         0.000070      0.000009     -0.000424
      1.93743      1.69926      1.59298        -0.000070     -0.000009     -0.000424
      1.94039      1.40971      8.66472         0.000060     -0.000178     -0.000458
      1.92690      3.42537     12.61917         0.000000     -0.000000     -0.000969
      1.95270     -0.01465     14.54142         0.000000      0.000000      0.000047
     -0.02580      3.44002      0.64756         0.000000     -0.000000     -0.000047
      0.00000      0.00000      2.56982         0.000000     -0.000000      0.000969
      0.00000      0.00000      6.54256         0.000000     -0.000000     -0.000625
      1.92690      3.42537      4.25010         0.000000      0.000000      0.002213
      0.00000      0.00000     10.93888         0.000000     -0.000000     -0.002213
      1.92690      3.42537      8.64642         0.000000     -0.000000      0.000625
 -----------------------------------------------------------------------------------
    total drift:                                0.000000      0.000000     -0.000000
```

### From the stresses to their changes

With a finite basis, VASP's normal stresses carry an offset, which its energies don't, and which falls as one over the volume. It can be read from any strain that changes the volume, provided that both its cells settled and stayed in the same state. Between the two signs, Simpson's rule gives the work per volume as (σ₊ + 4σ₀ + σ₋)·ε/3, and the excess of that over the rise in energy per volume, divided by the change in relative volume, is the offset.

| strain | work (MPa) | rise in energy (MPa) | change in relative volume | offset (GPa) |
| --- | --- | --- | --- | --- |
| 1 | 3.53 | -0.25 | 0.020 | 0.189 |
| 2 | 3.48 | -0.58 | 0.020 | 0.203 |
| 3 | 3.74 | -0.02 | 0.020 | 0.188 |

Their median, 0.189 GPa, times the unstrained volume over the cell's own, is taken off every normal stress from here on. The values span 0.015 GPa. That leaves the unstrained cell with a stress of -0.001 0.003 0.010 0.000 0.000 0.000 GPa.

Strain 1. Less the offset, the relaxed stress is 0.405 0.141 0.150 0.140 0.000 0.000 GPa, and the opposite strain's -0.449 -0.174 -0.149 -0.159 0.000 0.000. Half their difference is 0.427 0.158 0.149 0.150 0.000 0.000 GPa. From the first points, with the atoms clamped, it is 0.456 0.154 0.153 0.207 0.000 0.000 GPa. The atoms relaxed away from where the strain put them. Taking half the difference between the two signs, the root mean square and the largest shift of each element are, in mÅ: F 15.2 and 24.2; Rb 11.8 and 14.0; Xe 13.7 and 18.0.

Strain 2. Less the offset, the relaxed stress is 0.142 0.601 0.125 0.000 0.139 0.000 GPa, and the opposite strain's -0.170 -0.667 -0.134 0.000 -0.164 0.000. Half their difference is 0.156 0.634 0.130 0.000 0.151 0.000 GPa. From the first points, with the atoms clamped, it is 0.151 2.486 0.125 0.000 0.169 0.000 GPa. The atoms relaxed away from where the strain put them. Taking half the difference between the two signs, the root mean square and the largest shift of each element are, in mÅ: F 16.8 and 20.3; Rb 8.9 and 10.8; Xe 6.3 and 7.8.

Strain 3. Less the offset, the relaxed stress is 0.137 0.124 0.275 0.000 0.000 0.168 GPa, and the opposite strain's -0.159 -0.138 -0.293 0.000 0.000 -0.191. Half their difference is 0.148 0.131 0.284 0.000 0.000 0.179 GPa. From the first points, with the atoms clamped, it is 0.131 0.099 0.307 0.000 0.000 0.200 GPa. The atoms relaxed away from where the strain put them. Taking half the difference between the two signs, the root mean square and the largest shift of each element are, in mÅ: F 13.8 and 23.1; Rb 6.5 and 7.6; Xe 5.5 and 6.6.

### Checks

The energies give a second estimate of each strain's stiffness, ε·Cε/|ε|², which owes nothing to the stresses. It can be much noisier, since the number of plane waves changes in steps with the cell, and so is only a check against gross errors. The sag is the work done on a cell, by the trapezoid rule, less its rise in energy, as a mean over the two signs. It is near zero if the response is linear, and large if the atoms or electrons fell into another state.

| strain | stiffness from the stresses (GPa) | from the energies (GPa) | mean sag (meV/atom) | largest shift of an atom (mÅ) | largest stress that the fit misses (GPa) |
| --- | --- | --- | --- | --- | --- |
| 1 | 20.0 | 20.2 | -0.003 | 24.7 | 0.001 |
| 2 | 26.5 | 26.1 | 0.009 | 21.0 | 0.001 |
| 3 | 17.0 | 17.1 | -0.001 | 25.2 | 0.001 |

To test the k-mesh, strain 1's relaxed cells were calculated again on a 9×5×3 mesh, without relaxing further. Less the offset, the stress came out, in GPa, as:

```
strain 1          0.4047 0.1408 0.1499 0.1400 0.0000 0.0000
strain 1 reversed -0.4489 -0.1744 -0.1486 -0.1592 0.0000 0.0000
```

Divided by the strain's smallest component, 1%, the change in half their difference moves a constant by at most 0.02 GPa.

To test the strain's size, strain 3 was repeated at half of it.

For ε₃ = 0.5%, ε₆ = 0.75%, the points were:

```
point 1
DAV:  14    -0.221124394389E+03   -0.90807E-06   -0.40900E-06  5968   0.151E-02
   1 F= -.22112439E+03 E0= -.22112439E+03  d E =-.320597E-21
  in kB      -2.57445    -2.53573    -3.53838    -0.97177     0.00000     0.00000
  largest force 11.5 meV/Å
point 2
DAV:  10    -0.221124311779E+03   -0.29941E-06   -0.16847E-06  4144   0.946E-03
   1 F= -.22112431E+03 E0= -.22112431E+03  d E =-.475623E-20
  in kB      -2.61422    -2.63552    -3.34543    -0.74398     0.00000     0.00000
  largest force 8.3 meV/Å
point 3
DAV:   7    -0.221124577523E+03    0.58931E-06   -0.70323E-06  7200   0.175E-02
   1 F= -.22112458E+03 E0= -.22112458E+03  d E =-.674022E-20
  in kB      -2.69894    -2.60760    -3.45937    -0.91639     0.00000     0.00000
  largest force 6.5 meV/Å
point 4
DAV:   8    -0.221124469143E+03   -0.30532E-06   -0.42396E-06  5968   0.128E-02
   1 F= -.22112447E+03 E0= -.22112447E+03  d E =-.427241E-20
  in kB      -2.61424    -2.55048    -3.30175    -0.96598     0.00000     0.00000
  largest force 10.7 meV/Å
point 5
DAV:  14    -0.221124545756E+03    0.18608E-08   -0.41532E-08  3252   0.179E-03
   1 F= -.22112455E+03 E0= -.22112455E+03  d E =-.140301E-20
  in kB      -2.57656    -2.51150    -3.35058    -0.94952     0.00000     0.00000
  largest force 4.2 meV/Å
point 6
DAV:  14    -0.221124569772E+03   -0.38963E-08   -0.28603E-08  3162   0.105E-03
   1 F= -.22112457E+03 E0= -.22112457E+03  d E =-.204455E-20
  in kB      -2.59866    -2.52937    -3.37208    -0.93799     0.00000     0.00000
  largest force 3.5 meV/Å
point 7
DAV:  14    -0.221124617085E+03   -0.50841E-08   -0.22872E-08  3216   0.129E-03
   1 F= -.22112462E+03 E0= -.22112462E+03  d E =-.214272E-20
  in kB      -2.60271    -2.53642    -3.35952    -0.88386     0.00000     0.00000
  largest force 1.8 meV/Å
point 8
DAV:  14    -0.221124617072E+03    0.15607E-08   -0.24706E-09  3072   0.516E-04
   1 F= -.22112462E+03 E0= -.22112462E+03  d E =-.214440E-20
  in kB      -2.60282    -2.53662    -3.35975    -0.88346     0.00000     0.00000
  largest force 1.8 meV/Å
```

For ε₃ = −0.5%, ε₆ = −0.75%, the points were:

```
point 1
DAV:  13    -0.221124478559E+03   -0.26485E-06   -0.52131E-06  5984   0.152E-02
   1 F= -.22112448E+03 E0= -.22112448E+03  d E =-.583956E-21
  in kB      -1.24548    -1.41705    -0.44471     1.02563     0.00000     0.00000
  largest force 12.4 meV/Å
point 2
DAV:  10    -0.221124172664E+03   -0.59194E-07   -0.17328E-06  4480   0.920E-03
   1 F= -.22112417E+03 E0= -.22112417E+03  d E =-.129484E-29
  in kB      -1.20013    -1.43430    -0.58551     0.75494     0.00000     0.00000
  largest force 11.7 meV/Å
point 3
DAV:   8    -0.221124678349E+03    0.26278E-06   -0.49814E-06  6200   0.202E-02
   1 F= -.22112468E+03 E0= -.22112468E+03  d E =-.115745E-28
  in kB      -1.21544    -1.32840    -0.62824     0.96358     0.00000     0.00000
  largest force 5.1 meV/Å
point 4
DAV:   6    -0.221124708338E+03   -0.88536E-06   -0.55335E-07  3816   0.105E-02
   1 F= -.22112471E+03 E0= -.22112471E+03  d E =-.557929E-28
  in kB      -1.12116    -1.26796    -0.51678     0.94380     0.00000     0.00000
  largest force 4.8 meV/Å
point 5
DAV:  14    -0.221124697795E+03   -0.26412E-08   -0.17712E-08  3270   0.946E-04
   1 F= -.22112470E+03 E0= -.22112470E+03  d E =-.550124E-28
  in kB      -1.12674    -1.26040    -0.52795     0.96291     0.00000     0.00000
  largest force 2.5 meV/Å
point 6
DAV:  14    -0.221124697801E+03   -0.69322E-08   -0.26574E-09  3180   0.395E-04
   1 F= -.22112470E+03 E0= -.22112470E+03  d E =-.547482E-28
  in kB      -1.13400    -1.26635    -0.53509     0.96354     0.00000     0.00000
  largest force 2.4 meV/Å
```

Less the offset, the relaxed stress is 0.072 0.065 0.148 0.000 0.000 0.088 GPa, and the opposite strain's -0.077 -0.064 -0.137 0.000 0.000 -0.096. Half their difference is 0.074 0.064 0.142 0.000 0.000 0.092 GPa. Doubled, that is 0.149 0.129 0.284 0.000 0.000 0.185 GPa, against the whole strain's 0.148 0.131 0.284 0.000 0.000 0.179. The difference has a part of 0.0004 GPa that is common to the three normal stresses, and at most 0.0053 GPa besides. The first is read as noise in the pressure, which any strain would have, and over a normal strain of 1% it is 0.04 GPa in a constant. The second holds noise as well as any curvature, and over the whole strain's smallest component, 1%, it is 0.53 GPa.

### The tensor

A least-squares fit of a tensor with the crystal's symmetry to all these stresses has 3 to spare. It leaves at most 0.09 GPa unexplained in a constant, and a standard deviation of 0.10 GPa. With the atoms relaxed it is, in GPa:

```
    42.7     15.7     14.9      0.0      0.0      0.0
    15.7     63.4     13.1      0.0      0.0      0.0
    14.9     13.1     28.4      0.0      0.0      0.0
     0.0      0.0      0.0     10.0      0.0      0.0
     0.0      0.0      0.0      0.0     10.1      0.0
     0.0      0.0      0.0      0.0      0.0     12.0
```

With the atoms clamped it is:

```
    45.6     15.2     14.2      0.0      0.0      0.0
    15.2    248.6     11.2      0.0      0.0      0.0
    14.2     11.2     30.7      0.0      0.0      0.0
     0.0      0.0      0.0     13.8      0.0      0.0
     0.0      0.0      0.0      0.0     11.2      0.0
     0.0      0.0      0.0      0.0      0.0     13.3
```

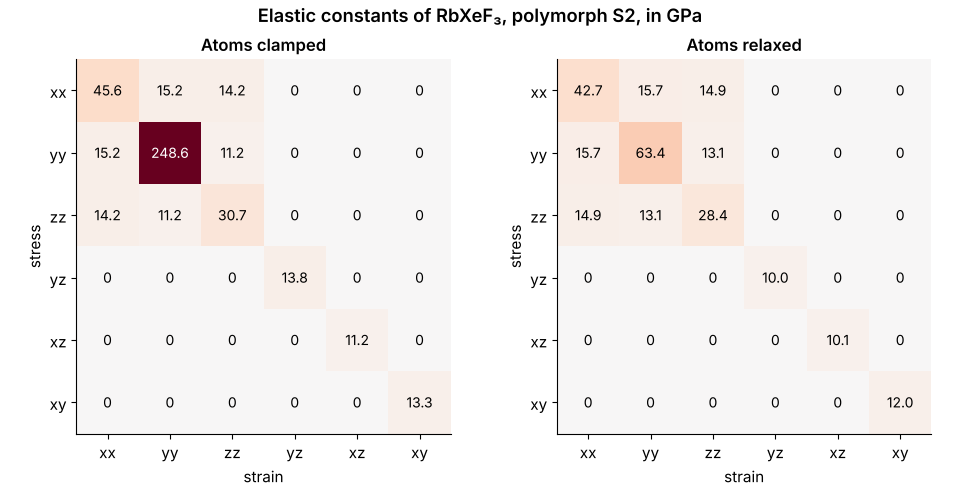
The elastic constants of polymorph S2 in GPa, with the atoms carried along by the strain (left) and after they relax (right). The atoms' own relaxation lowers the six diagonal constants by 6 to 74%.

The error bar of a constant is taken as the root of the summed squares of the fit's scatter, the change with the mesh and the change with the size of the strain, which is √(0.10² + 0.02² + 0.53²) = 0.54 GPa. A constant with an index of 1, 2 or 3 also has the noise in the pressure, which makes √(0.54² + 0.04²) = 0.55 GPa. It covers those alone, as far as the runs here test them. It leaves out the cutoff, the Fourier grids, the limit on forces, the stress left in the unstrained cell, the functional's error and the effect of temperature.

A crystal is mechanically stable if every strain costs energy, which needs all six eigenvalues to be positive in Kelvin's form, where each shear's row and column is multiplied by √2. They are 18.8, 19.9, 20.2, 23.9, 36.9 and 78.8 GPa. It is mechanically stable, since the tensor's least eigenvalue is 18.8 GPa, for a strain in the proportions ε₁ = −0.56, ε₂ = −0.1, ε₃ = 1. This tests uniform strains only. The atoms relax within each strained cell's own size and symmetry, so an unstable vibration need not show.

### A polycrystal's moduli

The compliance is the tensor's inverse. In 1/TPa it is:

```
   29.82    -4.60   -13.49     0.00     0.00     0.00
   -4.60    18.13    -5.92     0.00     0.00     0.00
  -13.49    -5.92    44.99     0.00     0.00     0.00
    0.00     0.00     0.00   100.27     0.00     0.00
    0.00     0.00     0.00     0.00    99.22     0.00
    0.00     0.00     0.00     0.00     0.00    83.63
```

Voigt's bound gives every grain the same strain. With A = C₁₁ + C₂₂ + C₃₃ = 134.5, B = C₁₂ + C₁₃ + C₂₃ = 43.6 and D = C₄₄ + C₅₅ + C₆₆ = 32.0 GPa, the bulk modulus is (A + 2B)/9 = 24.6 GPa and the shear modulus (A − B + 3D)/15 = 12.5 GPa. Reuss's bound gives every grain the same stress. The same sums of the compliance are A′ = 92.94, B′ = -24.02 and D′ = 283.11 per TPa, so the bulk modulus is 1/(A′ + 2B′) = 22.3 GPa and the shear modulus 15/(4A′ − 4B′ + 3D′) = 11.4 GPa.

Hill's means of the two bounds are K = 23.5 GPa and G = 11.9 GPa. Young's modulus is then 9KG/(3K + G) = 30.6 GPa, and Poisson's ratio (3K − 2G)/(6K + 2G) = 0.283. The universal index of anisotropy comes from the ratios of the bounds, as 5 × 12.461/11.388 + 24.635/22.268 − 6 = 0.58, where an isotropic solid has 0.

Pugh's ratio K/G is 1.97. The larger it is, the more easily the crystal shears for its resistance to compression.

### How it depends on direction

Written with four indices, C_ijkl is the entry of Voigt's matrix, and S_ijkl is that of the compliance above, halved for each of its two pairs of indices that is a shear. Along a unit vector n, Young's modulus is 1/(S_ijkl n_i n_j n_k n_l), and the linear compressibility, by which a pressure shortens that direction, is S_ijkk n_i n_j. The shear modulus and Poisson's ratio also depend on a second direction at right angles, so the table has their ranges. The squares of the three sound speeds are the eigenvalues of C_ijkl n_j n_l over the density. The directions are those of the conventional cell.

| direction | Young's modulus (GPa) | linear compressibility (1/TPa) | shear modulus (GPa) | Poisson's ratio | sound speeds (km/s) |
| --- | --- | --- | --- | --- | --- |
| [1 0 0] | 33.5 | 11.73 | 10.1 to 12.0 | 0.15 to 0.45 | 1.51, 1.65, 3.11 |
| [0 1 0] | 55.2 | 7.60 | 10.0 to 12.0 | 0.25 to 0.33 | 1.50, 1.65, 3.79 |
| [0 0 1] | 22.2 | 25.58 | 10.0 to 10.1 | 0.13 to 0.30 | 1.50, 1.51, 2.54 |
| [1 1 0] | 38.7 | 8.61 | 10.0 to 15.6 | 0.30 to 0.37 | 1.51, 1.87, 3.53 |
| [1 0 1] | 22.8 | 24.73 | 10.0 to 10.1 | 0.13 to 0.30 | 1.51, 1.51, 2.58 |
| [0 1 1] | 22.7 | 22.57 | 10.4 to 11.6 | 0.21 to 0.27 | 1.54, 1.71, 2.66 |
| [1 1 1] | 23.1 | 22.01 | 10.2 to 11.7 | 0.21 to 0.28 | 1.52, 1.72, 2.68 |

Over all directions, given as Cartesian unit vectors, Young's modulus runs from 22.2 GPa along (0.00, 0.00, 1.00) to 55.2 GPa along (0.00, 1.00, 0.00), and the linear compressibility runs from 7.60 per TPa along (0.00, 1.00, 0.00) to 25.58 per TPa along (0.00, 0.00, 1.00). The shear modulus runs from 9.8 to 17.5 GPa, and Poisson's ratio from 0.13 to 0.45.

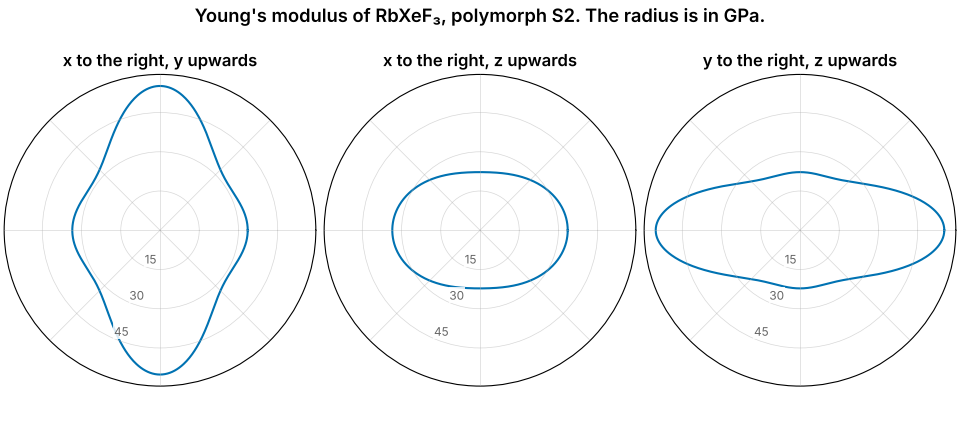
Young's modulus of polymorph S2 along each direction in the three Cartesian planes. An isotropic solid would give three equal circles. Over all directions, in these planes or not, it runs from 22.2 to 55.2 GPa.

### Sound and the Debye temperature

With the standard atomic masses, the cell's 1095.02 u in 412.24 Å³ make a density ρ of 4.411 g/cm³. In a polycrystal the longitudinal speed is √((K + 4G/3)/ρ) = 2.987 km/s and the transverse √(G/ρ) = 1.644 km/s. With these as v_l and v_t, Debye's mean speed is v = [(2/v_t³ + 1/v_l³)/3]^(−1/3) = 1.833 km/s. Averaging the single crystal's own 1/v³ over directions gives 1.804 km/s instead. With 20 atoms in the cell, Debye's wave number is k_D = (6π² N/V)^(1/3) = 1.4216 per Å, and the Debye temperature is ħ k_D v/k_B = 199 K. It governs the lattice's heat capacity at low temperatures, and ignores the optical branches.

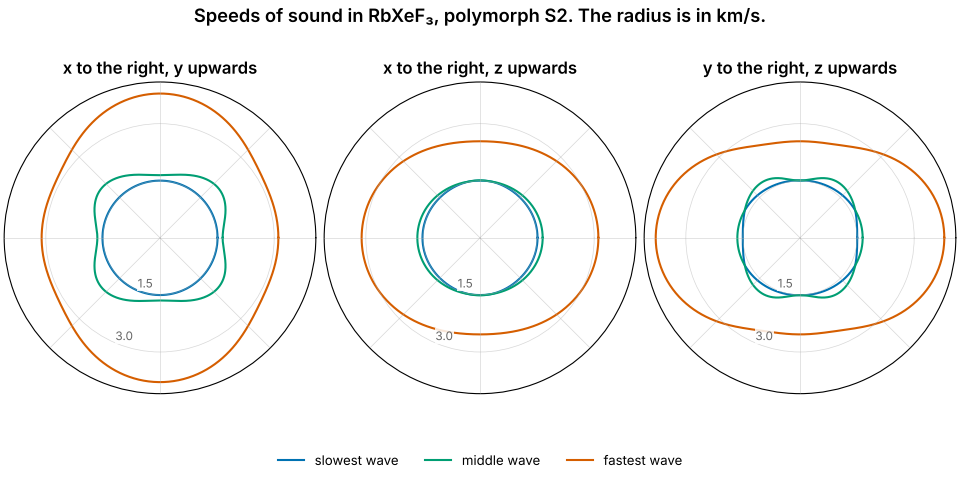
The phase speeds of the three sound waves of polymorph S2 along each direction in the three Cartesian planes. In these planes the slowest falls to 1.49 km/s, and the fastest reaches 3.79 km/s.

For error bars, the working above was repeated on 1,000 tensors. In each, every independent constant was shifted by a Gaussian draw with a standard deviation of 0.54 GPa. The noise in the pressure, 0.04 GPa, was drawn once for all the constants whose indices are both at most 3, and separately for each that has one such index. Half the range that holds the middle 68% of the results gives K = 23.5 ± 0.2 GPa, G = 11.9 ± 0.2 GPa, a Young's modulus of 30.6 ± 0.5 GPa, a Poisson's ratio of 0.283 ± 0.004, a longitudinal speed of 2.99 ± 0.01 km/s, a transverse speed of 1.64 ± 0.02 km/s and a Debye temperature of 199 ± 2 K. These leave out the uncertainty of Hill's mean itself, which the bounds put within ±1.2 GPa for K and ±0.5 GPa for G.

### Films

A film that is held to a substrate has an equal strain e in its plane and no stress on its faces. Its energy per volume is M e², where M is the plane's biaxial modulus, and its strain along the normal is proportional to e. The tensor gives these for the low-index planes:

| plane | biaxial modulus (GPa) | normal strain over e | energy at a misfit of 2% (meV/atom) |
| --- | --- | --- | --- |
| (1 0 0) | 48.0 | -0.72 | 2.5 |
| (0 1 0) | 43.9 | -0.45 | 2.3 |
| (0 0 1) | 55.0 | -0.98 | 2.8 |
| (1 1 0) | 39.2 | -0.81 | 2.0 |
| (1 0 1) | 48.4 | -0.73 | 2.5 |
| (0 1 1) | 41.9 | -0.63 | 2.2 |
| (1 1 1) | 39.6 | -0.81 | 2.0 |

### How far to trust it

These are the constants of a perfect crystal at 0 K without vibrations. Warming usually softens a crystal, and pores soften a polycrystal much more. No error bar here covers the functional's own error.

## Compression and biaxial strain of RbXeF3, polymorph S2

The elastic constants hold for small strains. These calculations go further, to see how the crystal stiffens under pressure, which of its bonds give way, and what it would cost to hold it to a substrate. They also follow its gap.

### The set-up

The settings and the unstrained structure are those of the elastic constants: VASP with plane waves up to 600 eV and r²SCAN+rVV10, in a cell of 20 atoms with a 7×4×2 k-mesh. There is no spin polarisation or spin–orbit coupling. Normal stresses first have the finite basis's offset taken off, which the strained cells put at 0.189 GPa, with tension positive, times the unstrained volume over the cell's own. The unstrained cell keeps a stress of -0.001 0.003 0.010 0.000 0.000 0.000 GPa, with tension positive and in the order xx, yy, zz, yz, xz, xy. All pressures, stresses and energies here are counted from the unstrained cell's. A gap is the least over the k-mesh and the two k-points at which an earlier k-mesh had its band edges, so an edge that moved elsewhere, or to another k-point that was equivalent before the strain, would be missed. The k-points are in the calculated cell's reciprocal vectors. A relaxation starts from a guess in the open learned potential PET-OMat, as far as that stays near the start, and DFT takes it to forces under 10 meV/Å, or 20 after eight points. One that doesn't get there may end by repeating its best geometry. For each point the listings have VASP's last cycle, its energy in eV and its stress, and then the largest force. The stress is in kbar, in the order xx, yy, zz, xy, yz, zx, and is positive in compression, so a tenth of the mean of the first three is a pressure in GPa. The unstrained cell's last point was:

```
DAV:   5    -0.221126494423E+03    0.24746E-07   -0.47044E-08  2616   0.204E-03
   1 F= -.22112649E+03 E0= -.22112649E+03  d E =-.113031E-24
  in kB      -1.88384    -1.92446    -1.99395     0.00000     0.00000     0.00000
```

The levels, in eV, are:

```
on the mesh  k = 0.0000 0.0000 0.0000  highest filled -0.5557  lowest empty 1.3520
on the mesh  k = 0.0000 0.2500 0.5000  highest filled -0.6550  lowest empty 1.2490
at an edge   k = 0.0000 0.0000 0.0000  highest filled -0.5556  lowest empty 1.3519
at an edge   k = 0.0000 0.2500 0.5000  highest filled -0.6549  lowest empty 1.2489
```

The gap is 1.2489 − (-0.5556) = 1.8045 eV.

### Under pressure

At each pressure the cell and the atoms relax to the least enthalpy, E + PV. The cell keeps its atoms and whatever symmetry it has, so a transition that needs a larger or less symmetric one would not show. Space groups are those found within 0.01 Å.

At a target of -0.75 GPa the points were:

```
point 1
DAV:  17    -0.221101051871E+03    0.92788E-07   -0.86455E-06  5616   0.147E-02
   1 F= -.22110105E+03 E0= -.22110105E+03  d E =-.420806E-14
  in kB      -9.62782    -6.81273    -7.55875     0.00000     0.00000     0.00000
  largest force 18.2 meV/Å
point 2
DAV:  13    -0.221095344525E+03    0.52282E-06   -0.32063E-06  4184   0.114E-02
   1 F= -.22109534E+03 E0= -.22109534E+03  d E =-.206459E-27
  in kB      -7.54086    -8.96031    -8.65806     0.00000     0.00000     0.00000
  largest force 36.0 meV/Å
point 3
DAV:  15    -0.221086194539E+03    0.64052E-06   -0.43530E-07  2688   0.710E-03
   1 F= -.22108619E+03 E0= -.22108619E+03  d E =-.271351E-25
  in kB      -9.45508    -9.85506    -9.31939     0.00000     0.00000     0.00000
  largest force 8.5 meV/Å
point 4
DAV:   6    -0.221086673066E+03    0.33540E-07   -0.21072E-06  3616   0.141E-02
   1 F= -.22108667E+03 E0= -.22108667E+03  d E =-.468144E-25
  in kB      -9.38887    -9.58019    -9.25058     0.00000     0.00000     0.00000
  largest force 8.6 meV/Å
point 5
DAV:   9    -0.221085852446E+03    0.19053E-06   -0.32554E-06  4320   0.151E-02
   1 F= -.22108585E+03 E0= -.22108585E+03  d E =-.497184E-25
  in kB      -9.35230    -8.99477    -9.41648     0.00000     0.00000     0.00000
  largest force 9.6 meV/Å
point 6
DAV:   5    -0.221086405284E+03   -0.43266E-06   -0.16433E-06  3576   0.888E-03
   1 F= -.22108641E+03 E0= -.22108641E+03  d E =-.343700E-25
  in kB     -10.02839    -9.45894   -10.08372     0.00000     0.00000     0.00000
  largest force 6.1 meV/Å
point 7
DAV:  16    -0.221091552343E+03    0.36976E-06   -0.10627E-06  3624   0.944E-03
   1 F= -.22109155E+03 E0= -.22109155E+03  d E =-.792782E-13
  in kB      -8.32462    -9.95058    -8.75237     0.00000     0.00000     0.00000
  largest force 50.0 meV/Å
point 8
DAV:  17    -0.221087300669E+03    0.78562E-08   -0.15684E-06  3336   0.864E-03
   1 F= -.22108730E+03 E0= -.22108730E+03  d E =-.428975E-27
  in kB      -9.07454    -9.30724    -9.22240     0.00000     0.00000     0.00000
  largest force 4.2 meV/Å
```

The last point's cell, positions and forces are:

```
  volume of cell :      428.16
      direct lattice vectors                 reciprocal lattice vectors
     3.942464922  0.000000000  0.000000000     0.253648420  0.000000000  0.000000000
     0.000000000  6.926375058  0.000000000     0.000000000  0.144375664  0.000000000
     0.000000000  0.000000000 15.679596333     0.000000000  0.000000000  0.063777152

 POSITION                                       TOTAL-FORCE (eV/Angst)
 -----------------------------------------------------------------------------------
      0.00000      4.90951      6.72747         0.000000      0.001384      0.001334
      1.97123      5.48708      4.48119         0.000000     -0.000907     -0.000155
      0.00000      5.17804     14.05824        -0.000000      0.000831     -0.000238
      0.00000      4.90248     11.19841        -0.000000      0.000907      0.000155
      0.00000      2.02390     11.19841        -0.000000     -0.000907      0.000155
      0.00000      1.74833     14.05824        -0.000000     -0.000831     -0.000238
      0.00000      2.01687      6.72747        -0.000000     -0.001384      0.001334
      1.97123      1.43929      4.48119         0.000000      0.000907     -0.000155
      1.97123      5.48005      8.95213        -0.000000     -0.001384     -0.001334
      1.97123      5.21152      1.62135         0.000000     -0.000831      0.000238
      1.97123      1.71486      1.62135         0.000000      0.000831      0.000238
      1.97123      1.44632      8.95213         0.000000      0.001384     -0.001334
      1.97123      3.46319     13.07263         0.000000      0.000000     -0.000540
      1.97123      0.00000     15.01673         0.000000      0.000000     -0.001178
      0.00000      3.46319      0.66287        -0.000000      0.000000      0.001178
      0.00000      0.00000      2.60697        -0.000000      0.000000      0.000540
      0.00000      0.00000      6.74200         0.000000      0.000000     -0.000688
      1.97123      3.46319      4.36736         0.000000      0.000000      0.004197
      0.00000      0.00000     11.31224        -0.000000      0.000000     -0.004197
      1.97123      3.46319      8.93759        -0.000000      0.000000      0.000688
 -----------------------------------------------------------------------------------
    total drift:                                0.000000      0.000000      0.000000
```

The levels, in eV, are:

```
on the mesh  k = 0.0000 0.0000 0.0000  highest filled -0.7063  lowest empty 1.1086
on the mesh  k = 0.0000 0.2500 0.5000  highest filled -0.8075  lowest empty 1.0068
at an edge   k = 0.0000 0.0000 0.0000  highest filled -0.7057  lowest empty 1.1082
at an edge   k = 0.0000 0.2500 0.5000  highest filled -0.8069  lowest empty 1.0064
```

The gap is 1.0064 − (-0.7057) = 1.7121 eV.

At a target of 0.75 GPa the points were:

```
point 1
DAV:  16    -0.221107553841E+03   -0.64672E-06   -0.20548E-06  3648   0.114E-02
   1 F= -.22110755E+03 E0= -.22110755E+03  d E =-.111706E-26
  in kB       5.41265     3.25633     3.71501     0.00000     0.00000     0.00000
  largest force 9.1 meV/Å
point 2
DAV:  16    -0.221102535661E+03    0.25669E-06   -0.35980E-06  3968   0.131E-02
   1 F= -.22110254E+03 E0= -.22110254E+03  d E =-.356734E-21
  in kB       5.35104     4.93870     4.54693     0.00000     0.00000     0.00000
  largest force 20.1 meV/Å
point 3
DAV:  15    -0.221095830895E+03    0.30465E-06   -0.16851E-06  3512   0.100E-02
   1 F= -.22109583E+03 E0= -.22109583E+03  d E =-.123840E-24
  in kB       6.08830     6.44244     5.59069     0.00000     0.00000     0.00000
  largest force 16.3 meV/Å
point 4
DAV:  15    -0.221097873948E+03    0.25910E-06   -0.39345E-06  4448   0.830E-03
   1 F= -.22109787E+03 E0= -.22109787E+03  d E =-.247281E-24
  in kB       5.73408     5.99925     5.45649     0.00000     0.00000     0.00000
  largest force 9.9 meV/Å
point 5
DAV:  13    -0.221100031300E+03   -0.13761E-06   -0.80727E-06  5448   0.122E-02
   1 F= -.22110003E+03 E0= -.22110003E+03  d E =-.673747E-22
  in kB       5.36434     5.37236     5.35354     0.00000     0.00000     0.00000
  largest force 9.4 meV/Å
```

The last point's cell, positions and forces are:

```
  volume of cell :      400.11
      direct lattice vectors                 reciprocal lattice vectors
     3.874835640  0.000000000  0.000000000     0.258075463  0.000000000  0.000000000
     0.000000000  6.844506342  0.000000000     0.000000000  0.146102575  0.000000000
     0.000000000  0.000000000 15.086527960     0.000000000  0.000000000  0.066284304

 POSITION                                       TOTAL-FORCE (eV/Angst)
 -----------------------------------------------------------------------------------
      0.00000      4.82951      6.47965        -0.000000      0.001738     -0.001026
      1.93742      5.44384      4.35587         0.000000     -0.000854      0.001889
      0.00000      5.13131     13.49675         0.000000      0.000987     -0.002103
      0.00000      4.82292     10.73066        -0.000000      0.000854     -0.001889
      0.00000      2.02158     10.73066        -0.000000     -0.000854     -0.001889
      0.00000      1.71320     13.49675        -0.000000     -0.000987     -0.002103
      0.00000      2.01499      6.47965         0.000000     -0.001738     -0.001026
      1.93742      1.40067      4.35587        -0.000000      0.000854      0.001889
      1.93742      5.43724      8.60687         0.000000     -0.001738      0.001026
      1.93742      5.13545      1.58978         0.000000     -0.000987      0.002103
      1.93742      1.70906      1.58978         0.000000      0.000987      0.002103
      1.93742      1.40726      8.60687         0.000000      0.001738      0.001026
      1.93742      3.42225     12.51879         0.000000     -0.000000      0.009375
      1.93742      0.00000     14.44870        -0.000000     -0.000000     -0.001699
      0.00000      3.42225      0.63783         0.000000     -0.000000      0.001699
      0.00000      0.00000      2.56774         0.000000     -0.000000     -0.009375
      0.00000      0.00000      6.49846        -0.000000     -0.000000      0.007114
      1.93742      3.42225      4.22298        -0.000000     -0.000000     -0.003050
      0.00000      0.00000     10.86355         0.000000     -0.000000      0.003050
      1.93742      3.42225      8.58807         0.000000     -0.000000     -0.007114
 -----------------------------------------------------------------------------------
    total drift:                                0.000000      0.000000      0.000000
```

The levels, in eV, are:

```
on the mesh  k = 0.0000 0.0000 0.0000  highest filled -0.4341  lowest empty 1.5546
on the mesh  k = 0.0000 0.2500 0.5000  highest filled -0.5307  lowest empty 1.4508
at an edge   k = 0.0000 0.0000 0.0000  highest filled -0.4339  lowest empty 1.5544
at an edge   k = 0.0000 0.2500 0.5000  highest filled -0.5306  lowest empty 1.4506
```

The gap is 1.4506 − (-0.4339) = 1.8845 eV.

At a target of 2.00 GPa the points were:

```
point 1
DAV:  13    -0.221004481005E+03    0.51257E-06   -0.60378E-06  5496   0.209E-02
   1 F= -.22100448E+03 E0= -.22100448E+03  d E =-.114352E-12
  in kB      17.76796    12.10234    13.55079     0.00000     0.00000     0.00000
  largest force 32.6 meV/Å
point 2
DAV:  15    -0.220973204927E+03    0.40227E-06   -0.12573E-06  2728   0.842E-03
   1 F= -.22097320E+03 E0= -.22097320E+03  d E =-.343004E-18
  in kB      19.23244    17.39537    16.31508     0.00000     0.00000     0.00000
  largest force 35.5 meV/Å
point 3
DAV:  11    -0.220961707655E+03    0.83796E-06   -0.45771E-06  4520   0.123E-02
   1 F= -.22096171E+03 E0= -.22096171E+03  d E =-.100707E-19
  in kB      18.68708    19.06026    17.70092     0.00000     0.00000     0.00000
  largest force 12.3 meV/Å
point 4
DAV:   7    -0.220964603942E+03    0.82645E-06   -0.63028E-06  5168   0.143E-02
   1 F= -.22096460E+03 E0= -.22096460E+03  d E =-.154138E-19
  in kB      18.17036    18.50713    17.80720     0.00000     0.00000     0.00000
  largest force 6.9 meV/Å
point 5
DAV:   7    -0.220966606633E+03   -0.16749E-06   -0.98043E-07  3080   0.831E-03
   1 F= -.22096661E+03 E0= -.22096661E+03  d E =-.557846E-19
  in kB      17.84590    17.94432    17.88776     0.00000     0.00000     0.00000
  largest force 1.4 meV/Å
```

The last point's cell, positions and forces are:

```
  volume of cell :      384.06
      direct lattice vectors                 reciprocal lattice vectors
     3.830830337  0.000000000  0.000000000     0.261040013  0.000000000  0.000000000
     0.000000000  6.798046380  0.000000000     0.000000000  0.147101085  0.000000000
     0.000000000  0.000000000 14.747607242     0.000000000  0.000000000  0.067807610

 POSITION                                       TOTAL-FORCE (eV/Angst)
 -----------------------------------------------------------------------------------
      0.00000      4.78497      6.33566         0.000000      0.000937      0.000026
      1.91542      5.41825      4.27570         0.000000     -0.001261      0.000624
      0.00000      5.10427     13.18496        -0.000000     -0.000056      0.000171
      0.00000      4.77882     10.47190        -0.000000      0.001261     -0.000624
      0.00000      2.01922     10.47190         0.000000     -0.001261     -0.000624
      0.00000      1.69378     13.18496         0.000000      0.000056      0.000171
      0.00000      2.01308      6.33566        -0.000000     -0.000937      0.000026
      1.91542      1.37980      4.27570        -0.000000      0.001261      0.000624
      1.91542      5.41210      8.41195        -0.000000     -0.000937     -0.000026
      1.91542      5.09280      1.56265         0.000000      0.000056     -0.000171
      1.91542      1.70525      1.56265        -0.000000     -0.000056     -0.000171
      1.91542      1.38595      8.41195         0.000000      0.000937     -0.000026
      1.91542      3.39902     12.22139         0.000000      0.000000      0.000013
      1.91542      0.00000     14.12235         0.000000      0.000000      0.000940
      0.00000      3.39902      0.62526        -0.000000     -0.000000     -0.000940
      0.00000      0.00000      2.52622         0.000000     -0.000000     -0.000013
      0.00000      0.00000      6.35901         0.000000     -0.000000      0.000421
      1.91542      3.39902      4.13194        -0.000000      0.000000      0.000694
      0.00000      0.00000     10.61567         0.000000     -0.000000     -0.000694
      1.91542      3.39902      8.38860        -0.000000      0.000000     -0.000421
 -----------------------------------------------------------------------------------
    total drift:                                0.000000      0.000000      0.000000
```

The levels, in eV, are:

```
on the mesh  k = 0.0000 0.0000 0.5000  highest filled -0.2616  lowest empty 1.8504
on the mesh  k = 0.0000 0.2500 0.5000  highest filled -0.3531  lowest empty 1.7457
at an edge   k = 0.0000 0.0000 0.0000  highest filled -0.2619  lowest empty 1.8502
at an edge   k = 0.0000 0.2500 0.5000  highest filled -0.3534  lowest empty 1.7460
```

The gap is 1.7457 − (-0.2616) = 2.0073 eV.

At a target of 3.00 GPa the points were:

```
point 1
DAV:  15    -0.220880687990E+03    0.44178E-06   -0.13874E-06  3232   0.103E-02
   1 F= -.22088069E+03 E0= -.22088069E+03  d E =-.596394E-15
  in kB      27.09737    20.11837    21.70097     0.00000     0.00000     0.00000
  largest force 47.7 meV/Å
point 2
DAV:  14    -0.220819122771E+03    0.90291E-06   -0.30987E-06  3784   0.109E-02
   1 F= -.22081912E+03 E0= -.22081912E+03  d E =-.465776E-20
  in kB      29.62606    27.31933    25.79566     0.00000     0.00000     0.00000
  largest force 28.1 meV/Å
point 3
DAV:  11    -0.220804717007E+03   -0.94878E-06   -0.40732E-06  4216   0.141E-02
   1 F= -.22080472E+03 E0= -.22080472E+03  d E =-.148778E-22
  in kB      28.86971    29.03660    27.60453     0.00000     0.00000     0.00000
  largest force 9.1 meV/Å
point 4
DAV:   8    -0.220809252085E+03   -0.84343E-06   -0.23137E-06  3688   0.116E-02
   1 F= -.22080925E+03 E0= -.22080925E+03  d E =-.286240E-22
  in kB      27.96180    28.30824    27.75073     0.00000     0.00000     0.00000
  largest force 4.5 meV/Å
point 5
DAV:   6    -0.220810153789E+03    0.24237E-06   -0.23900E-06  3760   0.158E-02
   1 F= -.22081015E+03 E0= -.22081015E+03  d E =-.621408E-22
  in kB      27.85409    27.95880    27.74745     0.00000     0.00000     0.00000
  largest force 1.5 meV/Å
```

The last point's cell, positions and forces are:

```
  volume of cell :      373.96
      direct lattice vectors                 reciprocal lattice vectors
     3.800071259  0.000000000  0.000000000     0.263152960  0.000000000  0.000000000
     0.000000000  6.768854250  0.000000000     0.000000000  0.147735490  0.000000000
     0.000000000  0.000000000 14.538430578     0.000000000  0.000000000  0.068783215

 POSITION                                       TOTAL-FORCE (eV/Angst)
 -----------------------------------------------------------------------------------
      0.00000      4.75733      6.24639         0.000000      0.000739      0.000205
      1.90004      5.40170      4.22604         0.000000     -0.001342      0.000631
      0.00000      5.08671     12.99352        -0.000000      0.000376      0.000189
      0.00000      4.75159     10.31239        -0.000000      0.001342     -0.000631
      0.00000      2.01727     10.31239        -0.000000     -0.001342     -0.000631
      0.00000      1.68215     12.99352         0.000000     -0.000376      0.000189
      0.00000      2.01153      6.24639         0.000000     -0.000739      0.000205
      1.90004      1.36716      4.22604         0.000000      0.001342      0.000631
      1.90004      5.39596      8.29204        -0.000000     -0.000739     -0.000205
      1.90004      5.06657      1.54491         0.000000     -0.000376     -0.000189
      1.90004      1.70228      1.54491        -0.000000      0.000376     -0.000189
      1.90004      1.37290      8.29204        -0.000000      0.000739     -0.000205
      1.90004      3.38443     12.03939         0.000000      0.000000      0.000572
      1.90004      0.00000     13.92130        -0.000000      0.000000      0.000521
      0.00000      3.38443      0.61713         0.000000      0.000000     -0.000521
      0.00000      0.00000      2.49904        -0.000000      0.000000     -0.000572
      0.00000      0.00000      6.27230        -0.000000      0.000000      0.000499
      1.90004      3.38443      4.07532         0.000000      0.000000      0.000965
      0.00000      0.00000     10.46311         0.000000      0.000000     -0.000965
      1.90004      3.38443      8.26613         0.000000      0.000000     -0.000499
 -----------------------------------------------------------------------------------
    total drift:                                0.000000      0.000000      0.000000
```

The levels, in eV, are:

```
on the mesh  k = 0.0000 0.0000 0.0000  highest filled -0.1417  lowest empty 2.0497
on the mesh  k = 0.0000 0.2500 0.5000  highest filled -0.2282  lowest empty 1.9459
at an edge   k = 0.0000 0.0000 0.0000  highest filled -0.1419  lowest empty 2.0498
at an edge   k = 0.0000 0.2500 0.5000  highest filled -0.2283  lowest empty 1.9460
```

The gap is 1.9459 − (-0.1417) = 2.0876 eV.

At a target of 5.00 GPa the points were:

```
point 1
DAV:  15    -0.220539962986E+03   -0.11637E-06   -0.16178E-06  3704   0.121E-02
   1 F= -.22053996E+03 E0= -.22053996E+03  d E =-.620362E-17
  in kB      47.17689    37.13221    38.18633     0.00000     0.00000     0.00000
  largest force 58.0 meV/Å
point 2
DAV:  17    -0.220412967103E+03    0.71696E-06   -0.65590E-06  4632   0.137E-02
   1 F= -.22041297E+03 E0= -.22041297E+03  d E =-.721716E-19
  in kB      51.40879    46.93860    45.30050     0.00000     0.00000     0.00000
  largest force 19.0 meV/Å
point 3
DAV:  13    -0.220393435669E+03    0.94722E-06   -0.82860E-07  2848   0.903E-03
   1 F= -.22039344E+03 E0= -.22039344E+03  d E =-.130737E-22
  in kB      49.64663    48.99056    47.80694     0.00000     0.00000     0.00000
  largest force 9.4 meV/Å
point 4
DAV:   9    -0.220408097243E+03   -0.76278E-06   -0.24261E-06  3952   0.915E-03
   1 F= -.22040810E+03 E0= -.22040810E+03  d E =-.189693E-23
  in kB      47.97713    48.04373    47.72002     0.00000     0.00000     0.00000
  largest force 2.4 meV/Å
```

The last point's cell, positions and forces are:

```
  volume of cell :      357.67
      direct lattice vectors                 reciprocal lattice vectors
     3.746620796  0.000000000  0.000000000     0.266907182  0.000000000  0.000000000
     0.000000000  6.721042980  0.000000000     0.000000000  0.148786431  0.000000000
     0.000000000  0.000000000 14.203818587     0.000000000  0.000000000  0.070403603

 POSITION                                       TOTAL-FORCE (eV/Angst)
 -----------------------------------------------------------------------------------
      0.00000      4.71252      6.10183         0.000000      0.001143     -0.000942
      1.87331      5.37399      4.14097        -0.000000     -0.001942      0.000421
      0.00000      5.05775     12.69063        -0.000000      0.000202      0.001575
      0.00000      4.70757     10.06285         0.000000      0.001942     -0.000421
      0.00000      2.01347     10.06285         0.000000     -0.001942     -0.000421
      0.00000      1.66329     12.69063         0.000000     -0.000202      0.001575
      0.00000      2.00853      6.10183        -0.000000     -0.001143     -0.000942
      1.87331      1.34705      4.14097         0.000000      0.001942      0.000421
      1.87331      5.36905      8.10199        -0.000000     -0.001143      0.000942
      1.87331      5.02381      1.51319        -0.000000     -0.000202     -0.001575
      1.87331      1.69723      1.51319         0.000000      0.000202     -0.001575
      1.87331      1.35200      8.10199         0.000000      0.001143      0.000942
      1.87331      3.36052     11.75426        -0.000000      0.000000      0.002436
      1.87331      0.00000     13.60111         0.000000      0.000000     -0.001892
      0.00000      3.36052      0.60270         0.000000      0.000000      0.001892
      0.00000      0.00000      2.44956        -0.000000      0.000000     -0.002436
      0.00000      0.00000      6.13217         0.000000      0.000000      0.002001
      1.87331      3.36052      3.97931         0.000000      0.000000      0.001909
      0.00000      0.00000     10.22451         0.000000      0.000000     -0.001909
      1.87331      3.36052      8.07164         0.000000      0.000000     -0.002001
 -----------------------------------------------------------------------------------
    total drift:                                0.000000      0.000000      0.000000
```

The levels, in eV, are:

```
on the mesh  k = 0.0000 0.0000 0.5000  highest filled 0.0801  lowest empty 2.4015
on the mesh  k = 0.0000 0.2500 0.5000  highest filled -0.0034  lowest empty 2.2986
at an edge   k = 0.0000 0.0000 0.0000  highest filled 0.0792  lowest empty 2.4013
at an edge   k = 0.0000 0.2500 0.5000  highest filled -0.0034  lowest empty 2.2985
```

The gap is 2.2985 − 0.0801 = 2.2184 eV.

Together, the points are:

| pressure (GPa) | volume (Å³/atom) | energy (meV/atom) | a, b, c (Å) | space group | gap (eV) | Rb–F (Å) | Xe–F (Å) |
| --- | --- | --- | --- | --- | --- | --- | --- |
| -0.734 | 21.408 | 1.96 | 3.9425, 6.9264, 15.6796 | Pmmn | 1.712 | 2.8862 | 2.0220 |
| 0.000 | 20.612 | 0.00 | 3.9054, 6.8800, 15.3424 | Pmmn | 1.804 | 2.8554 | 2.0213 |
| 0.735 | 20.006 | 1.32 | 3.8748, 6.8445, 15.0865 | Pmmn | 1.885 | 2.8307 | 2.0205 |
| 1.997 | 19.203 | 7.99 | 3.8308, 6.7980, 14.7476 | Pmmn | 2.007 | 2.7966 | 2.0188 |
| 2.998 | 18.698 | 15.82 | 3.8001, 6.7689, 14.5384 | Pmmn | 2.088 | 2.7744 | 2.0173 |
| 5.014 | 17.883 | 35.92 | 3.7466, 6.7210, 14.2038 | Pmmn | 2.218 | 2.7367 | 2.0144 |

By 5.01 GPa the crystal's lengths have changed by -4.62% on average, and its mean bond lengths by -4.16% for Rb–F and -0.34% for Xe–F. The columns of bonds follow the same pairs of atoms at every pressure, those that at rest are within 1.2 times an atom's nearest distance and under 1 Å longer than the sum of the covalent radii, or else under 1.1 times that sum, counting only a cation's distances to anions.

The Birch–Murnaghan equation of third order is P = (3K/2)(x⁷ − x⁵)[1 + (3/4)(K′ − 4)(x² − 1)], with x = (V₀/V)^(1/3). With V₀ held at 20.612 Å³/atom, a fit to 6 points gives K = 22.3 ± 0.1 GPa and K′ = 6.56 ± 0.12, where the error bars are the standard errors of the fit. It returns the pressures -0.747 0.000 0.735 1.992 2.988 5.020 GPa, and misses none by more than 0.014. The same equation fitted to the energies, with V₀ free, gives V₀ = 20.609 Å³/atom, K = 22.4 GPa and K′ = 6.54. A single crystal under pressure has the same stress everywhere, so K should equal Reuss's bound from the elastic tensor, which is 22.3 GPa.

The parabola through the three points nearest to zero pressure gives the gap a slope of +117.4 ± 1.9 meV/GPa. Against the logarithm of the volume the slope, which is the gap's deformation potential, is -2.57 ± 0.08 eV. The error bar is the largest change as further points join the fit.

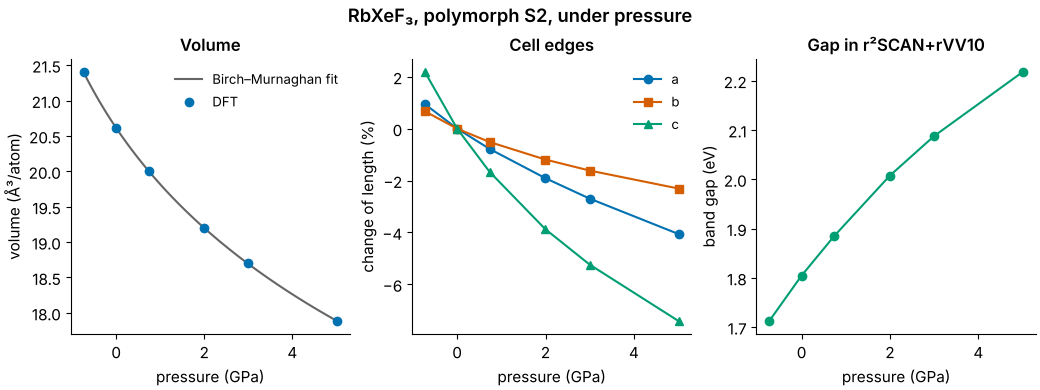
The volume of polymorph S2 against pressure (left), and the change in its cell's edges (middle) and its gap in DFT (right). That is the conventional Pmmn cell of these runs, whose a, b and c at rest are 3.91, 6.88 and 15.34 Å. At 5.01 GPa the volume is 13.2% smaller than at rest.

### As a strained film

The (0 0 1) planes are the lattice's most widely spaced, with the normal (0.00, 0.00, 1.00), and are the one orientation tried for a film. That plane is stretched or squeezed equally in all directions, as a substrate would hold it, with a positive misfit for a stretch, while the atoms, the thickness and the tilt of the cell's third axis relax. The cell is bulk crystal, with no surface or interface.

At a misfit of -3.0% the points were:

```
point 1
DAV:  14    -0.220984092694E+03    0.73689E-06   -0.48903E-06  5096   0.141E-02
   1 F= -.22098409E+03 E0= -.22098409E+03  d E =-.630139E-13
  in kB      14.47302    21.91269     0.03693     0.00000     0.00000     0.00000
  largest force 28.0 meV/Å
point 2
DAV:  14    -0.220987442735E+03    0.21800E-06   -0.27082E-06  4256   0.721E-03
   1 F= -.22098744E+03 E0= -.22098744E+03  d E =-.301913E-25
  in kB      13.16550    20.84123    -1.39460     0.00000     0.00000     0.00000
  largest force 9.0 meV/Å
point 3
DAV:  12    -0.220987791753E+03    0.46527E-06   -0.18948E-06  4008   0.104E-02
   1 F= -.22098779E+03 E0= -.22098779E+03  d E =-.867909E-25
  in kB      12.65604    20.30314    -1.98724     0.00000     0.00000     0.00000
  largest force 11.1 meV/Å
point 4
DAV:   7    -0.220987853913E+03   -0.92741E-07   -0.11796E-06  3248   0.806E-03
   1 F= -.22098785E+03 E0= -.22098785E+03  d E =-.261716E-24
  in kB      12.81032    20.35927    -1.98247     0.00000     0.00000     0.00000
  largest force 6.3 meV/Å
```

The last point's cell, positions and forces are:

```
  volume of cell :      400.38
      direct lattice vectors                 reciprocal lattice vectors
     3.788236300  0.000000000  0.000000000     0.263975085  0.000000000  0.000000000
     0.000000000  6.673638800  0.000000000     0.000000000  0.149843291  0.000000000
     0.000000000  0.000000000 15.837125953     0.000000000  0.000000000  0.063142770

 POSITION                                       TOTAL-FORCE (eV/Angst)
 -----------------------------------------------------------------------------------
      0.00000      4.66176      6.78523        -0.000000      0.000136      0.000212
      1.89412      5.35303      4.52538        -0.000000     -0.000260      0.002075
      0.00000      5.01019     14.16385         0.000000      0.000454     -0.000726
      0.00000      4.65743     11.31174         0.000000      0.000260     -0.002075
      0.00000      2.01621     11.31174         0.000000     -0.000260     -0.002075
      0.00000      1.66345     14.16385         0.000000     -0.000454     -0.000726
      0.00000      2.01188      6.78523         0.000000     -0.000136      0.000212
      1.89412      1.32061      4.52538        -0.000000      0.000260      0.002075
      1.89412      5.34870      9.05190         0.000000     -0.000136     -0.000212
      1.89412      5.00027      1.67328        -0.000000     -0.000454      0.000726
      1.89412      1.67337      1.67328        -0.000000      0.000454      0.000726
      1.89412      1.32494      9.05190        -0.000000      0.000136     -0.000212
      1.89412      3.33682     13.14515         0.000000      0.000000      0.006256
      1.89412      0.00000     15.22292        -0.000000      0.000000      0.000701
      0.00000      3.33682      0.61421         0.000000      0.000000     -0.000701
      0.00000      0.00000      2.69198         0.000000      0.000000     -0.006256
      0.00000      0.00000      6.80145        -0.000000      0.000000     -0.000646
      1.89412      3.33682      4.39779         0.000000      0.000000     -0.003393
      0.00000      0.00000     11.43934        -0.000000      0.000000      0.003393
      1.89412      3.33682      9.03568        -0.000000      0.000000      0.000646
 -----------------------------------------------------------------------------------
    total drift:                                0.000000      0.000000      0.000000
```

The levels, in eV, are:

```
on the mesh  k = 0.0000 0.0000 0.0000  highest filled -0.3645  lowest empty 1.6223
on the mesh  k = 0.0000 0.5000 0.0000  highest filled -0.6785  lowest empty 1.4244
at an edge   k = 0.0000 0.0000 0.0000  highest filled -0.3647  lowest empty 1.6224
at an edge   k = 0.0000 0.2500 0.5000  highest filled -0.4797  lowest empty 1.4475
```

The gap is 1.4244 − (-0.3645) = 1.7889 eV.

At a misfit of -1.5% the points were:

```
point 1
DAV:  19    -0.221091525580E+03    0.12256E-06   -0.96477E-07  3096   0.804E-03
   1 F= -.22109153E+03 E0= -.22109153E+03  d E =-.246736E-27
  in kB       5.94730     9.34527    -1.12323     0.00000     0.00000     0.00000
  largest force 30.5 meV/Å
point 2
DAV:  11    -0.221092909567E+03   -0.97043E-06   -0.65622E-06  4888   0.155E-02
   1 F= -.22109291E+03 E0= -.22109291E+03  d E =-.247776E-27
  in kB       5.12545     8.67544    -1.82537     0.00000     0.00000     0.00000
  largest force 6.6 meV/Å
```

The last point's cell, positions and forces are:

```
  volume of cell :      405.66
      direct lattice vectors                 reciprocal lattice vectors
     3.846817200  0.000000000  0.000000000     0.259955165  0.000000000  0.000000000
     0.000000000  6.776839400  0.000000000     0.000000000  0.147561413  0.000000000
     0.000000000  0.000000000 15.560736543     0.000000000  0.000000000  0.064264310

 POSITION                                       TOTAL-FORCE (eV/Angst)
 -----------------------------------------------------------------------------------
      0.00000      4.76254      6.67610         0.000000      0.001765     -0.002387
      1.92341      5.40800      4.46389         0.000000      0.004911     -0.004424
      0.00000      5.08090     13.92262         0.000000     -0.000035      0.000355
      0.00000      4.75726     11.09685        -0.000000     -0.004911      0.004424
      0.00000      2.01958     11.09685        -0.000000      0.004911      0.004424
      0.00000      1.69594     13.92262         0.000000      0.000035      0.000355
      0.00000      2.01430      6.67610        -0.000000     -0.001765     -0.002387
      1.92341      1.36884      4.46389         0.000000     -0.004911     -0.004424
      1.92341      5.40272      8.88463        -0.000000     -0.001765      0.002387
      1.92341      5.08436      1.63812        -0.000000      0.000035     -0.000355
      1.92341      1.69248      1.63812        -0.000000     -0.000035     -0.000355
      1.92341      1.37412      8.88463         0.000000      0.001765      0.002387
      1.92341      3.38842     12.92458        -0.000000     -0.000000     -0.006340
      1.92341      0.00000     14.92808        -0.000000      0.000000      0.000359
      0.00000      3.38842      0.63266        -0.000000     -0.000000     -0.000359
      0.00000      0.00000      2.63615         0.000000      0.000000      0.006340
      0.00000      0.00000      6.69259         0.000000      0.000000     -0.001379
      1.92341      3.38842      4.33642         0.000000      0.000000      0.001627
      0.00000      0.00000     11.22432         0.000000     -0.000000     -0.001627
      1.92341      3.38842      8.86815        -0.000000     -0.000000      0.001379
 -----------------------------------------------------------------------------------
    total drift:                                0.000000      0.000000      0.000000
```

The levels, in eV, are:

```
on the mesh  k = 0.0000 0.0000 0.0000  highest filled -0.4620  lowest empty 1.4941
on the mesh  k = 0.0000 0.2500 0.5000  highest filled -0.5683  lowest empty 1.3574
at an edge   k = 0.0000 0.0000 0.0000  highest filled -0.4622  lowest empty 1.4941
at an edge   k = 0.0000 0.2500 0.5000  highest filled -0.5685  lowest empty 1.3574
```

The gap is 1.3574 − (-0.4620) = 1.8194 eV.

At a misfit of +1.5% the points were:

```
point 1
DAV:  17    -0.221092832510E+03    0.55563E-06   -0.16369E-06  3472   0.141E-02
   1 F= -.22109283E+03 E0= -.22109283E+03  d E =-.858685E-22
  in kB      -8.49450   -11.97301    -1.58776     0.00000     0.00000     0.00000
  largest force 61.7 meV/Å
point 2
DAV:  13    -0.221096552512E+03    0.76283E-06   -0.12666E-06  3384   0.750E-03
   1 F= -.22109655E+03 E0= -.22109655E+03  d E =-.116908E-17
  in kB      -8.26084   -11.64728    -2.18483     0.00000     0.00000     0.00000
  largest force 15.6 meV/Å
point 3
DAV:  31    -0.221096694214E+03    0.59058E-05   -0.22191E-05  4112   0.389E-02
   1 F= -.22109669E+03 E0= -.22109669E+03  d E =-.212043E-19
  in kB      -7.82726   -11.00177    -1.72892     0.00000     0.00000     0.00000
  largest force 12.8 meV/Å
point 4
DAV:  12    -0.221095507968E+03    0.39489E-06   -0.59750E-06  5168   0.196E-02
   1 F= -.22109551E+03 E0= -.22109551E+03  d E =-.349270E-19
  in kB      -7.85676   -10.24419    -2.02496     0.00000     0.00000     0.00000
  largest force 26.6 meV/Å
point 5
DAV:   8    -0.221096741498E+03   -0.61968E-06   -0.76262E-06  5744   0.280E-02
   1 F= -.22109674E+03 E0= -.22109674E+03  d E =-.642664E-17
  in kB      -7.75570   -10.77683    -1.65682     0.00000     0.00000     0.00000
  largest force 4.4 meV/Å
```

The last point's cell, positions and forces are:

```
  volume of cell :      418.73
      direct lattice vectors                 reciprocal lattice vectors
     3.963979200  0.000000000  0.000000000     0.252271758  0.000000000  0.000000000
     0.000000000  6.983240600  0.000000000     0.000000000  0.143199992  0.000000000
     0.000000000  0.000000000 15.126630305     0.000000000  0.000000000  0.066108577

 POSITION                                       TOTAL-FORCE (eV/Angst)
 -----------------------------------------------------------------------------------
      0.00000      4.96615      6.50679         0.000000      0.000882     -0.001337
      1.98199      5.51621      4.37194        -0.000000      0.001711      0.000542
      0.00000      5.22356     13.55131         0.000000     -0.000869      0.000352
      0.00000      4.95865     10.75469         0.000000     -0.001711     -0.000542
      0.00000      2.02459     10.75469        -0.000000      0.001711     -0.000542
      0.00000      1.75968     13.55131         0.000000      0.000869      0.000352
      0.00000      2.01709      6.50679        -0.000000     -0.000882     -0.001337
      1.98199      1.46703      4.37194         0.000000     -0.001711      0.000542
      1.98199      5.50871      8.61984        -0.000000     -0.000882      0.001337
      1.98199      5.25130      1.57532        -0.000000      0.000869     -0.000352
      1.98199      1.73194      1.57532         0.000000     -0.000869     -0.000352
      1.98199      1.47453      8.61984         0.000000      0.000882      0.001337
      1.98199      3.49162     12.58613         0.000000     -0.000000      0.003360
      1.98199      0.00000     14.46233         0.000000     -0.000000     -0.004440
      0.00000      3.49162      0.66430        -0.000000      0.000000      0.004440
      0.00000      0.00000      2.54050        -0.000000     -0.000000     -0.003360
      0.00000      0.00000      6.52379        -0.000000     -0.000000     -0.000563
      1.98199      3.49162      4.25026         0.000000      0.000000     -0.000315
      0.00000      0.00000     10.87637        -0.000000     -0.000000      0.000315
      1.98199      3.49162      8.60284         0.000000      0.000000      0.000563
 -----------------------------------------------------------------------------------
    total drift:                                0.000000      0.000000      0.000000
```

The levels, in eV, are:

```
on the mesh  k = 0.0000 0.0000 0.0000  highest filled -0.6399  lowest empty 1.2234
on the mesh  k = 0.0000 0.2500 0.0000  highest filled -0.7334  lowest empty 1.1523
at an edge   k = 0.0000 0.0000 0.0000  highest filled -0.6387  lowest empty 1.2225
at an edge   k = 0.0000 0.2500 0.5000  highest filled -0.7321  lowest empty 1.1515
```

The gap is 1.1515 − (-0.6387) = 1.7902 eV.

At a misfit of +3.0% the points were:

```
point 1
DAV:  26    -0.221001275527E+03   -0.15448E-06   -0.25698E-06  4680   0.101E-02
   1 F= -.22100128E+03 E0= -.22100128E+03  d E =-.519083E-22
  in kB     -13.22706   -21.31065     0.08755     0.00000     0.00000     0.00000
  largest force 101.3 meV/Å
point 2
DAV:  12    -0.221010161555E+03   -0.64916E-06   -0.65228E-06  5744   0.143E-02
   1 F= -.22101016E+03 E0= -.22101016E+03  d E =-.670837E-28
  in kB     -13.56542   -20.22225    -1.92307     0.00000     0.00000     0.00000
  largest force 38.2 meV/Å
point 3
DAV:   6    -0.221011036955E+03    0.79355E-06   -0.89795E-06  5850   0.168E-02
   1 F= -.22101104E+03 E0= -.22101104E+03  d E =-.159597E-11
  in kB     -13.51807   -19.54700    -2.52218     0.00000     0.00000     0.00000
  largest force 61.9 meV/Å
point 4
DAV:   9    -0.221010760354E+03   -0.49056E-06   -0.75460E-06  5312   0.144E-02
   1 F= -.22101076E+03 E0= -.22101076E+03  d E =-.416086E-29
  in kB     -13.53548   -19.49394    -2.08114     0.00000     0.00000     0.00000
  largest force 18.3 meV/Å
point 5
DAV:   9    -0.221010768973E+03   -0.27559E-06   -0.59247E-07  3288   0.770E-03
   1 F= -.22101077E+03 E0= -.22101077E+03  d E =-.760240E-29
  in kB     -13.45576   -19.37022    -1.96896     0.00000     0.00000     0.00000
  largest force 8.7 meV/Å
```

The last point's cell, positions and forces are:

```
  volume of cell :      425.77
      direct lattice vectors                 reciprocal lattice vectors
     4.022560100  0.000000000  0.000000000     0.248597902  0.000000000  0.000000000
     0.000000000  7.086441200  0.000000000     0.000000000  0.141114555  0.000000000
     0.000000000  0.000000000 14.936413186     0.000000000  0.000000000  0.066950478

 POSITION                                       TOTAL-FORCE (eV/Angst)
 -----------------------------------------------------------------------------------
      0.00000      5.06852      6.43253         0.000000     -0.000073      0.001707
      2.01128      5.56924      4.33665         0.000000      0.001608     -0.007127
      0.00000      5.29610     13.38811         0.000000     -0.000824      0.006017
      0.00000      5.06042     10.59976        -0.000000     -0.001608      0.007127
      0.00000      2.02602     10.59976        -0.000000      0.001608      0.007127
      0.00000      1.79034     13.38811         0.000000      0.000824      0.006017
      0.00000      2.01792      6.43253         0.000000      0.000073      0.001707
      2.01128      1.51720      4.33665         0.000000     -0.001608     -0.007127
      2.01128      5.56114      8.50388         0.000000      0.000073     -0.001707
      2.01128      5.33356      1.54830        -0.000000      0.000824     -0.006017
      2.01128      1.75288      1.54830        -0.000000     -0.000824     -0.006017
      2.01128      1.52530      8.50388        -0.000000     -0.000073     -0.001707
      2.01128      3.54322     12.44250        -0.000000     -0.000000      0.008739
      2.01128      0.00000     14.25776         0.000000     -0.000000     -0.000990
      0.00000      3.54322      0.67865        -0.000000      0.000000      0.000990
      0.00000      0.00000      2.49392         0.000000      0.000000     -0.008739
      0.00000      0.00000      6.45041         0.000000      0.000000     -0.004740
      2.01128      3.54322      4.21572         0.000000      0.000000      0.008344
      0.00000      0.00000     10.72070        -0.000000     -0.000000     -0.008344
      2.01128      3.54322      8.48601        -0.000000     -0.000000      0.004740
 -----------------------------------------------------------------------------------
    total drift:                                0.000000      0.000000      0.000000
```

The levels, in eV, are:

```
on the mesh  k = 0.0000 0.0000 0.0000  highest filled -0.7243  lowest empty 1.0984
on the mesh  k = 0.0000 0.2500 0.0000  highest filled -0.8114  lowest empty 1.0549
at an edge   k = 0.0000 0.0000 0.0000  highest filled -0.7244  lowest empty 1.0984
at an edge   k = 0.0000 0.2500 0.5000  highest filled -0.8113  lowest empty 1.0552
```

The gap is 1.0549 − (-0.7243) = 1.7792 eV.

The stress that the unstrained cell keeps does work on any strain, which would favour one sign. So the strain energy is the energy less V₀ σ₀:ε, where ε is the whole strain of the relaxed cell. Together, the points are:

| misfit (%) | energy (meV/atom) | strain energy (meV/atom) | from the elastic tensor (meV/atom) | mean tension in the plane (GPa) | strain along the normal (%) | space group | gap (eV) |
| --- | --- | --- | --- | --- | --- | --- | --- |
| -3.0 | 6.93 | 6.90 | 6.37 | -1.854 | 3.22 | Pmmn | 1.789 |
| -1.5 | 1.68 | 1.67 | 1.59 | -0.884 | 1.42 | Pmmn | 1.819 |
| 0.0 | 0.00 | 0.00 | 0.00 | 0.000 | 0.00 | Pmmn | 1.804 |
| 1.5 | 1.49 | 1.50 | 1.59 | 0.739 | -1.41 | Pmmn | 1.790 |
| 3.0 | 5.79 | 5.81 | 6.37 | 1.457 | -2.65 | Pmmn | 1.779 |

The elastic tensor gives this plane a biaxial modulus M of 55.0 GPa, an energy of M e² per volume, and a strain along the normal of -0.98 e. The strain energies depart from that as the response stops being linear.

A strain can split a band edge or change which band it is, so the gap's slope is given for each side, from the unstrained point and the nearest other. For each 1% by which the misfit rises it is -10 ± 15 meV when squeezed and -10 ± 1 meV when stretched. The error bar is the change when the further point is used instead.

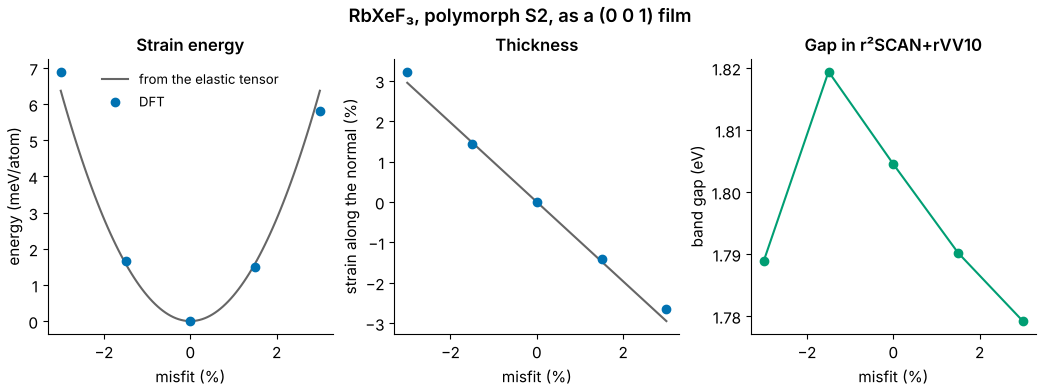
The strain energy of polymorph S2 when its (0 0 1) plane is stretched or squeezed equally in all directions (left), and its strain along the normal (middle) and its gap in DFT (right). The grey lines are what the elastic tensor predicts.

### How far to trust it

The error bars are those of the fits, and leave out the functional's error and the effect of temperature. These runs follow this polymorph alone, in its own cell and symmetry, so they would miss most transitions. These gaps are those of r²SCAN+rVV10, which are usually too small, so their changes mean more than their sizes.

## Ideal strength of RbXeF3, polymorph S2

The ideal strength is the highest stress that a perfect crystal bears before it gives way. A real one fails at its flaws far sooner, but the ideal strength sets the limit, and shows which bonds go first and whether shear or tension is the easier way to fail.

The settings and the unstrained structure are those of the elastic constants: VASP with plane waves up to 600 eV and r²SCAN+rVV10, in a cell of 20 atoms with a 7×4×2 k-mesh. There is no spin polarisation or spin–orbit coupling. A load is applied in steps, each to the last one's relaxed cell. One strain is imposed, and the other five and the atoms relax until those stresses match the unstrained cell's, to forces under 10 meV/Å, or 20 after eight points. A relaxation starts from a guess in the open learned potential PET-OMat, where that stays near the start. That guess could break a bond too soon, so where the stress falls by over 3% straight after its highest, the step is done again without it. A load ends once its stress has fallen by about 2% from its highest, or after twelve steps, or at a step that doesn't settle. So only the first peak is found, which may be a slip or a change of structure rather than a fracture. The first pull is across the most widely spaced planes. The shear slides the most widely spaced planes along their shortest repeat, in one sense only. The cell keeps whatever symmetry the load leaves it, so a weaker way of failing that breaks that symmetry, or needs a larger cell, would be missed. The numbers of k-points and of points in the Fourier grids stay as they were, so along a stretch the k-mesh gets finer and the grids coarser.

For each point the listings have VASP's last cycle, its energy in eV and its stress, and then the largest force. The stress is in kbar, in the order xx, yy, zz, xy, yz, zx, and is positive in compression. In the tables it is multiplied by −0.1 and resolved on the load. It is the true stress, and the strain is the engineering one. Normal stresses first have the finite basis's offset taken off, which is 0.189 GPa, with tension positive, times the unstrained volume over the cell's own. The unstrained cell keeps a stress of -0.001 0.003 0.010 0.000 0.000 0.000 GPa, with tension positive and in the order xx, yy, zz, yz, xz, xy. Indices are the conventional cell's, and Cartesian directions refer to the frame that has x along a, y along b and z along c. The unstrained cell's last point was:

```
DAV:   5    -0.221126494423E+03    0.24746E-07   -0.47044E-08  2616   0.204E-03
   1 F= -.22112649E+03 E0= -.22112649E+03  d E =-.113031E-24
  in kB      -1.88384    -1.92446    -1.99395     0.00000     0.00000     0.00000
```

Gaps are followed on the k-mesh alone, whose points are in the calculated cell's reciprocal vectors, so the true one may be smaller.

The levels, in eV, are:

```
on the mesh  k = 0.0000 0.0000 0.0000  highest filled -0.5557  lowest empty 1.3520
on the mesh  k = 0.0000 0.2500 0.5000  highest filled -0.6550  lowest empty 1.2490
```

The gap is 1.2490 − (-0.5557) = 1.8047 eV.

### The pull along [0 0 1]

In Cartesian axes the pull is along (0.00, 0.00, 1.00). Each step adds a strain of 3% to the last cell. At step 6 the stress fell when the relaxation started from the guess, so that run is set aside, and from that step on the listings are of runs without one.

Step 1:

```
point 1
DAV:  13    -0.221099110546E+03   -0.56759E-06   -0.88149E-06  6384   0.196E-02
   1 F= -.22109911E+03 E0= -.22109911E+03  d E =-.329618E-12
  in kB      -1.80044    -1.22635    -8.45072     0.00000     0.00000     0.00000
  largest force 38.7 meV/Å
point 2
DAV:  14    -0.221100922645E+03    0.42287E-06   -0.87144E-07  2792   0.883E-03
   1 F= -.22110092E+03 E0= -.22110092E+03  d E =-.418346E-16
  in kB      -1.90209    -1.70582    -8.31391     0.00000     0.00000     0.00000
  largest force 14.1 meV/Å
point 3
DAV:   6    -0.221101022819E+03   -0.17740E-06   -0.53657E-06  5304   0.143E-02
   1 F= -.22110102E+03 E0= -.22110102E+03  d E =-.382512E-15
  in kB      -1.85031    -1.77068    -8.12207     0.00000     0.00000     0.00000
  largest force 6.1 meV/Å
```

The last point's cell, positions and forces are:

```
  volume of cell :      419.58
      direct lattice vectors                 reciprocal lattice vectors
     3.874504788  0.000000000  0.000000000     0.258097500  0.000000000  0.000000000
     0.000000000  6.852753948  0.000000000     0.000000000  0.145926734  0.000000000
     0.000000000  0.000000000 15.802678800     0.000000000  0.000000000  0.063280410

 POSITION                                       TOTAL-FORCE (eV/Angst)
 -----------------------------------------------------------------------------------
      0.00000      4.83686      6.77780        -0.000000      0.001259      0.000311
      1.93725      5.44837      4.51299        -0.000000      0.000706      0.006087
      0.00000      5.12916     14.15547        -0.000000      0.000508     -0.001674
      0.00000      4.83076     11.28968         0.000000     -0.000706     -0.006087
      0.00000      2.02199     11.28968        -0.000000      0.000706     -0.006087
      0.00000      1.72359     14.15547        -0.000000     -0.000508     -0.001674
      0.00000      2.01590      6.77780        -0.000000     -0.001259      0.000311
      1.93725      1.40439      4.51299         0.000000     -0.000706      0.006087
      1.93725      5.44227      9.02487         0.000000     -0.001259     -0.000311
      1.93725      5.14997      1.64720         0.000000     -0.000508      0.001674
      1.93725      1.70278      1.64720         0.000000      0.000508      0.001674
      1.93725      1.41048      9.02487         0.000000      0.001259     -0.000311
      1.93725      3.42638     13.15077        -0.000000     -0.000000      0.002408
      1.93725      0.00000     15.15681         0.000000     -0.000000     -0.002858
      0.00000      3.42638      0.64587        -0.000000     -0.000000      0.002858
      0.00000      0.00000      2.65191         0.000000     -0.000000     -0.002408
      0.00000      0.00000      6.79185         0.000000     -0.000000      0.000150
      1.93725      3.42638      4.39696         0.000000     -0.000000     -0.003826
      0.00000      0.00000     11.40572         0.000000     -0.000000      0.003826
      1.93725      3.42638      9.01083        -0.000000     -0.000000     -0.000150
 -----------------------------------------------------------------------------------
    total drift:                                0.000000      0.000000      0.000000
```

The levels, in eV, are:

```
on the mesh  k = 0.0000 0.0000 0.0000  highest filled -0.6035  lowest empty 1.2388
on the mesh  k = 0.0000 0.2500 0.5000  highest filled -0.7085  lowest empty 1.1170
```

The gap is 1.1170 − (-0.6035) = 1.7205 eV.

Step 2:

```
point 1
DAV:  14    -0.221026462164E+03    0.72841E-06   -0.40365E-06  4400   0.117E-02
   1 F= -.22102646E+03 E0= -.22102646E+03  d E =-.103876E-17
  in kB      -1.83073    -1.24198   -13.33542     0.00000     0.00000     0.00000
  largest force 57.4 meV/Å
point 2
DAV:  17    -0.221026939126E+03   -0.62494E-06   -0.81798E-07  3032   0.795E-03
   1 F= -.22102694E+03 E0= -.22102694E+03  d E =-.195408E-12
  in kB      -1.84895    -1.65614   -13.76694     0.00000     0.00000     0.00000
  largest force 48.1 meV/Å
point 3
DAV:   7    -0.221027604306E+03    0.66191E-07   -0.81953E-06  5800   0.161E-02
   1 F= -.22102760E+03 E0= -.22102760E+03  d E =-.131583E-26
  in kB      -1.87742    -1.78299   -13.63663     0.00000     0.00000     0.00000
  largest force 4.1 meV/Å
```

The last point's cell, positions and forces are:

```
  volume of cell :      427.55
      direct lattice vectors                 reciprocal lattice vectors
     3.849143101  0.000000000  0.000000000     0.259798083  0.000000000  0.000000000
     0.000000000  6.824263640  0.000000000     0.000000000  0.146535957  0.000000000
     0.000000000  0.000000000 16.276759200     0.000000000  0.000000000  0.061437292

 POSITION                                       TOTAL-FORCE (eV/Angst)
 -----------------------------------------------------------------------------------
      0.00000      4.80878      6.97724        -0.000000      0.000902     -0.001249
      1.92457      5.43332      4.62640         0.000000     -0.001206     -0.001866
      0.00000      5.10373     14.58984        -0.000000      0.000379      0.002444
      0.00000      4.80307     11.65036        -0.000000      0.001206      0.001866
      0.00000      2.02119     11.65036        -0.000000     -0.001206      0.001866
      0.00000      1.72053     14.58984        -0.000000     -0.000379      0.002444
      0.00000      2.01548      6.97724        -0.000000     -0.000902     -0.001249
      1.92457      1.39094      4.62640         0.000000      0.001206     -0.001866
      1.92457      5.42761      9.29952         0.000000     -0.000902      0.001249
      1.92457      5.13267      1.68692         0.000000     -0.000379     -0.002444
      1.92457      1.69160      1.68692         0.000000      0.000379     -0.002444
      1.92457      1.39665      9.29952         0.000000      0.000902      0.001249
      1.92457      3.41213     13.56578         0.000000     -0.000000      0.004117
      1.92457      0.00000     15.62725         0.000000     -0.000000      0.001811
      0.00000      3.41213      0.64951         0.000000     -0.000000     -0.001811
      0.00000      0.00000      2.71098        -0.000000     -0.000000     -0.004117
      0.00000      0.00000      6.98862        -0.000000     -0.000000     -0.000482
      1.92457      3.41213      4.51824        -0.000000     -0.000000      0.001802
      0.00000      0.00000     11.75852         0.000000     -0.000000     -0.001802
      1.92457      3.41213      9.28814        -0.000000     -0.000000      0.000482
 -----------------------------------------------------------------------------------
    total drift:                                0.000000      0.000000      0.000000
```

The levels, in eV, are:

```
on the mesh  k = 0.0000 0.0000 0.0000  highest filled -0.6430  lowest empty 1.1165
on the mesh  k = 0.0000 0.5000 0.0000  highest filled -0.9262  lowest empty 0.9716
```

The gap is 0.9716 − (-0.6430) = 1.6146 eV.

Step 3:

```
point 1
DAV:  14    -0.220903175384E+03    0.24396E-06   -0.41302E-06  4744   0.127E-02
   1 F= -.22090318E+03 E0= -.22090318E+03  d E =-.110423E-26
  in kB      -1.92663    -1.47013   -18.23161     0.00000     0.00000     0.00000
  largest force 36.5 meV/Å
point 2
DAV:  14    -0.220908367838E+03    0.50433E-06   -0.52143E-07  3144   0.498E-03
   1 F= -.22090837E+03 E0= -.22090837E+03  d E =-.145381E-13
  in kB      -1.90714    -1.64697   -18.08848     0.00000     0.00000     0.00000
  largest force 30.7 meV/Å
point 3
DAV:   6    -0.220908763372E+03    0.47270E-06   -0.53825E-06  4960   0.113E-02
   1 F= -.22090876E+03 E0= -.22090876E+03  d E =-.132459E-13
  in kB      -0.42689     0.13625   -16.40122     0.00000     0.00000     0.00000
  largest force 28.0 meV/Å
point 4
DAV:  11    -0.220908795359E+03    0.17385E-06   -0.21405E-06  3904   0.125E-02
   1 F= -.22090880E+03 E0= -.22090880E+03  d E =-.476533E-22
  in kB      -2.99273    -4.21857   -18.24756     0.00000     0.00000     0.00000
  largest force 45.6 meV/Å
point 5
DAV:  15    -0.220909626284E+03   -0.95157E-06   -0.78711E-06  5288   0.101E-02
   1 F= -.22090963E+03 E0= -.22090963E+03  d E =-.340676E-29
  in kB      -2.30142    -2.75957   -18.13513     0.00000     0.00000     0.00000
  largest force 6.8 meV/Å
point 6
DAV:  10    -0.220910744574E+03    0.20367E-06   -0.57229E-07  2744   0.494E-03
   1 F= -.22091074E+03 E0= -.22091074E+03  d E =-.287196E-28
  in kB      -2.12688    -2.49233   -18.03398     0.00000     0.00000     0.00000
  largest force 9.3 meV/Å
point 7
DAV:  15    -0.220911046443E+03    0.70314E-06   -0.23614E-07  2562   0.477E-03
   1 F= -.22091105E+03 E0= -.22091105E+03  d E =-.441156E-29
  in kB      -2.05312    -2.25779   -18.03514     0.00000     0.00000     0.00000
  largest force 6.4 meV/Å
point 8
DAV:  10    -0.220911104570E+03   -0.49091E-06   -0.11226E-06  3264   0.994E-03
   1 F= -.22091110E+03 E0= -.22091110E+03  d E =-.829843E-30
  in kB      -1.74215    -1.72397   -17.91844     0.00000     0.00000     0.00000
  largest force 10.2 meV/Å
point 9
DAV:  11    -0.220910586143E+03   -0.80392E-06   -0.13513E-06  3656   0.680E-03
   1 F= -.22091059E+03 E0= -.22091059E+03  d E =-.995243E-11
  in kB      -1.63559    -1.51781   -17.86143     0.00000     0.00000     0.00000
  largest force 8.5 meV/Å
```

The last point's cell, positions and forces are:

```
  volume of cell :      436.06
      direct lattice vectors                 reciprocal lattice vectors
     3.825795238  0.000000000  0.000000000     0.261383565  0.000000000  0.000000000
     0.000000000  6.798564653  0.000000000     0.000000000  0.147089871  0.000000000
     0.000000000  0.000000000 16.765062000     0.000000000  0.000000000  0.059647856

 POSITION                                       TOTAL-FORCE (eV/Angst)
 -----------------------------------------------------------------------------------
      0.00000      4.78371      7.19142         0.000000     -0.000181     -0.000269
      1.91290      5.41915      4.75275        -0.000000      0.002387     -0.002687
      0.00000      5.07828     15.04169         0.000000      0.000103      0.002896
      0.00000      4.77870     12.01231         0.000000     -0.002387      0.002687
      0.00000      2.01987     12.01231        -0.000000      0.002387      0.002687
      0.00000      1.72028     15.04169         0.000000     -0.000103      0.002896
      0.00000      2.01485      7.19142         0.000000      0.000181     -0.000269
      1.91290      1.37942      4.75275         0.000000     -0.002387     -0.002687
      1.91290      5.41413      9.57364        -0.000000      0.000181      0.000269
      1.91290      5.11957      1.72337        -0.000000     -0.000103     -0.002896
      1.91290      1.67900      1.72337        -0.000000      0.000103     -0.002896
      1.91290      1.38443      9.57364        -0.000000     -0.000181      0.000269
      1.91290      3.39928     13.99647        -0.000000     -0.000000      0.002948
      1.91290      0.00000     16.11406         0.000000      0.000000     -0.008516
      0.00000      3.39928      0.65100         0.000000     -0.000000      0.008516
      0.00000      0.00000      2.76859        -0.000000      0.000000     -0.002948
      0.00000      0.00000      7.19944        -0.000000     -0.000000     -0.000224
      1.91290      3.39928      4.65433         0.000000     -0.000000     -0.000397
      0.00000      0.00000     12.11073         0.000000      0.000000      0.000397
      1.91290      3.39928      9.56562        -0.000000     -0.000000      0.000224
 -----------------------------------------------------------------------------------
    total drift:                                0.000000      0.000000      0.000000
```

The levels, in eV, are:

```
on the mesh  k = 0.0000 0.0000 0.0000  highest filled -0.6668  lowest empty 0.9816
on the mesh  k = 0.0000 0.5000 0.0000  highest filled -0.9557  lowest empty 0.7939
```

The gap is 0.7939 − (-0.6668) = 1.4607 eV.

Step 4:

```
point 1
DAV:  16    -0.220752622213E+03   -0.81413E-07   -0.40423E-07  2856   0.500E-03
   1 F= -.22075262E+03 E0= -.22075262E+03  d E =-.558909E-13
  in kB      -1.70859    -0.07788   -21.59360     0.00000     0.00000     0.00000
  largest force 31.1 meV/Å
point 2
DAV:  25    -0.220758829277E+03    0.37944E-06   -0.15114E-07  2634   0.337E-03
   1 F= -.22075883E+03 E0= -.22075883E+03  d E =-.188230E-19
  in kB      -1.70381    -1.21287   -21.25842     0.00000     0.00000     0.00000
  largest force 31.8 meV/Å
point 3
DAV:  12    -0.220760207493E+03    0.32933E-06   -0.52379E-06  5200   0.113E-02
   1 F= -.22076021E+03 E0= -.22076021E+03  d E =-.186471E-17
  in kB      -1.77972    -1.86626   -21.17179     0.00000     0.00000     0.00000
  largest force 19.2 meV/Å
point 4
DAV:  17    -0.220750207288E+03   -0.16333E-06   -0.22736E-06  3928   0.112E-02
   1 F= -.22075021E+03 E0= -.22075021E+03  d E =-.498706E-15
  in kB      -1.41041    -3.91786   -20.07854     0.00000     0.00000     0.00000
  largest force 153.4 meV/Å
point 5
DAV:  19    -0.220764210163E+03    0.64877E-06   -0.87839E-07  3224   0.844E-03
   1 F= -.22076421E+03 E0= -.22076421E+03  d E =-.652136E-18
  in kB      -1.81989    -2.06172   -20.91937     0.00000     0.00000     0.00000
  largest force 18.1 meV/Å
point 6
DAV:  10    -0.220765325172E+03   -0.43418E-06   -0.84960E-07  2800   0.799E-03
   1 F= -.22076533E+03 E0= -.22076533E+03  d E =-.394137E-17
  in kB      -1.62280    -1.91127   -20.63279     0.00000     0.00000     0.00000
  largest force 11.9 meV/Å
point 7
DAV:  12    -0.220766698587E+03    0.27285E-06   -0.27012E-07  2688   0.484E-03
   1 F= -.22076670E+03 E0= -.22076670E+03  d E =-.216469E-19
  in kB      -1.65159    -1.80596   -20.38210     0.00000     0.00000     0.00000
  largest force 23.5 meV/Å
point 8
DAV:  14    -0.220765698199E+03    0.41885E-06   -0.22784E-06  3560   0.114E-02
   1 F= -.22076570E+03 E0= -.22076570E+03  d E =-.406706E-17
  in kB      -1.70918    -1.87955   -20.62524     0.00000     0.00000     0.00000
  largest force 9.7 meV/Å
```

The last point's cell, positions and forces are:

```
  volume of cell :      446.76
      direct lattice vectors                 reciprocal lattice vectors
     3.814776432  0.000000000  0.000000000     0.262138560  0.000000000  0.000000000
     0.000000000  6.782144838  0.000000000     0.000000000  0.147445981  0.000000000
     0.000000000  0.000000000 17.268013900     0.000000000  0.000000000  0.057910539

 POSITION                                       TOTAL-FORCE (eV/Angst)
 -----------------------------------------------------------------------------------
      0.00000      4.76783      7.44208        -0.000000      0.000783      0.002370
      1.90739      5.40979      4.84071        -0.000000      0.000662     -0.000616
      0.00000      5.06395     15.51817         0.000000     -0.000572     -0.000055
      0.00000      4.76343     12.42730        -0.000000     -0.000662      0.000616
      0.00000      2.01872     12.42730         0.000000      0.000662      0.000616
      0.00000      1.71819     15.51817         0.000000      0.000572     -0.000055
      0.00000      2.01431      7.44208         0.000000     -0.000783      0.002370
      1.90739      1.37235      4.84071        -0.000000     -0.000662     -0.000616
      1.90739      5.40539      9.82594         0.000000     -0.000783     -0.002370
      1.90739      5.10927      1.74984         0.000000      0.000572      0.000055
      1.90739      1.67288      1.74984        -0.000000     -0.000572      0.000055
      1.90739      1.37676      9.82594        -0.000000      0.000783     -0.002370
      1.90739      3.39107     14.46706        -0.000000     -0.000000     -0.009679
      1.90739      0.00000     16.60416         0.000000     -0.000000      0.001541
      0.00000      3.39107      0.66385        -0.000000     -0.000000     -0.001541
      0.00000      0.00000      2.80096         0.000000     -0.000000      0.009679
      0.00000      0.00000      7.44357        -0.000000     -0.000000      0.002196
      1.90739      3.39107      4.75277        -0.000000     -0.000000     -0.006071
      0.00000      0.00000     12.51524         0.000000     -0.000000      0.006071
      1.90739      3.39107      9.82444         0.000000     -0.000000     -0.002196
 -----------------------------------------------------------------------------------
    total drift:                                0.000000      0.000000      0.000000
```

The levels, in eV, are:

```
on the mesh  k = 0.0000 0.0000 0.0000  highest filled -0.7425  lowest empty 0.8525
on the mesh  k = 0.0000 0.5000 0.0000  highest filled -1.0371  lowest empty 0.6156
```

The gap is 0.6156 − (-0.7425) = 1.3581 eV.

Step 5:

```
point 1
DAV:  18    -0.220591999828E+03   -0.22359E-06   -0.19993E-07  2752   0.422E-03
   1 F= -.22059200E+03 E0= -.22059200E+03  d E =-.133281E-22
  in kB      -1.72727    -0.33144   -23.68537     0.00000     0.00000     0.00000
  largest force 54.3 meV/Å
point 2
DAV:  19    -0.220596431069E+03    0.30334E-06   -0.28163E-07  2688   0.452E-03
   1 F= -.22059643E+03 E0= -.22059643E+03  d E =-.425503E-14
  in kB      -1.69751    -1.15127   -23.42889     0.00000     0.00000     0.00000
  largest force 101.2 meV/Å
point 3
DAV:  17    -0.220596479992E+03   -0.65903E-06   -0.33821E-07  2728   0.617E-03
   1 F= -.22059648E+03 E0= -.22059648E+03  d E =-.100929E-29
  in kB      -1.76935    -0.80243   -23.62408     0.00000     0.00000     0.00000
  largest force 17.9 meV/Å
point 4
DAV:  13    -0.220598741752E+03    0.40366E-06   -0.55184E-07  3232   0.746E-03
   1 F= -.22059874E+03 E0= -.22059874E+03  d E =-.117489E-29
  in kB      -1.75203    -1.52694   -23.46635     0.00000     0.00000     0.00000
  largest force 9.7 meV/Å
point 5
DAV:  12    -0.220600436444E+03    0.16454E-06   -0.59286E-07  2652   0.766E-03
   1 F= -.22060044E+03 E0= -.22060044E+03  d E =-.158026E-29
  in kB      -1.75607    -1.80265   -23.42655     0.00000     0.00000     0.00000
  largest force 7.7 meV/Å
```

The last point's cell, positions and forces are:

```
  volume of cell :      457.04
      direct lattice vectors                 reciprocal lattice vectors
     3.800423016  0.000000000  0.000000000     0.263128603  0.000000000  0.000000000
     0.000000000  6.761500486  0.000000000     0.000000000  0.147896166  0.000000000
     0.000000000  0.000000000 17.786054300     0.000000000  0.000000000  0.056223825

 POSITION                                       TOTAL-FORCE (eV/Angst)
 -----------------------------------------------------------------------------------
      0.00000      4.74771      7.68387         0.000000      0.000995     -0.006043
      1.90021      5.39794      4.99070        -0.000000     -0.000658      0.007708
      0.00000      5.04240     15.99470        -0.000000     -0.000337      0.006929
      0.00000      4.74431     12.79535         0.000000      0.000658     -0.007708
      0.00000      2.01719     12.79535         0.000000     -0.000658     -0.007708
      0.00000      1.71910     15.99470         0.000000      0.000337      0.006929
      0.00000      2.01379      7.68387        -0.000000     -0.000995     -0.006043
      1.90021      1.36356      4.99070         0.000000      0.000658      0.007708
      1.90021      5.39454     10.10219        -0.000000     -0.000995      0.006043
      1.90021      5.09985      1.79136         0.000000      0.000337     -0.006929
      1.90021      1.66165      1.79136        -0.000000     -0.000337     -0.006929
      1.90021      1.36696     10.10219        -0.000000      0.000995      0.006043
      1.90021      3.38075     14.92528        -0.000000      0.000000      0.002630
      1.90021      0.00000     17.10467         0.000000     -0.000000      0.001354
      0.00000      3.38075      0.68139         0.000000      0.000000     -0.001354
      0.00000      0.00000      2.86077        -0.000000     -0.000000     -0.002630
      0.00000      0.00000      7.68353         0.000000     -0.000000      0.004855
      1.90021      3.38075      4.91457         0.000000     -0.000000     -0.007149
      0.00000      0.00000     12.87148         0.000000      0.000000      0.007149
      1.90021      3.38075     10.10253         0.000000      0.000000     -0.004855
 -----------------------------------------------------------------------------------
    total drift:                                0.000000      0.000000      0.000000
```

The levels, in eV, are:

```
on the mesh  k = 0.0000 0.0000 0.0000  highest filled -0.7677  lowest empty 0.7048
on the mesh  k = 0.0000 0.5000 0.0000  highest filled -1.0678  lowest empty 0.4393
```

The gap is 0.4393 − (-0.7677) = 1.2070 eV.

Step 6:

```
point 1
DAV:  25    -0.220396457777E+03    0.94128E-06   -0.33901E-07  2688   0.473E-03
   1 F= -.22039646E+03 E0= -.22039646E+03  d E =-.350792E-28
  in kB      -3.79248    -4.41564   -27.63815     0.00000     0.00000     0.00000
  largest force 73.8 meV/Å
point 2
DAV:  16    -0.220404910650E+03   -0.28716E-07   -0.15672E-06  3744   0.777E-03
   1 F= -.22040491E+03 E0= -.22040491E+03  d E =-.481505E-19
  in kB      -1.84933    -1.93184   -26.21476     0.00000     0.00000     0.00000
  largest force 53.2 meV/Å
point 3
DAV:  17    -0.220385815841E+03    0.29211E-07   -0.66963E-07  3208   0.791E-03
   1 F= -.22038582E+03 E0= -.22038582E+03  d E =-.121540E-16
  in kB       6.75684     7.91209   -17.57921     0.00000     0.00000     0.00000
  largest force 166.9 meV/Å
point 4
DAV:  18    -0.220411035932E+03   -0.82309E-06   -0.35444E-07  2832   0.583E-03
   1 F= -.22041104E+03 E0= -.22041104E+03  d E =-.863797E-19
  in kB      -0.59914    -0.40589   -24.32956     0.00000     0.00000     0.00000
  largest force 126.0 meV/Å
point 5
DAV:  13    -0.220424090193E+03    0.76100E-06   -0.74747E-06  5656   0.151E-02
   1 F= -.22042409E+03 E0= -.22042409E+03  d E =-.836896E-14
  in kB       1.47224     2.13004   -19.36819     0.00000     0.00000     0.00000
  largest force 70.0 meV/Å
point 6
DAV:  13    -0.220427100108E+03    0.68917E-06   -0.47366E-06  4512   0.115E-02
   1 F= -.22042710E+03 E0= -.22042710E+03  d E =-.486226E-11
  in kB      -0.35594    -0.00270   -20.85165     0.00000     0.00000     0.00000
  largest force 36.1 meV/Å
point 7
DAV:  15    -0.220434817089E+03   -0.95268E-07   -0.45519E-06  4552   0.118E-02
   1 F= -.22043482E+03 E0= -.22043482E+03  d E =-.143719E-17
  in kB      -2.31127    -2.63622   -22.44254     0.00000     0.00000     0.00000
  largest force 37.6 meV/Å
point 8
DAV:  17    -0.220434603839E+03   -0.25455E-06   -0.37321E-07  2822   0.545E-03
   1 F= -.22043460E+03 E0= -.22043460E+03  d E =-.163229E-15
  in kB      -2.01610    -2.20863   -21.60707     0.00000     0.00000     0.00000
  largest force 19.0 meV/Å
point 9
DAV:  11    -0.220436015117E+03    0.35407E-06   -0.97375E-07  3176   0.833E-03
   1 F= -.22043602E+03 E0= -.22043602E+03  d E =-.686366E-16
  in kB      -1.92432    -2.05840   -21.69952     0.00000     0.00000     0.00000
  largest force 28.7 meV/Å
point 10
DAV:  12    -0.220437809049E+03   -0.69424E-06   -0.21288E-06  3880   0.836E-03
   1 F= -.22043781E+03 E0= -.22043781E+03  d E =-.299472E-21
  in kB      -1.51062    -1.35139   -21.74007     0.00000     0.00000     0.00000
  largest force 54.9 meV/Å
point 11
DAV:  16    -0.220436870755E+03   -0.65409E-06   -0.30585E-07  2652   0.429E-03
   1 F= -.22043687E+03 E0= -.22043687E+03  d E =-.418944E-18
  in kB      -1.66771    -1.66997   -21.61131     0.00000     0.00000     0.00000
  largest force 12.4 meV/Å
```

The last point's cell, positions and forces are:

```
  volume of cell :      470.60
      direct lattice vectors                 reciprocal lattice vectors
     3.802863248  0.000000000  0.000000000     0.262959758  0.000000000  0.000000000
     0.000000000  6.755004365  0.000000000     0.000000000  0.148038394  0.000000000
     0.000000000  0.000000000 18.319635900     0.000000000  0.000000000  0.054586238

 POSITION                                       TOTAL-FORCE (eV/Angst)
 -----------------------------------------------------------------------------------
      0.00000      4.74172      7.99293         0.000000     -0.001240      0.001786
      1.90143      5.39306      5.15094         0.000000      0.001189      0.000894
      0.00000      5.01827     16.54319         0.000000      0.002341      0.005292
      0.00000      4.73945     13.16870         0.000000     -0.001189     -0.000894
      0.00000      2.01556     13.16870         0.000000      0.001189     -0.000894
      0.00000      1.73674     16.54319        -0.000000     -0.002341      0.005292
      0.00000      2.01328      7.99293        -0.000000      0.001240      0.001786
      1.90143      1.36194      5.15094        -0.000000     -0.001189      0.000894
      1.90143      5.39079     10.32670        -0.000000      0.001240     -0.001786
      1.90143      5.11424      1.77645        -0.000000     -0.002341     -0.005292
      1.90143      1.64077      1.77645         0.000000      0.002341     -0.005292
      1.90143      1.36422     10.32670         0.000000     -0.001240     -0.001786
      1.90143      3.37750     15.46440        -0.000000      0.000000     -0.012397
      1.90143      0.00000     17.63500        -0.000000      0.000000     -0.001537
      0.00000      3.37750      0.68464         0.000000     -0.000000      0.001537
      0.00000      0.00000      2.85524         0.000000     -0.000000      0.012397
      0.00000      0.00000      7.98769         0.000000     -0.000000      0.000019
      1.90143      3.37750      5.09182        -0.000000      0.000000      0.000900
      0.00000      0.00000     13.22781         0.000000     -0.000000     -0.000900
      1.90143      3.37750     10.33195        -0.000000      0.000000     -0.000019
 -----------------------------------------------------------------------------------
    total drift:                                0.000000      0.000000      0.000000
```

The levels, in eV, are:

```
on the mesh  k = 0.0000 0.0000 0.0000  highest filled -0.7962  lowest empty 0.5044
on the mesh  k = 0.0000 0.5000 0.0000  highest filled -1.0935  lowest empty 0.2169
```

The gap is 0.2169 − (-0.7962) = 1.0131 eV.

The table follows the longest of each kind of bond that the unstrained crystal has, which are the contacts within 1.2 times an atom's nearest distance and under 1 Å longer than the sum of the covalent radii, or else under 1.1 times that sum, counting only a cation's distances to anions. Together, the steps are:

| strain (%) | stress (GPa) | energy (meV/atom) | volume (Å³/atom) | space group | gap on the mesh (eV) | longest Rb–F (Å) | longest Xe–F (Å) |
| --- | --- | --- | --- | --- | --- | --- | --- |
| 0.00 | 0.010 | 0.00 | 20.612 | Pmmn | 1.805 | 3.025 | 2.027 |
| 3.00 | 0.626 | 1.27 | 20.979 | Pmmn | 1.720 | 3.031 | 2.025 |
| 6.09 | 1.181 | 4.94 | 21.378 | Pmmn | 1.615 | 3.051 | 2.024 |
| 9.27 | 1.607 | 10.80 | 21.803 | Pmmn | 1.461 | 3.082 | 2.022 |
| 12.55 | 1.888 | 18.04 | 22.338 | Pmmn | 1.358 | 3.112 | 2.021 |
| 15.93 | 2.172 | 26.30 | 22.852 | Pmmn | 1.207 | 3.163 | 2.019 |
| 19.41 | 1.995 | 34.48 | 23.530 | Pmmn | 1.013 | 3.277 | 2.016 |

In the relaxed steps the other five stresses stay within 0.030 GPa of the unstrained cell's. The first step's rise in stress over its strain is 20.5 GPa, where the elastic tensor, calculated separately, gives 22.2 for a very small one. The work of a step is the mean of stress times volume at its two ends, times its logarithmic strain, summed over the components. Up to step 5 that comes to 25.9 meV per atom, against a rise in energy of 26.3.

The highest stress is 2.17 GPa, at step 5, so the peak lies at a strain between 12.6 and 19.4%. The curve doesn't bend steadily downwards before it, so the steps set no upper limit, and the strength is at least that. At step 6 the bond that has stretched most in proportion, which need not be the longest, is Rb–F, from 3.02 Å at rest to 3.28.

### The pull along [0 1 0]

In Cartesian axes the pull is along (0.00, 1.00, 0.00). Each step adds a strain of 3% to the last cell. At step 8 the stress fell when the relaxation started from the guess, so that run is set aside, and from that step on the listings are of runs without one.

Step 1:

```
point 1
DAV:  16    -0.221064165840E+03    0.82020E-06   -0.33625E-06  3968   0.131E-02
   1 F= -.22106417E+03 E0= -.22106417E+03  d E =-.121091E-21
  in kB      -2.75933   -18.20907    -1.90820     0.00000     0.00000     0.00000
  largest force 55.6 meV/Å
point 2
DAV:  10    -0.221067788542E+03    0.16937E-07   -0.40376E-06  4472   0.116E-02
   1 F= -.22106779E+03 E0= -.22106779E+03  d E =-.140504E-19
  in kB      -1.54415   -17.46898    -2.36573     0.00000     0.00000     0.00000
  largest force 18.3 meV/Å
point 3
DAV:   6    -0.221068142604E+03   -0.35820E-07   -0.64005E-06  5560   0.166E-02
   1 F= -.22106814E+03 E0= -.22106814E+03  d E =-.203880E-18
  in kB      -1.71219   -17.22611    -2.31773     0.00000     0.00000     0.00000
  largest force 9.1 meV/Å
point 4
DAV:   9    -0.221068441390E+03   -0.49633E-06   -0.13333E-06  3368   0.136E-02
   1 F= -.22106844E+03 E0= -.22106844E+03  d E =-.334409E-17
  in kB      -2.10834   -16.73395    -1.99463     0.00000     0.00000     0.00000
  largest force 10.5 meV/Å
point 5
DAV:   6    -0.221068457746E+03    0.27465E-06   -0.34933E-06  4208   0.177E-02
   1 F= -.22106846E+03 E0= -.22106846E+03  d E =-.137002E-17
  in kB      -2.10018   -16.92394    -2.01287     0.00000     0.00000     0.00000
  largest force 4.9 meV/Å
```

The last point's cell, positions and forces are:

```
  volume of cell :      418.06
      direct lattice vectors                 reciprocal lattice vectors
     3.877127693  0.000000000  0.000000000     0.257922895  0.000000000  0.000000000
     0.000000000  7.086441200  0.000000000     0.000000000  0.141114555  0.000000000
     0.000000000  0.000000000 15.215902645     0.000000000  0.000000000  0.065720715

 POSITION                                       TOTAL-FORCE (eV/Angst)
 -----------------------------------------------------------------------------------
      0.00000      5.06869      6.54229        -0.000000     -0.000407      0.001321
      1.93856      5.56842      4.38905        -0.000000      0.003842      0.002980
      0.00000      5.29821     13.62963        -0.000000     -0.000822     -0.002245
      0.00000      5.06124     10.82685         0.000000     -0.003842     -0.002980
      0.00000      2.02520     10.82685        -0.000000      0.003842     -0.002980
      0.00000      1.78823     13.62963         0.000000      0.000822     -0.002245
      0.00000      2.01775      6.54229         0.000000      0.000407      0.001321
      1.93856      1.51802      4.38905         0.000000     -0.003842      0.002980
      1.93856      5.56097      8.67361         0.000000      0.000407     -0.001321
      1.93856      5.33145      1.58627        -0.000000      0.000822      0.002245
      1.93856      1.75499      1.58627        -0.000000     -0.000822      0.002245
      1.93856      1.52547      8.67361        -0.000000     -0.000407     -0.001321
      1.93856      3.54322     12.65204         0.000000      0.000000      0.002403
      1.93856      0.00000     14.55790        -0.000000      0.000000     -0.004264
      0.00000      3.54322      0.65801         0.000000      0.000000      0.004264
      0.00000      0.00000      2.56387        -0.000000      0.000000     -0.002403
      0.00000      0.00000      6.55930         0.000000      0.000000      0.001525
      1.93856      3.54322      4.27266        -0.000000      0.000000     -0.001208
      0.00000      0.00000     10.94325        -0.000000      0.000000      0.001208
      1.93856      3.54322      8.65660        -0.000000      0.000000     -0.001525
 -----------------------------------------------------------------------------------
    total drift:                                0.000000      0.000000      0.000000
```

The levels, in eV, are:

```
on the mesh  k = 0.0000 0.0000 0.0000  highest filled -0.6309  lowest empty 1.1349
on the mesh  k = 0.0000 0.2500 0.0000  highest filled -0.7169  lowest empty 1.0936
```

The gap is 1.0936 − (-0.6309) = 1.7245 eV.

Step 2:

```
point 1
DAV:  27    -0.220893268030E+03   -0.24399E-06   -0.44638E-07  3136   0.634E-03
   1 F= -.22089327E+03 E0= -.22089327E+03  d E =-.673747E-20
  in kB      -2.65887   -32.26202    -0.55058     0.00000     0.00000     0.00000
  largest force 31.7 meV/Å
point 2
DAV:  12    -0.220896858937E+03    0.87793E-06   -0.14190E-06  3048   0.145E-02
   1 F= -.22089686E+03 E0= -.22089686E+03  d E =-.391138E-15
  in kB      -1.89138   -31.39792    -1.96996     0.00000     0.00000     0.00000
  largest force 18.4 meV/Å
point 3
DAV:   8    -0.220897040736E+03    0.10470E-06   -0.12002E-06  3192   0.836E-03
   1 F= -.22089704E+03 E0= -.22089704E+03  d E =-.519042E-16
  in kB      -1.67912   -30.86725    -1.83726     0.00000     0.00000     0.00000
  largest force 6.2 meV/Å
```

The last point's cell, positions and forces are:

```
  volume of cell :      425.35
      direct lattice vectors                 reciprocal lattice vectors
     3.852640809  0.000000000  0.000000000     0.259562220  0.000000000  0.000000000
     0.000000000  7.299034400  0.000000000     0.000000000  0.137004423  0.000000000
     0.000000000  0.000000000 15.125894184     0.000000000  0.000000000  0.066111794

 POSITION                                       TOTAL-FORCE (eV/Angst)
 -----------------------------------------------------------------------------------
      0.00000      5.28036      6.51082        -0.000000      0.000420     -0.001127
      1.92632      5.67636      4.37086         0.000000     -0.003669     -0.002769
      0.00000      5.44486     13.55966        -0.000000      0.000333      0.000641
      0.00000      5.27220     10.75503        -0.000000      0.003669      0.002769
      0.00000      2.02684     10.75503         0.000000     -0.003669      0.002769
      0.00000      1.85417     13.55966         0.000000     -0.000333      0.000641
      0.00000      2.01867      6.51082         0.000000     -0.000420     -0.001127
      1.92632      1.62268      4.37086        -0.000000      0.003669     -0.002769
      1.92632      5.66819      8.61508         0.000000     -0.000420      0.001127
      1.92632      5.50369      1.56623         0.000000     -0.000333     -0.000641
      1.92632      1.79535      1.56623        -0.000000      0.000333     -0.000641
      1.92632      1.63085      8.61508        -0.000000      0.000420      0.001127
      1.92632      3.64952     12.59229        -0.000000      0.000000     -0.000879
      1.92632      0.00000     14.45225         0.000000      0.000000     -0.002420
      0.00000      3.64952      0.67364        -0.000000      0.000000      0.002420
      0.00000      0.00000      2.53361        -0.000000      0.000000      0.000879
      0.00000      0.00000      6.52694         0.000000      0.000000      0.001218
      1.92632      3.64952      4.26394         0.000000      0.000000      0.006217
      0.00000      0.00000     10.86196        -0.000000      0.000000     -0.006217
      1.92632      3.64952      8.59895        -0.000000      0.000000     -0.001218
 -----------------------------------------------------------------------------------
    total drift:                                0.000000      0.000000      0.000000
```

The levels, in eV, are:

```
on the mesh  k = 0.0000 0.0000 0.0000  highest filled -0.6996  lowest empty 0.9279
```

The gap is 0.9279 − (-0.6996) = 1.6275 eV.

Step 3:

```
point 1
DAV:  23    -0.220614983078E+03    0.13118E-06   -0.16321E-06  3328   0.976E-03
   1 F= -.22061498E+03 E0= -.22061498E+03  d E =-.600144E-29
  in kB      -1.19476   -44.78263    -0.82168     0.00000     0.00000     0.00000
  largest force 40.8 meV/Å
point 2
DAV:  21    -0.220616770009E+03    0.38062E-06   -0.11815E-06  3416   0.102E-02
   1 F= -.22061677E+03 E0= -.22061677E+03  d E =-.222743E-19
  in kB      -1.85662   -43.90257    -1.82686     0.00000     0.00000     0.00000
  largest force 12.1 meV/Å
point 3
DAV:   9    -0.220616643357E+03   -0.55043E-07   -0.43070E-06  4704   0.144E-02
   1 F= -.22061664E+03 E0= -.22061664E+03  d E =-.114913E-18
  in kB      -1.85698   -43.32778    -2.25755     0.00000     0.00000     0.00000
  largest force 11.9 meV/Å
point 4
DAV:   9    -0.220616876864E+03    0.52895E-06   -0.91758E-07  3304   0.690E-03
   1 F= -.22061688E+03 E0= -.22061688E+03  d E =-.756714E-19
  in kB      -1.68158   -43.33535    -1.81326     0.00000     0.00000     0.00000
  largest force 10.8 meV/Å
point 5
DAV:  10    -0.220616813622E+03    0.76991E-06   -0.32821E-07  2652   0.463E-03
   1 F= -.22061681E+03 E0= -.22061681E+03  d E =-.521601E-19
  in kB      -1.71338   -42.93986    -1.85609     0.00000     0.00000     0.00000
  largest force 9.5 meV/Å
```

The last point's cell, positions and forces are:

```
  volume of cell :      435.35
      direct lattice vectors                 reciprocal lattice vectors
     3.835480750  0.000000000  0.000000000     0.260723509  0.000000000  0.000000000
     0.000000000  7.518005400  0.000000000     0.000000000  0.133014004  0.000000000
     0.000000000  0.000000000 15.097869807     0.000000000  0.000000000  0.066234509

 POSITION                                       TOTAL-FORCE (eV/Angst)
 -----------------------------------------------------------------------------------
      0.00000      5.49969      6.50248        -0.000000     -0.003913     -0.000360
      1.91774      5.78503      4.36494        -0.000000      0.004544     -0.000511
      0.00000      5.59205     13.54908         0.000000      0.001596      0.003185
      0.00000      5.49198     10.73293         0.000000     -0.004544      0.000511
      0.00000      2.02603     10.73293        -0.000000      0.004544      0.000511
      0.00000      1.92596     13.54908         0.000000     -0.001596      0.003185
      0.00000      2.01832      6.50248         0.000000      0.003913     -0.000360
      1.91774      1.73297      4.36494         0.000000     -0.004544     -0.000511
      1.91774      5.77732      8.59539         0.000000      0.003913      0.000360
      1.91774      5.68496      1.54879        -0.000000     -0.001596     -0.003185
      1.91774      1.83305      1.54879        -0.000000      0.001596     -0.003185
      1.91774      1.74069      8.59539        -0.000000     -0.003913      0.000360
      1.91774      3.75900     12.59771         0.000000      0.000000     -0.009498
      1.91774      0.00000     14.40544        -0.000000     -0.000000      0.002281
      0.00000      3.75900      0.69243         0.000000      0.000000     -0.002281
      0.00000      0.00000      2.50016        -0.000000     -0.000000      0.009498
      0.00000      0.00000      6.51855        -0.000000     -0.000000     -0.002565
      1.91774      3.75900      4.27307         0.000000      0.000000      0.000117
      0.00000      0.00000     10.82480        -0.000000      0.000000     -0.000117
      1.91774      3.75900      8.57932         0.000000      0.000000      0.002565
 -----------------------------------------------------------------------------------
    total drift:                                0.000000      0.000000      0.000000
```

The levels, in eV, are:

```
on the mesh  k = 0.4286 0.0000 0.5000  highest filled -0.7568  lowest empty 1.4725
on the mesh  k = 0.0000 0.0000 0.0000  highest filled -0.7630  lowest empty 0.7204
```

The gap is 0.7204 − (-0.7568) = 1.4772 eV.

Step 4:

```
point 1
DAV:  22    -0.220232667821E+03    0.68119E-06   -0.17117E-06  3600   0.131E-02
   1 F= -.22023267E+03 E0= -.22023267E+03  d E =-.122087E-19
  in kB      -0.85707   -55.12028    -1.06897     0.00000     0.00000     0.00000
  largest force 40.6 meV/Å
point 2
DAV:  16    -0.220234123385E+03    0.21153E-06   -0.67001E-07  3456   0.699E-03
   1 F= -.22023412E+03 E0= -.22023412E+03  d E =-.720629E-16
  in kB      -2.12993   -54.61263    -2.00462     0.00000     0.00000     0.00000
  largest force 16.3 meV/Å
point 3
DAV:   9    -0.220234396649E+03   -0.18122E-06   -0.69165E-07  2816   0.750E-03
   1 F= -.22023440E+03 E0= -.22023440E+03  d E =-.278003E-15
  in kB      -1.64286   -54.01371    -1.83825     0.00000     0.00000     0.00000
  largest force 6.5 meV/Å
```

The last point's cell, positions and forces are:

```
  volume of cell :      447.60
      direct lattice vectors                 reciprocal lattice vectors
     3.824109188  0.000000000  0.000000000     0.261498810  0.000000000  0.000000000
     0.000000000  7.743545600  0.000000000     0.000000000  0.129139809  0.000000000
     0.000000000  0.000000000 15.115576517     0.000000000  0.000000000  0.066156921

 POSITION                                       TOTAL-FORCE (eV/Angst)
 -----------------------------------------------------------------------------------
      0.00000      5.72580      6.51118        -0.000000     -0.000230      0.000117
      1.91205      5.89708      4.37109         0.000000     -0.002698     -0.004127
      0.00000      5.74101     13.57851         0.000000      0.000507      0.005592
      0.00000      5.71824     10.74449        -0.000000      0.002698      0.004127
      0.00000      2.02530     10.74449        -0.000000     -0.002698      0.004127
      0.00000      2.00254     13.57851        -0.000000     -0.000507      0.005592
      0.00000      2.01775      6.51118        -0.000000      0.000230      0.000117
      1.91205      1.84647      4.37109         0.000000      0.002698     -0.004127
      1.91205      5.88952      8.60439         0.000000      0.000230     -0.000117
      1.91205      5.87431      1.53706        -0.000000     -0.000507     -0.005592
      1.91205      1.86923      1.53706         0.000000      0.000507     -0.005592
      1.91205      1.85403      8.60439         0.000000     -0.000230     -0.000117
      1.91205      3.87177     12.64195         0.000000      0.000000     -0.000661
      1.91205      0.00000     14.40536         0.000000      0.000000     -0.000636
      0.00000      3.87177      0.71022        -0.000000      0.000000      0.000636
      0.00000      0.00000      2.47362        -0.000000      0.000000      0.000661
      0.00000      0.00000      6.52561        -0.000000      0.000000      0.002165
      1.91205      3.87177      4.29151         0.000000      0.000000      0.006471
      0.00000      0.00000     10.82406        -0.000000      0.000000     -0.006471
      1.91205      3.87177      8.58996        -0.000000      0.000000     -0.002165
 -----------------------------------------------------------------------------------
    total drift:                                0.000000      0.000000      0.000000
```

The levels, in eV, are:

```
on the mesh  k = 0.4286 0.0000 0.5000  highest filled -0.8215  lowest empty 1.2842
on the mesh  k = 0.0000 0.0000 0.0000  highest filled -0.8299  lowest empty 0.5186
```

The gap is 0.5186 − (-0.8215) = 1.3401 eV.

Step 5:

```
point 1
DAV:  26    -0.219759658920E+03    0.24243E-06   -0.11684E-06  3352   0.933E-03
   1 F= -.21975966E+03 E0= -.21975966E+03  d E =-.116606E-10
  in kB      -0.50304   -63.68116    -0.83265     0.00000     0.00000     0.00000
  largest force 51.0 meV/Å
point 2
DAV:  19    -0.219761219435E+03   -0.40607E-06   -0.37568E-07  3024   0.534E-03
   1 F= -.21976122E+03 E0= -.21976122E+03  d E =-.295686E-25
  in kB      -1.45688   -62.18085    -1.77258     0.00000     0.00000     0.00000
  largest force 17.4 meV/Å
point 3
DAV:   8    -0.219761373326E+03    0.10679E-06   -0.77885E-06  4672   0.198E-02
   1 F= -.21976137E+03 E0= -.21976137E+03  d E =-.915973E-24
  in kB      -1.43938   -61.78254    -1.70616     0.00000     0.00000     0.00000
  largest force 5.7 meV/Å
```

The last point's cell, positions and forces are:

```
  volume of cell :      462.89
      direct lattice vectors                 reciprocal lattice vectors
     3.821841607  0.000000000  0.000000000     0.261653962  0.000000000  0.000000000
     0.000000000  7.975852000  0.000000000     0.000000000  0.125378455  0.000000000
     0.000000000  0.000000000 15.185608674     0.000000000  0.000000000  0.065851822

 POSITION                                       TOTAL-FORCE (eV/Angst)
 -----------------------------------------------------------------------------------
      0.00000      5.95982      6.54010        -0.000000      0.002604     -0.000986
      1.91092      6.01037      4.38841        -0.000000     -0.002684     -0.000026
      0.00000      5.88392     13.66287         0.000000     -0.000004     -0.001355
      0.00000      5.95341     10.79720         0.000000      0.002684      0.000026
      0.00000      2.02244     10.79720         0.000000     -0.002684      0.000026
      0.00000      2.09193     13.66287        -0.000000      0.000004     -0.001355
      0.00000      2.01603      6.54010        -0.000000     -0.002604     -0.000986
      1.91092      1.96548      4.38841        -0.000000      0.002684     -0.000026
      1.91092      6.00395      8.64551        -0.000000     -0.002604      0.000986
      1.91092      6.07986      1.52274        -0.000000      0.000004      0.001355
      1.91092      1.89599      1.52274         0.000000     -0.000004      0.001355
      1.91092      1.97190      8.64551         0.000000      0.002604      0.000986
      1.91092      3.98793     12.74424         0.000000      0.000000      0.005660
      1.91092      0.00000     14.45571        -0.000000      0.000000      0.004400
      0.00000      3.98793      0.72990        -0.000000      0.000000     -0.004400
      0.00000      0.00000      2.44137        -0.000000      0.000000     -0.005660
      0.00000      0.00000      6.55260         0.000000      0.000000     -0.000897
      1.91092      3.98793      4.32663         0.000000      0.000000     -0.004500
      0.00000      0.00000     10.85898         0.000000      0.000000      0.004500
      1.91092      3.98793      8.63301         0.000000      0.000000      0.000897
 -----------------------------------------------------------------------------------
    total drift:                                0.000000      0.000000      0.000000
```

The levels, in eV, are:

```
on the mesh  k = 0.2857 0.0000 0.5000  highest filled -0.8889  lowest empty 0.7390
on the mesh  k = 0.0000 0.0000 0.0000  highest filled -0.8930  lowest empty 0.3169
```

The gap is 0.3169 − (-0.8889) = 1.2058 eV.

Step 6:

```
point 1
DAV:  24    -0.219210342880E+03    0.27905E-06   -0.18948E-06  3472   0.976E-03
   1 F= -.21921034E+03 E0= -.21921034E+03  d E =-.446175E-13
  in kB      -0.69086   -69.03272     0.11158     0.00000     0.00000     0.00000
  largest force 41.1 meV/Å
point 2
DAV:  19    -0.219214399467E+03   -0.90539E-06   -0.18016E-06  3632   0.852E-03
   1 F= -.21921440E+03 E0= -.21921440E+03  d E =-.415960E-14
  in kB      -1.32151   -66.89161    -1.32178     0.00000     0.00000     0.00000
  largest force 44.7 meV/Å
point 3
DAV:  14    -0.219215394024E+03   -0.28006E-06   -0.66933E-06  4624   0.119E-02
   1 F= -.21921539E+03 E0= -.21921539E+03  d E =-.781075E-13
  in kB      -1.79874   -66.50268    -1.72821     0.00000     0.00000     0.00000
  largest force 5.9 meV/Å
```

The last point's cell, positions and forces are:

```
  volume of cell :      480.82
      direct lattice vectors                 reciprocal lattice vectors
     3.829777502  0.000000000  0.000000000     0.261111775  0.000000000  0.000000000
     0.000000000  8.215127600  0.000000000     0.000000000  0.121726655  0.000000000
     0.000000000  0.000000000 15.282521504     0.000000000  0.000000000  0.065434228

 POSITION                                       TOTAL-FORCE (eV/Angst)
 -----------------------------------------------------------------------------------
      0.00000      6.20141      6.58267        -0.000000     -0.001019     -0.001827
      1.91489      6.12639      4.41978         0.000000     -0.000893      0.000118
      0.00000      6.01364     13.77181         0.000000     -0.002862     -0.000430
      0.00000      6.19630     10.86274        -0.000000      0.000893     -0.000118
      0.00000      2.01882     10.86274         0.000000     -0.000893     -0.000118
      0.00000      2.20148     13.77181         0.000000      0.002862     -0.000430
      0.00000      2.01372      6.58267        -0.000000      0.001019     -0.001827
      1.91489      2.08874      4.41978        -0.000000      0.000893      0.000118
      1.91489      6.12128      8.69985         0.000000      0.001019      0.001827
      1.91489      6.30905      1.51071        -0.000000      0.002862      0.000430
      1.91489      1.90608      1.51071         0.000000     -0.002862      0.000430
      1.91489      2.09384      8.69985         0.000000     -0.001019      0.001827
      1.91489      4.10756     12.87353        -0.000000      0.000000     -0.000585
      1.91489      0.00000     14.54001        -0.000000      0.000000      0.003594
      0.00000      4.10756      0.74251        -0.000000      0.000000     -0.003594
      0.00000      0.00000      2.40899        -0.000000      0.000000      0.000585
      0.00000      0.00000      6.59261        -0.000000      0.000000     -0.001926
      1.91489      4.10756      4.37276        -0.000000      0.000000     -0.005881
      0.00000      0.00000     10.90976        -0.000000      0.000000      0.005881
      1.91489      4.10756      8.68991        -0.000000      0.000000      0.001926
 -----------------------------------------------------------------------------------
    total drift:                                0.000000      0.000000      0.000000
```

The levels, in eV, are:

```
on the mesh  k = 0.2857 0.0000 0.5000  highest filled -0.9625  lowest empty 0.5430
on the mesh  k = 0.0000 0.0000 0.0000  highest filled -0.9698  lowest empty 0.1244
```

The gap is 0.1244 − (-0.9625) = 1.0869 eV.

Step 7:

```
point 1
DAV:  26    -0.218613663573E+03   -0.64281E-06   -0.38099E-07  2688   0.567E-03
   1 F= -.21861366E+03 E0= -.21861366E+03  d E =-.514142E-16
  in kB      -0.88431   -70.99962     0.83387     0.00000     0.00000     0.00000
  largest force 63.4 meV/Å
point 2
DAV:  17    -0.218619951753E+03   -0.64466E-06   -0.56356E-07  2952   0.517E-03
   1 F= -.21861995E+03 E0= -.21861995E+03  d E =-.218551E-16
  in kB      -1.32424   -68.55336    -0.62346     0.00000     0.00000     0.00000
  largest force 57.8 meV/Å
point 3
DAV:  16    -0.218621791019E+03   -0.75814E-06   -0.45553E-07  3136   0.593E-03
   1 F= -.21862179E+03 E0= -.21862179E+03  d E =-.200144E-15
  in kB      -1.71312   -67.18306    -1.46524     0.00000     0.00000     0.00000
  largest force 10.9 meV/Å
point 4
DAV:  11    -0.218621926686E+03    0.23851E-06   -0.75300E-07  3152   0.878E-03
   1 F= -.21862193E+03 E0= -.21862193E+03  d E =-.818634E-16
  in kB      -1.61671   -67.21868    -1.70009     0.00000     0.00000     0.00000
  largest force 6.5 meV/Å
```

The last point's cell, positions and forces are:

```
  volume of cell :      502.30
      direct lattice vectors                 reciprocal lattice vectors
     3.846659267  0.000000000  0.000000000     0.259965838  0.000000000  0.000000000
     0.000000000  8.461581400  0.000000000     0.000000000  0.118181218  0.000000000
     0.000000000  0.000000000 15.432201949     0.000000000  0.000000000  0.064799567

 POSITION                                       TOTAL-FORCE (eV/Angst)
 -----------------------------------------------------------------------------------
      0.00000      6.45016      6.64555         0.000000     -0.002763     -0.001905
      1.92333      6.24582      4.46447         0.000000      0.004080     -0.000475
      0.00000      6.10906     13.93055         0.000000     -0.000293      0.000354
      0.00000      6.44655     10.96774        -0.000000     -0.004080      0.000475
      0.00000      2.01503     10.96774         0.000000      0.004080      0.000475
      0.00000      2.35252     13.93055        -0.000000      0.000293      0.000354
      0.00000      2.01142      6.64555        -0.000000      0.002763     -0.001905
      1.92333      2.21576      4.46447        -0.000000     -0.004080     -0.000475
      1.92333      6.24221      8.78666         0.000000      0.002763      0.001905
      1.92333      6.58331      1.50165        -0.000000      0.000293     -0.000354
      1.92333      1.87827      1.50165         0.000000     -0.000293     -0.000354
      1.92333      2.21937      8.78666        -0.000000     -0.002763      0.001905
      1.92333      4.23079     13.02390        -0.000000     -0.000000     -0.006477
      1.92333      0.00000     14.71400        -0.000000     -0.000000     -0.005536
      0.00000      4.23079      0.71820        -0.000000     -0.000000      0.005536
      0.00000      0.00000      2.40830        -0.000000     -0.000000      0.006477
      0.00000      0.00000      6.65350        -0.000000     -0.000000     -0.001987
      1.92333      4.23079      4.43080        -0.000000     -0.000000     -0.003184
      0.00000      0.00000     11.00141         0.000000     -0.000000      0.003184
      1.92333      4.23079      8.77870         0.000000     -0.000000      0.001987
 -----------------------------------------------------------------------------------
    total drift:                                0.000000      0.000000      0.000000
```

The levels, in eV, are:

```
on the mesh  k = 0.2857 0.0000 0.0000  highest filled -1.0517  lowest empty 0.3268
on the mesh  k = 0.0000 0.0000 0.0000  highest filled -1.0624  lowest empty -0.0824
```

The gap is -0.0824 − (-1.0517) = 0.9693 eV.

Step 8:

```
point 1
DAV:  29    -0.217761533938E+03    0.61991E-06   -0.77598E-07  2848   0.773E-03
   1 F= -.21776153E+03 E0= -.21776153E+03  d E =-.170284E-21
  in kB      -0.37919  -116.21035    -0.30934     0.00000     0.00000     0.00000
  largest force 868.7 meV/Å
point 2
DAV:  29    -0.218038958177E+03    0.22839E-06   -0.15832E-08  2580   0.122E-03
   1 F= -.21803896E+03 E0= -.21803896E+03  d E =-.153775E-12
  in kB       0.32663   -67.55659    -0.67071     0.00000     0.00000     0.00000
  largest force 164.5 meV/Å
point 3
DAV:  24    -0.218049736272E+03   -0.41978E-06   -0.57292E-08  2598   0.221E-03
   1 F= -.21804974E+03 E0= -.21804974E+03  d E =-.404272E-29
  in kB      -1.66404   -56.15084    -1.71136     0.00000     0.00000     0.00000
  largest force 68.7 meV/Å
point 4
DAV:  16    -0.218041029861E+03   -0.37181E-06   -0.43137E-07  2904   0.570E-03
   1 F= -.21804103E+03 E0= -.21804103E+03  d E =-.894889E-28
  in kB      -1.85281   -54.51802    -0.75435     0.00000     0.00000     0.00000
  largest force 58.1 meV/Å
point 5
DAV:  24    -0.218049914563E+03    0.54654E-06   -0.39934E-08  2562   0.177E-03
   1 F= -.21804991E+03 E0= -.21804991E+03  d E =-.103782E-28
  in kB      -1.33081   -60.02918    -1.53999     0.00000     0.00000     0.00000
  largest force 24.8 meV/Å
point 6
DAV:  16    -0.218050405755E+03   -0.26515E-06   -0.48083E-08  2436   0.217E-03
   1 F= -.21805041E+03 E0= -.21805041E+03  d E =-.687796E-29
  in kB      -1.48625   -58.56933    -1.53712     0.00000     0.00000     0.00000
  largest force 2.4 meV/Å
```

The last point's cell, positions and forces are:

```
  volume of cell :      529.18
      direct lattice vectors                 reciprocal lattice vectors
     3.887753173  0.000000000  0.000000000     0.257217975  0.000000000  0.000000000
     0.000000000  8.715428800  0.000000000     0.000000000  0.114739048  0.000000000
     0.000000000  0.000000000 15.617786365     0.000000000  0.000000000  0.064029561

 POSITION                                       TOTAL-FORCE (eV/Angst)
 -----------------------------------------------------------------------------------
      0.00000      6.70724      6.72652        -0.000000     -0.000653     -0.000142
      1.94388      6.36757      4.53068        -0.000000      0.002399     -0.000104
      0.00000      6.13960     14.11406        -0.000000      0.000553     -0.001188
      0.00000      6.70557     11.08710         0.000000     -0.002399      0.000104
      0.00000      2.00986     11.08710        -0.000000      0.002399      0.000104
      0.00000      2.57583     14.11406        -0.000000     -0.000553     -0.001188
      0.00000      2.00819      6.72652         0.000000      0.000653     -0.000142
      1.94388      2.34786      4.53068         0.000000     -0.002399     -0.000104
      1.94388      6.36591      8.89126         0.000000      0.000653      0.000142
      1.94388      6.93354      1.50373         0.000000     -0.000553      0.001188
      1.94388      1.78189      1.50373         0.000000      0.000553      0.001188
      1.94388      2.34952      8.89126        -0.000000     -0.000653      0.000142
      1.94388      4.35771     13.15663         0.000000      0.000000      0.001650
      1.94388      0.00000     14.97276         0.000000      0.000000     -0.000674
      0.00000      4.35771      0.64503        -0.000000      0.000000      0.000674
      0.00000      0.00000      2.46116        -0.000000      0.000000     -0.001650
      0.00000      0.00000      6.73220        -0.000000      0.000000      0.000030
      1.94388      4.35771      4.50941         0.000000      0.000000     -0.000011
      0.00000      0.00000     11.10837         0.000000      0.000000      0.000011
      1.94388      4.35771      8.88559         0.000000      0.000000     -0.000030
 -----------------------------------------------------------------------------------
    total drift:                                0.000000      0.000000      0.000000
```

The levels, in eV, are:

```
on the mesh  k = 0.2857 0.0000 0.0000  highest filled -1.1863  lowest empty 0.0775
on the mesh  k = 0.0000 0.0000 0.0000  highest filled -1.1914  lowest empty -0.3144
```

The gap is -0.3144 − (-1.1863) = 0.8719 eV.

The table follows the longest of each kind of bond that the unstrained crystal has, which are the contacts within 1.2 times an atom's nearest distance and under 1 Å longer than the sum of the covalent radii, or else under 1.1 times that sum, counting only a cation's distances to anions. Together, the steps are:

| strain (%) | stress (GPa) | energy (meV/atom) | volume (Å³/atom) | space group | gap on the mesh (eV) | longest Rb–F (Å) | longest Xe–F (Å) |
| --- | --- | --- | --- | --- | --- | --- | --- |
| 0.00 | 0.003 | 0.00 | 20.612 | Pmmn | 1.805 | 3.025 | 2.027 |
| 3.00 | 1.506 | 2.90 | 20.903 | Pmmn | 1.724 | 3.065 | 2.029 |
| 6.09 | 2.903 | 11.47 | 21.267 | Pmmn | 1.627 | 3.118 | 2.030 |
| 9.27 | 4.115 | 25.48 | 21.767 | Pmmn | 1.477 | 3.187 | 2.028 |
| 12.55 | 5.227 | 44.60 | 22.380 | Pmmn | 1.340 | 3.266 | 2.027 |
| 15.93 | 6.010 | 68.26 | 23.145 | Pmmn | 1.206 | 3.362 | 2.023 |
| 19.41 | 6.488 | 95.56 | 24.041 | Pmmn | 1.087 | 3.475 | 2.019 |
| 22.99 | 6.567 | 125.23 | 25.115 | Pmmn | 0.969 | 3.583 | 2.015 |
| 26.68 | 5.709 | 153.80 | 26.459 | Pmmn | 0.872 | 3.684 | 2.010 |

In the relaxed steps the other five stresses stay within 0.024 GPa of the unstrained cell's. The first step's rise in stress over its strain is 50.1 GPa, where the elastic tensor, calculated separately, gives 55.2 for a very small one. The work of a step is the mean of stress times volume at its two ends, times its logarithmic strain, summed over the components. Up to step 7 that comes to 125.0 meV per atom, against a rise in energy of 125.2.

The highest stress is 6.57 GPa, at step 7, so the peak lies at a strain between 19.4 and 26.7%. If the curve bends downwards, no step rises by more than the one before it, so the peak is at most 2 × 6.488 − 6.010 = 6.97 GPa. The strength is then 6.57 to 6.97 GPa. At step 8 the bond that has stretched most in proportion, which need not be the longest, is Rb–F, from 3.02 Å at rest to 3.68.

### The pull along [1 0 0]

In Cartesian axes the pull is along (1.00, 0.00, 0.00). Each step adds a strain of 3% to the last cell. At step 6 the stress fell when the relaxation started from the guess, so that run is set aside, and from that step on the listings are of runs without one.

Step 1:

```
point 1
DAV:  16    -0.221084784308E+03   -0.88250E-07   -0.11202E-06  3616   0.804E-03
   1 F= -.22108478E+03 E0= -.22108478E+03  d E =-.341809E-17
  in kB     -10.17859    -0.53666     0.09762     0.00000     0.00000     0.00000
  largest force 50.4 meV/Å
point 2
DAV:  16    -0.221090211982E+03    0.53735E-06   -0.77738E-07  3296   0.839E-03
   1 F= -.22109021E+03 E0= -.22109021E+03  d E =-.356437E-18
  in kB     -10.88544    -2.04690    -1.43916     0.00000     0.00000     0.00000
  largest force 23.6 meV/Å
point 3
DAV:  13    -0.221090564556E+03    0.59951E-06   -0.25260E-06  3672   0.114E-02
   1 F= -.22109056E+03 E0= -.22109056E+03  d E =-.119128E-17
  in kB     -10.95563    -1.92159    -1.86066     0.00000     0.00000     0.00000
  largest force 6.5 meV/Å
```

The last point's cell, positions and forces are:

```
  volume of cell :      416.93
      direct lattice vectors                 reciprocal lattice vectors
     4.022560100  0.000000000  0.000000000     0.248597902  0.000000000  0.000000000
     0.000000000  6.850877666  0.000000000     0.000000000  0.145966699  0.000000000
     0.000000000  0.000000000 15.129059717     0.000000000  0.000000000  0.066097961

 POSITION                                       TOTAL-FORCE (eV/Angst)
 -----------------------------------------------------------------------------------
      0.00000      4.83527      6.50032         0.000000     -0.000671     -0.000351
      2.01128      5.44862      4.36328         0.000000     -0.001849     -0.003224
      0.00000      5.12904     13.55713        -0.000000      0.000081      0.000467
      0.00000      4.82770     10.76578        -0.000000      0.001849      0.003224
      0.00000      2.02318     10.76578        -0.000000     -0.001849      0.003224
      0.00000      1.72184     13.55713        -0.000000     -0.000081      0.000467
      0.00000      2.01561      6.50032        -0.000000      0.000671     -0.000351
      2.01128      1.40226      4.36328         0.000000      0.001849     -0.003224
      2.01128      5.44104      8.62874        -0.000000      0.000671      0.000351
      2.01128      5.14728      1.57193         0.000000     -0.000081     -0.000467
      2.01128      1.70360      1.57193         0.000000      0.000081     -0.000467
      2.01128      1.40983      8.62874        -0.000000     -0.000671      0.000351
      2.01128      3.42544     12.59872         0.000000     -0.000000      0.006236
      2.01128      0.00000     14.46316        -0.000000      0.000000     -0.000545
      0.00000      3.42544      0.66589         0.000000     -0.000000      0.000545
      0.00000      0.00000      2.53034         0.000000      0.000000     -0.006236
      0.00000      0.00000      6.51833        -0.000000      0.000000     -0.002972
      2.01128      3.42544      4.23524        -0.000000      0.000000      0.006534
      0.00000      0.00000     10.89382         0.000000     -0.000000     -0.006534
      2.01128      3.42544      8.61073         0.000000     -0.000000      0.002972
 -----------------------------------------------------------------------------------
    total drift:                                0.000000      0.000000      0.000000
```

The levels, in eV, are:

```
on the mesh  k = 0.0000 0.0000 0.0000  highest filled -0.6073  lowest empty 1.3600
on the mesh  k = 0.0000 0.2500 0.5000  highest filled -0.7099  lowest empty 1.2462
```

The gap is 1.2462 − (-0.6073) = 1.8535 eV.

Step 2:

```
point 1
DAV:  16    -0.220987152516E+03   -0.10528E-06   -0.23284E-06  3808   0.120E-02
   1 F= -.22098715E+03 E0= -.22098715E+03  d E =-.113203E-10
  in kB     -18.00377    -1.77478    -0.34542     0.00000     0.00000     0.00000
  largest force 15.0 meV/Å
point 2
DAV:  14    -0.220988725449E+03   -0.19919E-06   -0.53990E-07  2712   0.855E-03
   1 F= -.22098873E+03 E0= -.22098873E+03  d E =-.352666E-20
  in kB     -18.87734    -2.25574    -1.78719     0.00000     0.00000     0.00000
  largest force 12.6 meV/Å
point 3
DAV:   7    -0.220988810670E+03   -0.16254E-06   -0.35820E-06  4408   0.124E-02
   1 F= -.22098881E+03 E0= -.22098881E+03  d E =-.645239E-18
  in kB     -18.86804    -2.09059    -1.96035     0.00000     0.00000     0.00000
  largest force 4.5 meV/Å
```

The last point's cell, positions and forces are:

```
  volume of cell :      421.74
      direct lattice vectors                 reciprocal lattice vectors
     4.143236900  0.000000000  0.000000000     0.241357186  0.000000000  0.000000000
     0.000000000  6.827309140  0.000000000     0.000000000  0.146470590  0.000000000
     0.000000000  0.000000000 14.909363208     0.000000000  0.000000000  0.067071946

 POSITION                                       TOTAL-FORCE (eV/Angst)
 -----------------------------------------------------------------------------------
      0.00000      4.81190      6.40623         0.000000      0.000038      0.001184
      2.07162      5.43674      4.30951        -0.000000      0.001717     -0.001105
      0.00000      5.11118     13.37842        -0.000000      0.000233     -0.000825
      0.00000      4.80423     10.59985         0.000000     -0.001717      0.001105
      0.00000      2.02308     10.59985        -0.000000      0.001717      0.001105
      0.00000      1.71613     13.37842        -0.000000     -0.000233     -0.000825
      0.00000      2.01541      6.40623        -0.000000     -0.000038      0.001184
      2.07162      1.39057      4.30951         0.000000     -0.001717     -0.001105
      2.07162      5.42907      8.50314        -0.000000     -0.000038     -0.001184
      2.07162      5.12978      1.53095         0.000000     -0.000233      0.000825
      2.07162      1.69753      1.53095         0.000000      0.000233      0.000825
      2.07162      1.39824      8.50314         0.000000      0.000038     -0.001184
      2.07162      3.41365     12.44871         0.000000     -0.000000      0.000025
      2.07162      0.00000     14.22423        -0.000000     -0.000000      0.003060
      0.00000      3.41365      0.68514         0.000000     -0.000000     -0.003060
      0.00000      0.00000      2.46066        -0.000000     -0.000000     -0.000025
      0.00000      0.00000      6.42418        -0.000000     -0.000000      0.003230
      2.07162      3.41365      4.18019         0.000000     -0.000000      0.004456
      0.00000      0.00000     10.72917        -0.000000     -0.000000     -0.004456
      2.07162      3.41365      8.48518         0.000000     -0.000000     -0.003230
 -----------------------------------------------------------------------------------
    total drift:                                0.000000      0.000000      0.000000
```

The levels, in eV, are:

```
on the mesh  k = 0.0000 0.0000 0.0000  highest filled -0.6511  lowest empty 1.3616
on the mesh  k = 0.0000 0.2500 0.5000  highest filled -0.7573  lowest empty 1.2383
```

The gap is 1.2383 − (-0.6511) = 1.8894 eV.

Step 3:

```
point 1
DAV:  17    -0.220787129894E+03    0.44205E-06   -0.35927E-06  4224   0.144E-02
   1 F= -.22078713E+03 E0= -.22078713E+03  d E =-.101108E-13
  in kB     -23.17807    -1.59038     3.13249     0.00000     0.00000     0.00000
  largest force 154.4 meV/Å
point 2
DAV:  18    -0.220818246040E+03    0.85478E-06   -0.34556E-07  2760   0.409E-03
   1 F= -.22081825E+03 E0= -.22081825E+03  d E =-.568699E-30
  in kB     -25.45472    -3.39771    -1.17273     0.00000     0.00000     0.00000
  largest force 128.6 meV/Å
point 3
DAV:  17    -0.220821114452E+03    0.10373E-06   -0.29212E-06  3928   0.130E-02
   1 F= -.22082111E+03 E0= -.22082111E+03  d E =-.165092E-13
  in kB     -25.99724    -3.51804    -1.77509     0.00000     0.00000     0.00000
  largest force 146.6 meV/Å
point 4
DAV:  13    -0.220828370080E+03    0.33240E-06   -0.97857E-07  3160   0.777E-03
   1 F= -.22082837E+03 E0= -.22082837E+03  d E =-.145683E-17
  in kB     -25.84847    -2.41566    -1.81969     0.00000     0.00000     0.00000
  largest force 12.7 meV/Å
point 5
DAV:   7    -0.220828328563E+03   -0.69685E-06   -0.85105E-06  5744   0.146E-02
   1 F= -.22082833E+03 E0= -.22082833E+03  d E =-.379181E-19
  in kB     -25.60303    -1.79772    -1.82412     0.00000     0.00000     0.00000
  largest force 9.5 meV/Å
```

The last point's cell, positions and forces are:

```
  volume of cell :      425.91
      direct lattice vectors                 reciprocal lattice vectors
     4.267534000  0.000000000  0.000000000     0.234327366  0.000000000  0.000000000
     0.000000000  6.802057160  0.000000000     0.000000000  0.147014348  0.000000000
     0.000000000  0.000000000 14.672341899     0.000000000  0.000000000  0.068155446

 POSITION                                       TOTAL-FORCE (eV/Angst)
 -----------------------------------------------------------------------------------
      0.00000      4.78701      6.30597        -0.000000     -0.001277     -0.000041
      2.13377      5.42415      4.25575         0.000000     -0.002339     -0.003931
      0.00000      5.09595     13.18604        -0.000000      0.000020      0.001593
      0.00000      4.77894     10.41659        -0.000000      0.002339      0.003931
      0.00000      2.02312     10.41659         0.000000     -0.002339      0.003931
      0.00000      1.70611     13.18604        -0.000000     -0.000020      0.001593
      0.00000      2.01504      6.30597        -0.000000      0.001277     -0.000041
      2.13377      1.37791      4.25575        -0.000000      0.002339     -0.003931
      2.13377      5.41607      8.36637         0.000000      0.001277      0.000041
      2.13377      5.10714      1.48631         0.000000     -0.000020     -0.001593
      2.13377      1.69492      1.48631         0.000000      0.000020     -0.001593
      2.13377      1.38598      8.36637         0.000000     -0.001277      0.000041
      2.13377      3.40103     12.29481        -0.000000     -0.000000     -0.009499
      2.13377      0.00000     13.96916        -0.000000     -0.000000      0.002753
      0.00000      3.40103      0.70318        -0.000000     -0.000000     -0.002753
      0.00000      0.00000      2.37753         0.000000     -0.000000      0.009499
      0.00000      0.00000      6.32276         0.000000     -0.000000      0.006238
      2.13377      3.40103      4.12567         0.000000     -0.000000      0.000992
      0.00000      0.00000     10.54667        -0.000000     -0.000000     -0.000992
      2.13377      3.40103      8.34959        -0.000000     -0.000000     -0.006238
 -----------------------------------------------------------------------------------
    total drift:                                0.000000      0.000000      0.000000
```

The levels, in eV, are:

```
on the mesh  k = 0.0000 0.0000 0.0000  highest filled -0.6879  lowest empty 1.3760
on the mesh  k = 0.0000 0.2500 0.5000  highest filled -0.7980  lowest empty 1.2419
```

The gap is 1.2419 − (-0.6879) = 1.9298 eV.

Step 4:

```
point 1
DAV:  17    -0.220581138003E+03    0.68536E-06   -0.37524E-06  4568   0.172E-02
   1 F= -.22058114E+03 E0= -.22058114E+03  d E =-.121927E-19
  in kB     -29.42741    -1.24338     2.79793     0.00000     0.00000     0.00000
  largest force 109.1 meV/Å
point 2
DAV:  20    -0.220610772041E+03   -0.23534E-06   -0.11324E-06  3848   0.813E-03
   1 F= -.22061077E+03 E0= -.22061077E+03  d E =-.109497E-17
  in kB     -31.56111    -3.22758    -0.92912     0.00000     0.00000     0.00000
  largest force 52.4 meV/Å
point 3
DAV:   8    -0.220614616578E+03    0.60376E-06   -0.12847E-06  3776   0.861E-03
   1 F= -.22061462E+03 E0= -.22061462E+03  d E =-.228925E-19
  in kB     -32.38214    -2.68510    -2.53246     0.00000     0.00000     0.00000
  largest force 34.4 meV/Å
point 4
DAV:   5    -0.220613177324E+03    0.77707E-08   -0.23987E-07  3120   0.264E-03
   1 F= -.22061318E+03 E0= -.22061318E+03  d E =-.197012E-23
  in kB     -31.54718    -1.32407    -1.65616     0.00000     0.00000     0.00000
  largest force 28.8 meV/Å
point 5
DAV:  11    -0.220614773733E+03    0.63810E-07   -0.11328E-06  3520   0.829E-03
   1 F= -.22061477E+03 E0= -.22061477E+03  d E =-.177961E-18
  in kB     -32.03129    -1.95414    -1.97801     0.00000     0.00000     0.00000
  largest force 10.5 meV/Å
point 6
DAV:   8    -0.220614662939E+03    0.25670E-06   -0.36498E-06  4152   0.872E-03
   1 F= -.22061466E+03 E0= -.22061466E+03  d E =-.293238E-20
  in kB     -31.70961    -1.71274    -1.81541     0.00000     0.00000     0.00000
  largest force 13.2 meV/Å
point 7
DAV:   5    -0.220614775903E+03   -0.33074E-06   -0.29448E-06  4656   0.906E-03
   1 F= -.22061478E+03 E0= -.22061478E+03  d E =-.167560E-19
  in kB     -31.49362    -1.54027    -1.28101     0.00000     0.00000     0.00000
  largest force 6.5 meV/Å
point 8
DAV:  11    -0.220614583048E+03   -0.29051E-06   -0.18266E-06  4032   0.125E-02
   1 F= -.22061458E+03 E0= -.22061458E+03  d E =-.332266E-19
  in kB     -31.88610    -2.33046    -2.16572     0.00000     0.00000     0.00000
  largest force 31.2 meV/Å
point 9
DAV:   8    -0.220614825789E+03    0.38290E-06   -0.26957E-06  4176   0.155E-02
   1 F= -.22061483E+03 E0= -.22061483E+03  d E =-.159033E-18
  in kB     -32.20462    -2.23405    -2.61708     0.00000     0.00000     0.00000
  largest force 19.5 meV/Å
point 10
DAV:  10    -0.220614860910E+03   -0.90868E-07   -0.35519E-07  2816   0.438E-03
   1 F= -.22061486E+03 E0= -.22061486E+03  d E =-.529142E-18
  in kB     -31.82064    -1.92922    -1.96547     0.00000     0.00000     0.00000
  largest force 6.7 meV/Å
```

The last point's cell, positions and forces are:

```
  volume of cell :      430.79
      direct lattice vectors                 reciprocal lattice vectors
     4.395560000  0.000000000  0.000000000     0.227502298  0.000000000  0.000000000
     0.000000000  6.784129483  0.000000000     0.000000000  0.147402847  0.000000000
     0.000000000  0.000000000 14.446442961     0.000000000  0.000000000  0.069221192

 POSITION                                       TOTAL-FORCE (eV/Angst)
 -----------------------------------------------------------------------------------
      0.00000      4.76904      6.20776        -0.000000      0.002649      0.004363
      2.19778      5.41489      4.19822         0.000000     -0.000018     -0.000910
      0.00000      5.08987     13.00955         0.000000     -0.000706     -0.002076
      0.00000      4.76130     10.24822         0.000000      0.000018      0.000910
      0.00000      2.02283     10.24822         0.000000     -0.000018      0.000910
      0.00000      1.69425     13.00955         0.000000      0.000706     -0.002076
      0.00000      2.01509      6.20776        -0.000000     -0.002649      0.004363
      2.19778      1.36924      4.19822        -0.000000      0.000018     -0.000910
      2.19778      5.40715      8.23869        -0.000000     -0.002649     -0.004363
      2.19778      5.08632      1.43689        -0.000000      0.000706      0.002076
      2.19778      1.69781      1.43689        -0.000000     -0.000706      0.002076
      2.19778      1.37698      8.23869         0.000000      0.002649     -0.004363
      2.19778      3.39206     12.15002         0.000000      0.000000     -0.005132
      2.19778      0.00000     13.73016        -0.000000      0.000000      0.001852
      0.00000      3.39206      0.71628         0.000000      0.000000     -0.001852
      0.00000      0.00000      2.29643        -0.000000      0.000000      0.005132
      0.00000      0.00000      6.22676        -0.000000      0.000000     -0.006739
      2.19778      3.39206      4.06473         0.000000      0.000000      0.001353
      0.00000      0.00000     10.38171        -0.000000      0.000000     -0.001353
      2.19778      3.39206      8.21968        -0.000000      0.000000      0.006739
 -----------------------------------------------------------------------------------
    total drift:                                0.000000      0.000000      0.000000
```

The levels, in eV, are:

```
on the mesh  k = 0.0000 0.0000 0.0000  highest filled -0.7287  lowest empty 1.3730
on the mesh  k = 0.0000 0.2500 0.5000  highest filled -0.8413  lowest empty 1.2295
```

The gap is 1.2295 − (-0.7287) = 1.9582 eV.

Step 5:

```
point 1
DAV:  21    -0.220345272354E+03   -0.69487E-07   -0.27465E-06  4048   0.145E-02
   1 F= -.22034527E+03 E0= -.22034527E+03  d E =-.180445E-18
  in kB     -34.82181    -3.04756    -0.05102     0.00000     0.00000     0.00000
  largest force 64.6 meV/Å
point 2
DAV:  15    -0.220353980122E+03   -0.15280E-06   -0.77113E-06  5896   0.196E-02
   1 F= -.22035398E+03 E0= -.22035398E+03  d E =-.529548E-20
  in kB     -36.07883    -2.31276    -1.27210     0.00000     0.00000     0.00000
  largest force 28.5 meV/Å
point 3
DAV:  10    -0.220355479055E+03   -0.41502E-07   -0.58970E-06  5040   0.152E-02
   1 F= -.22035548E+03 E0= -.22035548E+03  d E =-.352594E-20
  in kB     -36.13537    -2.06707    -1.64528     0.00000     0.00000     0.00000
  largest force 25.3 meV/Å
point 4
DAV:  15    -0.220355549508E+03   -0.54322E-07   -0.16379E-06  3480   0.101E-02
   1 F= -.22035555E+03 E0= -.22035555E+03  d E =-.244968E-19
  in kB     -36.60081    -1.50524    -1.85462     0.00000     0.00000     0.00000
  largest force 15.8 meV/Å
point 5
DAV:   8    -0.220355832886E+03   -0.18909E-06   -0.60565E-07  3456   0.514E-03
   1 F= -.22035583E+03 E0= -.22035583E+03  d E =-.523083E-18
  in kB     -36.47180    -1.79757    -1.92919     0.00000     0.00000     0.00000
  largest force 2.5 meV/Å
```

The last point's cell, positions and forces are:

```
  volume of cell :      434.66
      direct lattice vectors                 reciprocal lattice vectors
     4.527426800  0.000000000  0.000000000     0.220876017  0.000000000  0.000000000
     0.000000000  6.773569054  0.000000000     0.000000000  0.147632657  0.000000000
     0.000000000  0.000000000 14.173636863     0.000000000  0.000000000  0.070553522

 POSITION                                       TOTAL-FORCE (eV/Angst)
 -----------------------------------------------------------------------------------
      0.00000      4.75846      6.08762        -0.000000      0.002335     -0.000777
      2.26371      5.40901      4.12775         0.000000     -0.001006      0.000994
      0.00000      5.09326     12.80542         0.000000      0.000432      0.001163
      0.00000      4.75134     10.04589        -0.000000      0.001006     -0.000994
      0.00000      2.02223     10.04589        -0.000000     -0.001006     -0.000994
      0.00000      1.68030     12.80542         0.000000     -0.000432      0.001163
      0.00000      2.01511      6.08762        -0.000000     -0.002335     -0.000777
      2.26371      1.36456      4.12775         0.000000      0.001006      0.000994
      2.26371      5.40190      8.08601         0.000000     -0.002335      0.000777
      2.26371      5.06709      1.36821        -0.000000     -0.000432     -0.001163
      2.26371      1.70648      1.36821        -0.000000      0.000432     -0.001163
      2.26371      1.37167      8.08601         0.000000      0.002335      0.000777
      2.26371      3.38678     12.00507         0.000000      0.000000      0.002258
      2.26371      0.00000     13.43025         0.000000      0.000000      0.000598
      0.00000      3.38678      0.74338        -0.000000     -0.000000     -0.000598
      0.00000      0.00000      2.16856        -0.000000      0.000000     -0.002258
      0.00000      0.00000      6.10242         0.000000      0.000000      0.002044
      2.26371      3.38678      3.99488        -0.000000      0.000000      0.001782
      0.00000      0.00000     10.17876         0.000000     -0.000000     -0.001782
      2.26371      3.38678      8.07121         0.000000     -0.000000     -0.002044
 -----------------------------------------------------------------------------------
    total drift:                                0.000000      0.000000      0.000000
```

The levels, in eV, are:

```
on the mesh  k = 0.0000 0.0000 0.0000  highest filled -0.7688  lowest empty 1.3842
on the mesh  k = 0.0000 0.2500 0.5000  highest filled -0.8835  lowest empty 1.2327
```

The gap is 1.2327 − (-0.7688) = 2.0015 eV.

Step 6:

```
point 1
DAV:  27    -0.220044960845E+03   -0.55432E-06   -0.43165E-06  4712   0.124E-02
   1 F= -.22004496E+03 E0= -.22004496E+03  d E =-.196685E-28
  in kB     -43.23338    -4.01569    -5.20880     0.00000     0.00000     0.00000
  largest force 43.6 meV/Å
point 2
DAV:  13    -0.220064540773E+03   -0.94276E-06   -0.13507E-06  3432   0.105E-02
   1 F= -.22006454E+03 E0= -.22006454E+03  d E =-.935370E-19
  in kB     -40.31870    -2.11313    -2.73759     0.00000     0.00000     0.00000
  largest force 26.8 meV/Å
point 3
DAV:  15    -0.220070044925E+03    0.17726E-06   -0.61587E-07  3072   0.821E-03
   1 F= -.22007004E+03 E0= -.22007004E+03  d E =-.384668E-27
  in kB     -38.03261    -1.62450    -1.65182     0.00000     0.00000     0.00000
  largest force 15.9 meV/Å
point 4
DAV:  14    -0.220072511609E+03    0.73173E-06   -0.40250E-06  4360   0.111E-02
   1 F= -.22007251E+03 E0= -.22007251E+03  d E =-.336737E-15
  in kB     -35.48621    -2.39104    -1.32789     0.00000     0.00000     0.00000
  largest force 14.9 meV/Å
point 5
DAV:  10    -0.220072680130E+03    0.68848E-06   -0.16649E-06  3928   0.791E-03
   1 F= -.22007268E+03 E0= -.22007268E+03  d E =-.180164E-13
  in kB     -35.68536    -1.67004    -1.63179     0.00000     0.00000     0.00000
  largest force 10.8 meV/Å
point 6
DAV:  11    -0.220072601707E+03    0.88135E-06   -0.31105E-06  4304   0.101E-02
   1 F= -.22007260E+03 E0= -.22007260E+03  d E =-.174243E-12
  in kB     -36.16085    -1.53809    -2.01493     0.00000     0.00000     0.00000
  largest force 12.3 meV/Å
point 7
DAV:   9    -0.220072878081E+03   -0.12199E-06   -0.11264E-06  3640   0.745E-03
   1 F= -.22007288E+03 E0= -.22007288E+03  d E =-.127859E-13
  in kB     -35.84421    -1.68888    -1.94660     0.00000     0.00000     0.00000
  largest force 8.4 meV/Å
point 8
DAV:  17    -0.220071545053E+03    0.33095E-06   -0.33778E-06  4312   0.949E-03
   1 F= -.22007155E+03 E0= -.22007155E+03  d E =-.126190E-18
  in kB     -32.34034    -2.30477    -1.33361     0.00000     0.00000     0.00000
  largest force 28.8 meV/Å
point 9
DAV:  14    -0.220073095944E+03   -0.20308E-06   -0.90191E-06  5672   0.159E-02
   1 F= -.22007310E+03 E0= -.22007310E+03  d E =-.326935E-15
  in kB     -34.98033    -1.88557    -1.98999     0.00000     0.00000     0.00000
  largest force 3.9 meV/Å
```

The last point's cell, positions and forces are:

```
  volume of cell :      435.73
      direct lattice vectors                 reciprocal lattice vectors
     4.663249600  0.000000000  0.000000000     0.214442735  0.000000000  0.000000000
     0.000000000  6.800165787  0.000000000     0.000000000  0.147055238  0.000000000
     0.000000000  0.000000000 13.740595595     0.000000000  0.000000000  0.072777049

 POSITION                                       TOTAL-FORCE (eV/Angst)
 -----------------------------------------------------------------------------------
      0.00000      4.78426      5.86142         0.000000      0.000073     -0.000252
      2.33162      5.41995      3.98784        -0.000000     -0.000790      0.001645
      0.00000      5.15103     12.54140         0.000000      0.001473      0.003628
      0.00000      4.78030      9.75275        -0.000000      0.000790     -0.001645
      0.00000      2.01986      9.75275        -0.000000     -0.000790     -0.001645
      0.00000      1.64913     12.54140         0.000000     -0.001473      0.003628
      0.00000      2.01591      5.86142         0.000000     -0.000073     -0.000252
      2.33162      1.38022      3.98784         0.000000      0.000790      0.001645
      2.33162      5.41599      7.87917        -0.000000     -0.000073      0.000252
      2.33162      5.04921      1.19920        -0.000000     -0.001473     -0.003628
      2.33162      1.75095      1.19920        -0.000000      0.001473     -0.003628
      2.33162      1.38417      7.87917        -0.000000      0.000073      0.000252
      2.33162      3.40008     11.93463         0.000000     -0.000000      0.000852
      2.33162      0.00000     12.90261        -0.000000      0.000000      0.003342
      0.00000      3.40008      0.83799         0.000000     -0.000000     -0.003342
      0.00000      0.00000      1.80596         0.000000      0.000000     -0.000852
      0.00000      0.00000      5.86518         0.000000      0.000000      0.003713
      2.33162      3.40008      3.87983         0.000000      0.000000     -0.001922
      0.00000      0.00000      9.86077        -0.000000     -0.000000      0.001922
      2.33162      3.40008      7.87542         0.000000      0.000000     -0.003713
 -----------------------------------------------------------------------------------
    total drift:                                0.000000      0.000000      0.000000
```

The levels, in eV, are:

```
on the mesh  k = 0.0000 0.0000 0.0000  highest filled -0.8355  lowest empty 1.4136
on the mesh  k = 0.0000 0.2500 0.5000  highest filled -0.9449  lowest empty 1.2650
```

The gap is 1.2650 − (-0.8355) = 2.1005 eV.

The table follows the longest of each kind of bond that the unstrained crystal has, which are the contacts within 1.2 times an atom's nearest distance and under 1 Å longer than the sum of the covalent radii, or else under 1.1 times that sum, counting only a cation's distances to anions. Together, the steps are:

| strain (%) | stress (GPa) | energy (meV/atom) | volume (Å³/atom) | space group | gap on the mesh (eV) | longest Rb–F (Å) | longest Xe–F (Å) |
| --- | --- | --- | --- | --- | --- | --- | --- |
| 0.00 | -0.001 | 0.00 | 20.612 | Pmmn | 1.805 | 3.025 | 2.027 |
| 3.00 | 0.908 | 1.80 | 20.846 | Pmmn | 1.853 | 3.061 | 2.027 |
| 6.09 | 1.702 | 6.88 | 21.087 | Pmmn | 1.889 | 3.105 | 2.027 |
| 9.27 | 2.377 | 14.91 | 21.295 | Pmmn | 1.930 | 3.159 | 2.027 |
| 12.55 | 3.001 | 25.58 | 21.540 | Pmmn | 1.958 | 3.213 | 2.027 |
| 15.93 | 3.468 | 38.53 | 21.733 | Pmmn | 2.002 | 3.290 | 2.027 |
| 19.41 | 3.319 | 52.67 | 21.786 | Pmmn | 2.100 | 3.479 | 2.023 |

In the relaxed steps the other five stresses stay within 0.021 GPa of the unstrained cell's. The first step's rise in stress over its strain is 30.3 GPa, where the elastic tensor, calculated separately, gives 33.5 for a very small one. The work of a step is the mean of stress times volume at its two ends, times its logarithmic strain, summed over the components. Up to step 5 that comes to 38.2 meV per atom, against a rise in energy of 38.5.

The highest stress is 3.47 GPa, at step 5, so the peak lies at a strain between 12.6 and 19.4%. If the curve bends downwards, no step rises by more than the one before it, so the peak is at most 2 × 3.468 − 3.001 = 3.93 GPa. The strength is then 3.47 to 3.93 GPa. At step 6 the bond that has stretched most in proportion, which need not be the longest, is Rb–F, from 3.02 Å at rest to 3.48.

### The shear on (0 0 −1) along [1 0 0]

In Cartesian axes the plane's normal is (0.00, 0.00, -1.00), and the side that it faces slides along (1.00, 0.00, 0.00). Each step adds a strain of 4% to the last cell. At step 4 the stress fell when the relaxation started from the guess, so that run is set aside, and from that step on the listings are of runs without one.

Step 1:

```
point 1
DAV:  17    -0.221104402049E+03   -0.74784E-07   -0.23150E-06  3696   0.909E-03
   1 F= -.22110440E+03 E0= -.22110440E+03  d E =-.798672E-20
  in kB      -1.76123    -1.69153    -1.87404     0.00000     0.00000     4.21795
  largest force 61.2 meV/Å
point 2
DAV:  10    -0.221105809408E+03   -0.82378E-06   -0.29481E-06  4120   0.102E-02
   1 F= -.22110581E+03 E0= -.22110581E+03  d E =-.194188E-14
  in kB      -1.84803    -1.89475    -2.06092     0.00000     0.00000     4.04098
  largest force 16.8 meV/Å
point 3
DAV:   7    -0.221106017231E+03   -0.98041E-06   -0.89718E-06  6184   0.163E-02
   1 F= -.22110602E+03 E0= -.22110602E+03  d E =-.172165E-28
  in kB      -1.94803    -1.89594    -2.05892     0.00000     0.00000     3.96597
  largest force 5.0 meV/Å
```

The last point's cell, positions and forces are:

```
  volume of cell :      413.00
      direct lattice vectors                 reciprocal lattice vectors
     3.904654671 -0.000000000  0.000000000     0.256104594 -0.000000000  0.010226125
     0.000000000  6.883159350  0.000000000     0.000000000  0.145282123  0.000000000
    -0.613579407  0.000000000 15.366573650    -0.000000000  0.000000000  0.065076316

 POSITION                                       TOTAL-FORCE (eV/Angst)
 -----------------------------------------------------------------------------------
      3.62909      4.86723      6.59797        -0.003093      0.000112     -0.000564
      1.75065      5.46402      4.41702         0.000377     -0.000293     -0.000722
      3.34534      5.15485     13.75948        -0.001040      0.000323      0.000359
     -0.41190      4.86071     10.94956        -0.000377      0.000293      0.000722
     -0.41190      2.02244     10.94956        -0.000377     -0.000293      0.000722
      3.34534      1.72831     13.75948        -0.001040     -0.000323      0.000359
      3.62909      2.01593      6.59797        -0.003093     -0.000112     -0.000564
      1.75065      1.41913      4.41702         0.000377      0.000293     -0.000722
      1.61431      5.45751      8.76861         0.003093     -0.000112      0.000564
      1.89806      5.16989      1.60710         0.001040     -0.000323     -0.000359
      1.89806      1.71327      1.60710         0.001040      0.000323     -0.000359
      1.61431      1.42565      8.76861         0.003093      0.000112      0.000564
      1.42189      3.44158     12.78048        -0.003027      0.000000      0.002605
      1.37521      0.00000     14.71760        -0.001303      0.000000     -0.001557
      3.86819      3.44158      0.64898         0.001303      0.000000      0.001557
     -0.08314      0.00000      2.58609         0.003027      0.000000     -0.002605
      3.62699      0.00000      6.61470         0.005018      0.000000     -0.000029
      1.75863      3.44158      4.29374        -0.000561      0.000000      0.002020
     -0.41988      0.00000     11.07284         0.000561      0.000000     -0.002020
      1.61642      3.44158      8.75187        -0.005018      0.000000      0.000029
 -----------------------------------------------------------------------------------
    total drift:                                0.000000      0.000000      0.000000
```

The levels, in eV, are:

```
on the mesh  k = 0.0000 0.0000 0.0000  highest filled -0.5633  lowest empty 1.3391
on the mesh  k = 0.0000 0.2500 0.5000  highest filled -0.6631  lowest empty 1.2369
```

The gap is 1.2369 − (-0.5633) = 1.8002 eV.

Step 2:

```
point 1
DAV:  18    -0.221045018396E+03    0.46346E-06   -0.62959E-06  5280   0.141E-02
   1 F= -.22104502E+03 E0= -.22104502E+03  d E =-.241580E-28
  in kB      -1.67102    -2.01316    -1.35915     0.00000     0.00000     7.59168
  largest force 32.3 meV/Å
point 2
DAV:  13    -0.221045864112E+03    0.22701E-06   -0.18736E-06  3632   0.940E-03
   1 F= -.22104586E+03 E0= -.22104586E+03  d E =-.238071E-19
  in kB      -1.83696    -1.96430    -1.74147     0.00000     0.00000     7.59945
  largest force 14.9 meV/Å
point 3
DAV:   6    -0.221045907523E+03   -0.48040E-06   -0.21041E-06  3888   0.121E-02
   1 F= -.22104591E+03 E0= -.22104591E+03  d E =-.572490E-18
  in kB      -1.30933    -1.55347    -1.08217     0.00000     0.00000     7.56139
  largest force 16.4 meV/Å
point 4
DAV:   7    -0.221045894547E+03    0.10143E-07   -0.10740E-06  3040   0.136E-02
   1 F= -.22104589E+03 E0= -.22104589E+03  d E =-.374636E-17
  in kB      -1.94492    -1.99925    -1.93576     0.00000     0.00000     7.57722
  largest force 1.7 meV/Å
```

The last point's cell, positions and forces are:

```
  volume of cell :      415.24
      direct lattice vectors                 reciprocal lattice vectors
     3.904721678  0.000000000  0.000000000     0.256100199 -0.000000000  0.020407416
     0.000000000  6.899147868  0.000000000    -0.000000000  0.144945437  0.000000000
    -1.228263385 -0.000000000 15.413930876     0.000000000  0.000000000  0.064876378

 POSITION                                       TOTAL-FORCE (eV/Angst)
 -----------------------------------------------------------------------------------
      3.34901      4.88307      6.61857         0.000464     -0.000162      0.001037
      1.54462      5.47094      4.42914         0.001055     -0.000007     -0.001241
      2.78006      5.16774     13.80551         0.000099      0.000120     -0.000889
     -0.82052      4.87778     10.98479        -0.001055      0.000007      0.001241
     -0.82052      2.02137     10.98479        -0.001055     -0.000007      0.001241
      2.78006      1.73141     13.80551         0.000099     -0.000120     -0.000889
      3.34901      2.01608      6.61857         0.000464      0.000162      0.001037
      1.54462      1.42820      4.42914         0.001055      0.000007     -0.001241
      1.27981      5.46565      8.79536        -0.000464      0.000162     -0.001037
      1.84876      5.18098      1.60842        -0.000099     -0.000120      0.000889
      1.84876      1.71817      1.60842        -0.000099      0.000120      0.000889
      1.27981      1.43350      8.79536        -0.000464     -0.000162     -0.001037
      0.88013      3.44957     12.84399         0.000181      0.000000      0.000483
      0.79231      0.00000     14.76134         0.000619      0.000000     -0.000658
      3.83651      3.44957      0.65259        -0.000619      0.000000      0.000658
     -0.15603      0.00000      2.56994        -0.000181      0.000000     -0.000483
      3.34743      0.00000      6.63382         0.001607      0.000000     -0.000472
      1.56034      3.44957      4.31157         0.000833      0.000000     -0.000825
     -0.83625      0.00000     11.10236        -0.000833      0.000000      0.000825
      1.28138      3.44957      8.78011        -0.001607      0.000000      0.000472
 -----------------------------------------------------------------------------------
    total drift:                               -0.000000      0.000000      0.000000
```

The levels, in eV, are:

```
on the mesh  k = 0.0000 0.0000 0.0000  highest filled -0.5840  lowest empty 1.2949
on the mesh  k = 0.0000 0.2500 0.5000  highest filled -0.6854  lowest empty 1.1980
```

The gap is 1.1980 − (-0.5840) = 1.7820 eV.

Step 3:

```
point 1
DAV:  14    -0.220949245766E+03   -0.12201E-06   -0.13041E-06  3320   0.890E-03
   1 F= -.22094925E+03 E0= -.22094925E+03  d E =-.715536E-11
  in kB      -1.21952    -2.49464    -0.60067     0.00000     0.00000    10.45610
  largest force 45.3 meV/Å
point 2
DAV:  30    -0.220951770654E+03    0.25130E-05   -0.20170E-05  4240   0.291E-02
   1 F= -.22095177E+03 E0= -.22095177E+03  d E =-.467536E-12
  in kB      -1.57248    -2.23195    -1.10492     0.00000     0.00000    10.45228
  largest force 13.1 meV/Å
point 3
DAV:  13    -0.220952057868E+03    0.98670E-06   -0.25329E-06  3912   0.168E-02
   1 F= -.22095206E+03 E0= -.22095206E+03  d E =-.289432E-22
  in kB      -2.55118    -2.49426    -2.56250     0.00000     0.00000    10.24677
  largest force 10.1 meV/Å
point 4
DAV:   8    -0.220952100108E+03   -0.27114E-06   -0.25240E-06  3784   0.103E-02
   1 F= -.22095210E+03 E0= -.22095210E+03  d E =-.190102E-23
  in kB      -2.42645    -2.30540    -2.61900     0.00000     0.00000    10.35659
  largest force 23.2 meV/Å
point 5
DAV:  17    -0.220949199557E+03   -0.62347E-06   -0.37797E-07  2808   0.618E-03
   1 F= -.22094920E+03 E0= -.22094920E+03  d E =-.301657E-11
  in kB       0.46859    -0.19092     0.07712     0.00000     0.00000    10.70905
  largest force 21.5 meV/Å
point 6
DAV:  12    -0.220952046128E+03   -0.62583E-06   -0.55581E-06  5176   0.184E-02
   1 F= -.22095205E+03 E0= -.22095205E+03  d E =-.397991E-25
  in kB      -1.41858    -1.60223    -1.52133     0.00000     0.00000    10.40303
  largest force 6.2 meV/Å
point 7
DAV:   8    -0.220952130004E+03   -0.79250E-06   -0.31330E-06  3976   0.889E-03
   1 F= -.22095213E+03 E0= -.22095213E+03  d E =-.200279E-24
  in kB      -1.38690    -1.53843    -1.42632     0.00000     0.00000    10.36448
  largest force 7.4 meV/Å
point 8
DAV:  10    -0.220951623020E+03   -0.69420E-07   -0.74400E-06  4192   0.125E-02
   1 F= -.22095162E+03 E0= -.22095162E+03  d E =-.274138E-20
  in kB      -2.55932    -2.50877    -2.39720     0.00000     0.00000    10.04630
  largest force 19.3 meV/Å
point 9
DAV:  16    -0.220952162729E+03    0.40438E-06   -0.33545E-07  2720   0.580E-03
   1 F= -.22095216E+03 E0= -.22095216E+03  d E =-.450690E-23
  in kB      -1.96197    -1.97589    -2.00976     0.00000     0.00000    10.27339
  largest force 5.3 meV/Å
```

The last point's cell, positions and forces are:

```
  volume of cell :      419.57
      direct lattice vectors                 reciprocal lattice vectors
     3.906691206  0.000000000 -0.000000000     0.255971088  0.000000000  0.030462126
    -0.000000000  6.924506851 -0.000000000     0.000000000  0.144414616  0.000000000
    -1.845751148 -0.000000000 15.509716103     0.000000000  0.000000000  0.064475713

 POSITION                                       TOTAL-FORCE (eV/Angst)
 -----------------------------------------------------------------------------------
      3.06858      4.90823      6.66109        -0.000375      0.000035      0.000721
      1.32939      5.48164      4.45613        -0.000218      0.000004      0.000703
      2.19398      5.18844     13.89874         0.000359     -0.000133     -0.000447
     -1.22180      4.90512     11.05358         0.000218     -0.000004     -0.000703
     -1.22180      2.01939     11.05358         0.000218      0.000004     -0.000703
      2.19398      1.73607     13.89874         0.000359      0.000133     -0.000447
      3.06858      2.01628      6.66109        -0.000375     -0.000035      0.000721
      1.32939      1.44286      4.45613        -0.000218     -0.000004      0.000703
      0.94570      5.47853      8.84862         0.000375     -0.000035     -0.000721
      1.82031      5.19832      1.61097        -0.000359      0.000133      0.000447
      1.82031      1.72618      1.61097        -0.000359     -0.000133      0.000447
      0.94570      1.44598      8.84862         0.000375      0.000035     -0.000721
      0.30561      3.46225     12.97441        -0.000191     -0.000000      0.005325
      0.19392      0.00000     14.84782         0.002119      0.000000      0.000834
      3.82036      3.46225      0.66190        -0.002119     -0.000000     -0.000834
     -0.19802      0.00000      2.53531         0.000191      0.000000     -0.005325
      3.06722      0.00000      6.67376         0.000131     -0.000000     -0.002403
      1.35363      3.46225      4.34983        -0.000989     -0.000000     -0.001307
     -1.24603      0.00000     11.15989         0.000989      0.000000      0.001307
      0.94707      3.46225      8.83595        -0.000131      0.000000      0.002403
 -----------------------------------------------------------------------------------
    total drift:                                0.000000      0.000000     -0.000000
```

The levels, in eV, are:

```
on the mesh  k = 0.0000 0.0000 0.0000  highest filled -0.6252  lowest empty 1.2147
on the mesh  k = 0.0000 0.2500 0.5000  highest filled -0.7301  lowest empty 1.1257
```

The gap is 1.1257 − (-0.6252) = 1.7509 eV.

Step 4:

```
point 1
DAV:  14    -0.220821638404E+03    0.28997E-07   -0.37569E-06  4464   0.134E-02
   1 F= -.22082164E+03 E0= -.22082164E+03  d E =-.109583E-15
  in kB      -1.24256    -0.34313     0.89452     0.00000     0.00000    14.64220
  largest force 62.4 meV/Å
point 2
DAV:  14    -0.220836631334E+03    0.13282E-06   -0.44023E-06  4864   0.140E-02
   1 F= -.22083663E+03 E0= -.22083663E+03  d E =-.189392E-21
  in kB      -1.18445    -1.30098    -1.28090     0.00000     0.00000    12.01235
  largest force 25.8 meV/Å
point 3
DAV:  32    -0.220839601467E+03    0.15015E-05   -0.17309E-05  4064   0.225E-02
   1 F= -.22083960E+03 E0= -.22083960E+03  d E =-.158676E-17
  in kB      -1.01130    -1.24227    -1.63584     0.00000     0.00000    10.60567
  largest force 10.3 meV/Å
point 4
DAV:  18    -0.220839318735E+03    0.76243E-06   -0.35803E-07  2688   0.497E-03
   1 F= -.22083932E+03 E0= -.22083932E+03  d E =-.397608E-13
  in kB      -2.71392    -2.77815    -3.19071     0.00000     0.00000     9.69609
  largest force 14.6 meV/Å
point 5
DAV:   5    -0.220840091426E+03   -0.48893E-07   -0.31526E-07  2736   0.315E-03
   1 F= -.22084009E+03 E0= -.22084009E+03  d E =-.101076E-15
  in kB      -2.29245    -2.36876    -2.68562     0.00000     0.00000    10.08879
  largest force 8.1 meV/Å
point 6
DAV:  15    -0.220840703889E+03   -0.79075E-07   -0.16173E-06  3272   0.933E-03
   1 F= -.22084070E+03 E0= -.22084070E+03  d E =-.100867E-16
  in kB      -1.79559    -1.81967    -2.12683     0.00000     0.00000    10.20926
  largest force 4.7 meV/Å
point 7
DAV:  11    -0.220841034733E+03    0.30426E-06   -0.34043E-07  2944   0.784E-03
   1 F= -.22084103E+03 E0= -.22084103E+03  d E =-.557436E-15
  in kB      -1.31546    -1.37956    -1.50944     0.00000     0.00000    10.07257
  largest force 2.8 meV/Å
point 8
DAV:  11    -0.220841227286E+03    0.21370E-06   -0.75976E-07  3304   0.782E-03
   1 F= -.22084123E+03 E0= -.22084123E+03  d E =-.208620E-13
  in kB      -1.74035    -1.77418    -1.86152     0.00000     0.00000     9.84090
  largest force 3.5 meV/Å
point 9
DAV:  11    -0.220841079391E+03   -0.45109E-06   -0.18149E-06  3480   0.136E-02
   1 F= -.22084108E+03 E0= -.22084108E+03  d E =-.882489E-12
  in kB      -2.03350    -2.00163    -1.97890     0.00000     0.00000     9.26929
  largest force 4.7 meV/Å
```

The last point's cell, positions and forces are:

```
  volume of cell :      426.10
      direct lattice vectors                 reciprocal lattice vectors
     3.933603496  0.000000000  0.000000000     0.254219827  0.000000000  0.040698960
    -0.000000000  6.983923864  0.000000000    -0.000000000  0.143185982  0.000000000
    -2.483128368 -0.000000000 15.510481380    -0.000000000 -0.000000000  0.064472532

 POSITION                                       TOTAL-FORCE (eV/Angst)
 -----------------------------------------------------------------------------------
      2.76891      4.96661      6.67210        -0.000646      0.000398      0.000139
      0.96940      5.50727      4.51803         0.003378      0.003235      0.000404
      1.55701      5.23158     13.91676         0.001489     -0.000550     -0.001130
     -1.48573      4.96862     10.99245        -0.003378     -0.003235     -0.000404
     -1.48573      2.01530     10.99245        -0.003378      0.003235     -0.000404
      1.55701      1.75235     13.91676         0.001489      0.000550     -0.001130
      2.76891      2.01731      6.67210        -0.000646     -0.000398      0.000139
      0.96940      1.47666      4.51803         0.003378     -0.003235      0.000404
      0.64837      5.50927      8.83838         0.000646     -0.000398     -0.000139
      1.86027      5.24431      1.59372        -0.001489      0.000550      0.001130
      1.86027      1.73962      1.59372        -0.001489     -0.000550      0.001130
      0.64837      1.47465      8.83838         0.000646      0.000398     -0.000139
     -0.37030      3.49196     13.10899        -0.003056     -0.000000      0.000682
     -0.44615      0.00000     14.80969        -0.002202     -0.000000     -0.000420
     -0.07018      3.49196      0.70079         0.002202     -0.000000      0.000420
     -0.14603      0.00000      2.40149         0.003056     -0.000000     -0.000682
      2.76863      0.00000      6.67705        -0.000346     -0.000000     -0.001412
      1.00450      3.49196      4.44388        -0.002305     -0.000000     -0.002503
     -1.52082      0.00000     11.06661         0.002305     -0.000000      0.002503
      0.64864      3.49196      8.83344         0.000346     -0.000000      0.001412
 -----------------------------------------------------------------------------------
    total drift:                                0.000000     -0.000000     -0.000000
```

The levels, in eV, are:

```
on the mesh  k = 0.0000 0.0000 0.0000  highest filled -0.6674  lowest empty 1.0534
on the mesh  k = 0.0000 0.2500 0.5000  highest filled -0.7816  lowest empty 0.9879
```

The gap is 0.9879 − (-0.6674) = 1.6553 eV.

The table follows the longest of each kind of bond that the unstrained crystal has, which are the contacts within 1.2 times an atom's nearest distance and under 1 Å longer than the sum of the covalent radii, or else under 1.1 times that sum, counting only a cation's distances to anions. Together, the steps are:

| strain (%) | stress (GPa) | energy (meV/atom) | volume (Å³/atom) | space group | gap on the mesh (eV) | longest Rb–F (Å) | longest Xe–F (Å) |
| --- | --- | --- | --- | --- | --- | --- | --- |
| 0.00 | 0.000 | 0.00 | 20.612 | Pmmn | 1.805 | 3.025 | 2.027 |
| 4.00 | 0.397 | 1.02 | 20.650 | P21/m | 1.800 | 3.107 | 2.026 |
| 8.01 | 0.758 | 4.03 | 20.762 | P21/m | 1.782 | 3.218 | 2.025 |
| 12.03 | 1.027 | 8.72 | 20.978 | P21/m | 1.751 | 3.381 | 2.022 |
| 16.18 | 0.927 | 14.27 | 21.305 | P21/m | 1.655 | 3.821 | 2.017 |

In the relaxed steps the other five stresses stay within 0.021 GPa of the unstrained cell's. The first step's rise in stress over its strain is 9.9 GPa, where the elastic tensor, calculated separately, gives 10.1 for a very small one. The work of a step is the mean of stress times volume at its two ends, times its logarithmic strain, summed over the components. Up to step 3 that comes to 8.7 meV per atom, against a rise in energy of 8.7.

The highest stress is 1.03 GPa, at step 3, so the peak lies at a strain between 8.0 and 16.2%. If the curve bends downwards, no step rises by more than the one before it, so the peak is at most 2 × 1.027 − 0.758 = 1.30 GPa. The strength is then 1.03 to 1.30 GPa. At step 4 the bond that has stretched most in proportion, which need not be the longest, is Rb–F, from 3.02 Å at rest to 3.82.

### All the loads

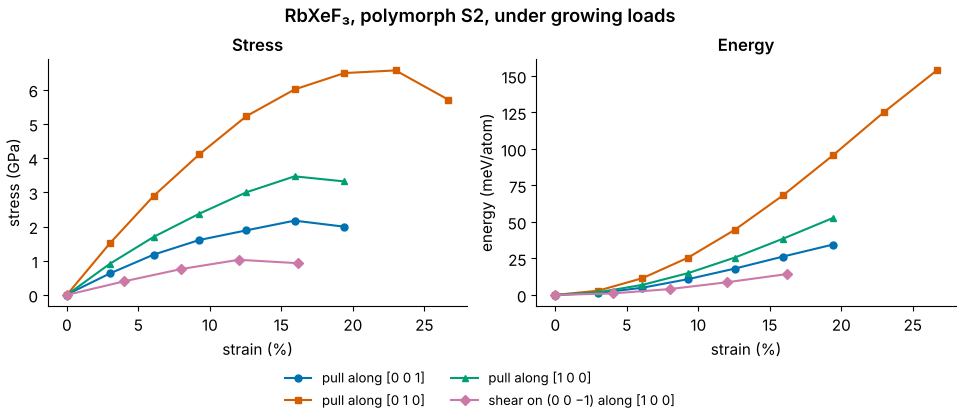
The stress (left) and the energy (right) of polymorph S2 along each load, with the other strains and the atoms relaxed at every step. A curve's peak, which lies near its highest point, is its ideal strength.

These strengths are for a perfect crystal at 0 K, with its symmetry kept, and along these loads alone. The weakest direction may be another, and vibrations and flaws would lower them all. Their ranges come from the steps' size alone, and leave out the k-mesh and the functional's error.

## The vibrations under pressure: polymorph S2 of RbXeF3

The modes are from r²SCAN+rVV10, in our DFT code.

Pressure shortens bonds and usually raises their frequencies, and a mode that falls instead may point to a coming distortion. The elastic constants and the atoms' shifts under strain, from strained cells, gave the cell and the atoms for a small pressure of each sign. Each of those cells then had its force constants calculated as the relaxed one had, by displacements of 0.015 Å in r²SCAN+rVV10, in our DFT code.

### The squeezed cell

Its vectors, as rows in Å, are:

```
 3.8879   0.0000   0.0000
 0.0000   6.8601   0.0000
 0.0000   0.0000  15.2102
```

It returned this stress in GPa, positive in tension:

```
-0.2808   0.0000   0.0000
 0.0000  -0.2748   0.0000
 0.0000   0.0000  -0.2812
```

So its pressure is +0.2800 GPa from the relaxed cell's -0.0011, at a volume -1.20% from it. The largest force left on an atom is 1.8 meV/Å. Its displaced cells returned these forces in eV/Å, with the shifts in Å:

```
at rest
F1 0.00000 0.00034 -0.00067
F2 0.00000 0.00000 -0.00079
F3 0.00000 0.00068 -0.00048
F4 0.00000 0.00000 0.00079
F5 0.00000 0.00000 0.00079
F6 0.00000 -0.00068 -0.00048
F7 0.00000 -0.00034 -0.00067
F8 0.00000 0.00000 -0.00079
F9 0.00000 -0.00034 0.00067
F10 0.00000 -0.00068 0.00048
F11 0.00000 0.00068 0.00048
F12 0.00000 0.00034 0.00067
Rb1 0.00000 0.00000 -0.00017
Rb2 0.00000 0.00000 -0.00014
Rb3 0.00000 0.00000 0.00014
Rb4 0.00000 0.00000 0.00017
Xe1 0.00000 0.00000 0.00183
Xe2 0.00000 0.00000 0.00012
Xe3 0.00000 0.00000 -0.00012
Xe4 0.00000 0.00000 -0.00183

F1 moved by 0.00740 0.01305 0.00000
F1 -0.01258 -0.20641 -0.00065
F2 0.00175 0.00281 0.00015
F3 0.00000 0.00058 -0.00058
F4 0.00006 -0.00080 0.00050
F5 0.00003 0.00008 0.00087
F6 0.00000 -0.00057 -0.00054
F7 -0.00783 0.02941 -0.00033
F8 0.00060 0.00717 -0.00270
F9 0.00161 0.00234 0.00024
F10 -0.00003 -0.00117 0.00077
F11 -0.00001 0.00102 0.00010
F12 0.00077 0.00769 0.00218
Rb1 0.00000 -0.00007 0.00007
Rb2 0.00000 0.00006 0.00000
Rb3 -0.00001 -0.00014 0.00004
Rb4 0.00001 0.00074 0.00099
Xe1 0.01456 0.17708 0.00219
Xe2 0.00047 -0.01064 0.00039
Xe3 0.00001 0.00114 -0.00057
Xe4 0.00058 -0.01021 -0.00312

F1 moved by -0.00740 -0.01305 0.00000
F1 0.01366 0.19493 -0.00085
F2 -0.00174 -0.00268 -0.00167
F3 0.00000 0.00077 -0.00036
F4 -0.00007 0.00078 0.00108
F5 -0.00003 -0.00008 0.00072
F6 0.00000 -0.00078 -0.00040
F7 0.00754 -0.02938 -0.00102
F8 -0.00060 -0.00711 0.00108
F9 -0.00159 -0.00291 0.00105
F10 0.00003 -0.00018 0.00019
F11 0.00001 0.00033 0.00084
F12 -0.00077 -0.00694 -0.00079
Rb1 0.00000 0.00007 -0.00039
Rb2 0.00000 -0.00006 -0.00027
Rb3 0.00001 0.00013 0.00023
Rb4 -0.00001 -0.00072 -0.00067
Xe1 -0.01528 -0.16535 0.00159
Xe2 -0.00051 0.01032 -0.00022
Xe3 -0.00001 -0.00110 0.00032
Xe4 -0.00063 0.00984 -0.00044

F1 moved by 0.00000 0.00000 0.01500
F1 0.00000 0.00112 -0.03353
F2 0.00000 0.00079 0.00291
F3 0.00000 0.00057 0.00168
F4 0.00000 0.00079 0.00208
F5 0.00000 -0.00044 0.00187
F6 0.00000 -0.00058 0.00164
F7 0.00000 -0.00073 -0.01845
F8 0.00000 0.00127 0.00023
F9 0.00000 -0.00084 0.00406
F10 0.00000 -0.00084 0.00278
F11 0.00000 0.00076 0.00244
F12 0.00000 -0.00140 0.00188
Rb1 0.00000 0.00003 -0.00194
Rb2 0.00000 0.00002 -0.00219
Rb3 0.00000 -0.00007 -0.00199
Rb4 0.00000 0.00035 -0.00158
Xe1 0.00000 0.00115 0.03868
Xe2 0.00000 -0.00380 0.00089
Xe3 0.00000 -0.00059 -0.00289
Xe4 0.00000 0.00242 0.00143

F1 moved by 0.00000 0.00000 -0.01500
F1 0.00000 0.00089 0.03217
F2 0.00000 -0.00084 -0.00467
F3 0.00000 0.00078 -0.00263
F4 0.00000 -0.00078 -0.00049
F5 0.00000 0.00045 -0.00029
F6 0.00000 -0.00078 -0.00259
F7 0.00000 0.00007 0.01710
F8 0.00000 -0.00136 -0.00179
F9 0.00000 0.00010 -0.00254
F10 0.00000 -0.00052 -0.00184
F11 0.00000 0.00060 -0.00149
F12 0.00000 0.00201 -0.00054
Rb1 0.00000 -0.00003 0.00162
Rb2 0.00000 -0.00002 0.00193
Rb3 0.00000 0.00007 0.00225
Rb4 0.00000 -0.00036 0.00191
Xe1 0.00000 -0.00244 -0.03503
Xe2 0.00000 0.00394 -0.00074
Xe3 0.00000 0.00055 0.00264
Xe4 0.00000 -0.00232 -0.00496

F2 moved by 0.00740 0.01305 0.00000
F1 0.00173 0.00302 0.00001
F2 -0.01187 -0.17846 -0.00457
F3 0.00000 0.00056 0.00038
F4 0.00000 0.00022 0.00130
F5 0.00000 -0.00014 0.00127
F6 0.00000 -0.00056 0.00055
F7 0.00061 0.00677 -0.00179
F8 -0.00734 0.02625 0.00180
F9 0.00007 -0.00113 0.00137
F10 -0.00064 -0.00370 -0.00227
F11 -0.00004 0.00446 0.00387
F12 0.00003 0.00044 0.00107
Rb1 0.00000 0.00006 -0.00096
Rb2 -0.00001 -0.00043 -0.00042
Rb3 -0.00004 0.00115 -0.00076
Rb4 0.00183 -0.00434 0.00041
Xe1 0.00050 -0.00978 0.00219
Xe2 0.01516 0.15468 0.00007
Xe3 0.00000 -0.00012 -0.00145
Xe4 0.00001 0.00118 -0.00209

F2 moved by -0.00740 -0.01305 0.00000
F1 -0.00176 -0.00245 -0.00140
F2 0.01077 0.19006 0.00371
F3 0.00000 0.00079 -0.00129
F4 0.00000 -0.00021 0.00030
F5 0.00000 0.00014 0.00033
F6 0.00000 -0.00080 -0.00147
F7 -0.00059 -0.00752 0.00050
F8 0.00763 -0.02713 -0.00330
F9 -0.00006 0.00044 -0.00001
F10 0.00063 0.00232 0.00339
F11 0.00006 -0.00311 -0.00303
F12 -0.00003 0.00027 0.00030
Rb1 0.00000 -0.00006 0.00061
Rb2 0.00001 0.00045 0.00013
Rb3 0.00004 -0.00119 0.00104
Rb4 -0.00169 0.00457 -0.00014
Xe1 -0.00046 0.01013 0.00154
Xe2 -0.01452 -0.16572 -0.00075
Xe3 0.00000 0.00012 0.00115
Xe4 0.00000 -0.00122 -0.00159

F2 moved by 0.00000 0.00000 0.01500
F1 0.00000 0.00142 0.00320
F2 0.00000 -0.00536 -0.04385
F3 0.00000 0.00063 0.00176
F4 0.00000 0.00058 0.00196
F5 0.00000 -0.00054 0.00194
F6 0.00000 -0.00064 0.00169
F7 0.00000 0.00187 0.00033
F8 0.00000 -0.00298 -0.01660
F9 0.00000 -0.00069 0.00196
F10 0.00000 0.00213 0.01183
F11 0.00000 0.00157 0.00243
F12 0.00000 0.00025 0.00175
Rb1 0.00000 -0.00002 -0.00200
Rb2 0.00000 0.00017 -0.00230
Rb3 0.00000 -0.00025 -0.00116
Rb4 0.00000 -0.00217 0.00662
Xe1 0.00000 -0.00366 0.00425
Xe2 0.00000 0.00694 0.03327
Xe3 0.00000 -0.00005 -0.00299
Xe4 0.00000 0.00079 -0.00410

F2 moved by 0.00000 0.00000 -0.01500
F1 0.00000 -0.00068 -0.00437
F2 0.00000 0.00413 0.04255
F3 0.00000 0.00073 -0.00271
F4 0.00000 -0.00058 -0.00037
F5 0.00000 0.00055 -0.00035
F6 0.00000 -0.00072 -0.00262
F7 0.00000 -0.00248 -0.00169
F8 0.00000 0.00288 0.01507
F9 0.00000 -0.00002 -0.00060
F10 0.00000 -0.00352 -0.01143
F11 0.00000 -0.00020 -0.00144
F12 0.00000 0.00044 -0.00040
Rb1 0.00000 0.00003 0.00167
Rb2 0.00000 -0.00018 0.00201
Rb3 0.00000 0.00027 0.00142
Rb4 0.00000 0.00230 -0.00645
Xe1 0.00000 0.00355 -0.00049
Xe2 0.00000 -0.00577 -0.03294
Xe3 0.00000 0.00005 0.00272
Xe4 0.00000 -0.00076 0.00042

F3 moved by 0.00740 0.01305 0.00000
F1 0.00000 0.00025 -0.00076
F2 0.00000 -0.00011 -0.00084
F3 -0.01393 -0.03659 -0.01044
F4 -0.00063 -0.00303 0.00330
F5 -0.00006 0.00377 0.00001
F6 0.00053 0.01267 -0.00259
F7 0.00000 -0.00024 -0.00076
F8 0.00000 0.00012 -0.00083
F9 -0.00003 -0.00083 0.00054
F10 0.00032 -0.00387 0.00092
F11 -0.00030 0.00430 0.00163
F12 -0.00001 0.00069 0.00061
Rb1 0.00546 0.00875 0.00466
Rb2 0.00745 0.01020 0.00505
Rb3 0.00040 0.00315 -0.00240
Rb4 0.00001 -0.00010 -0.00114
Xe1 0.00000 -0.00001 0.00209
Xe2 0.00000 -0.00001 0.00053
Xe3 0.00081 0.00080 0.00281
Xe4 -0.00001 0.00009 -0.00239

F3 moved by -0.00740 -0.01305 0.00000
F1 0.00000 0.00044 -0.00058
F2 0.00000 0.00011 -0.00075
F3 0.01385 0.03794 0.00929
F4 0.00063 0.00300 -0.00161
F5 0.00004 -0.00380 0.00156
F6 -0.00053 -0.01404 0.00163
F7 0.00000 -0.00045 -0.00059
F8 0.00000 -0.00012 -0.00076
F9 0.00003 0.00015 0.00081
F10 -0.00032 0.00251 0.00001
F11 0.00030 -0.00293 -0.00066
F12 0.00001 0.00000 0.00074
Rb1 -0.00608 -0.00934 -0.00540
Rb2 -0.00676 -0.00958 -0.00492
Rb3 -0.00038 -0.00332 0.00290
Rb4 -0.00001 0.00011 0.00147
Xe1 0.00000 0.00001 0.00157
Xe2 0.00000 0.00001 -0.00029
Xe3 -0.00081 -0.00061 -0.00315
Xe4 0.00001 -0.00010 -0.00128

F3 moved by 0.00000 0.00000 0.01500
F1 0.00000 0.00022 0.00148
F2 0.00000 0.00096 0.00144
F3 0.00000 -0.01042 -0.03722
F4 0.00000 -0.00327 0.01216
F5 0.00000 -0.00392 0.00272
F6 0.00000 0.00175 -0.01218
F7 0.00000 -0.00026 0.00144
F8 0.00000 -0.00117 0.00136
F9 0.00000 -0.00002 0.00298
F10 0.00000 -0.00015 0.00531
F11 0.00000 -0.00065 0.00235
F12 0.00000 0.00076 0.00264
Rb1 0.00000 0.00499 0.01257
Rb2 0.00000 0.00379 0.01195
Rb3 0.00000 -0.00235 0.01008
Rb4 0.00000 -0.00088 -0.00338
Xe1 0.00000 0.00008 -0.00238
Xe2 0.00000 0.00042 -0.00535
Xe3 0.00000 0.01122 -0.00201
Xe4 0.00000 -0.00111 -0.00597

F3 moved by 0.00000 0.00000 -0.01500
F1 0.00000 0.00047 -0.00283
F2 0.00000 -0.00096 -0.00303
F3 0.00000 0.01224 0.03639
F4 0.00000 0.00324 -0.01110
F5 0.00000 0.00402 -0.00115
F6 0.00000 -0.00310 0.01123
F7 0.00000 -0.00042 -0.00280
F8 0.00000 0.00116 -0.00295
F9 0.00000 -0.00068 -0.00164
F10 0.00000 -0.00120 -0.00436
F11 0.00000 0.00197 -0.00144
F12 0.00000 -0.00008 -0.00129
Rb1 0.00000 -0.00517 -0.01291
Rb2 0.00000 -0.00364 -0.01222
Rb3 0.00000 0.00194 -0.00925
Rb4 0.00000 0.00087 0.00373
Xe1 0.00000 -0.00009 0.00604
Xe2 0.00000 -0.00041 0.00559
Xe3 0.00000 -0.01130 0.00166
Xe4 0.00000 0.00114 0.00231

Rb1 moved by 0.00340 0.00601 0.01332
F1 0.00000 0.00055 -0.00224
F2 0.00000 -0.00077 -0.00243
F3 0.00282 0.01025 0.01295
F4 0.00078 -0.00174 0.00568
F5 0.00074 -0.00242 0.00734
F6 0.00267 -0.00166 0.00878
F7 0.00000 -0.00061 -0.00227
F8 0.00000 0.00082 -0.00241
F9 0.00001 0.00082 -0.00073
F10 0.00000 -0.00207 -0.00304
F11 0.00000 0.00196 -0.00232
F12 0.00001 -0.00018 -0.00101
Rb1 -0.00757 -0.01694 -0.03459
Rb2 -0.00026 0.00480 -0.00109
Rb3 0.00055 -0.00173 0.00800
Rb4 0.00000 0.00014 0.00217
Xe1 0.00000 0.00009 0.00463
Xe2 0.00000 -0.00010 0.00421
Xe3 0.00034 0.00997 -0.00631
Xe4 -0.00009 -0.00118 0.00472

Rb1 moved by -0.00340 -0.00601 -0.01332
F1 0.00000 0.00014 0.00090
F2 0.00000 0.00077 0.00084
F3 -0.00249 -0.00835 -0.01374
F4 -0.00084 0.00179 -0.00413
F5 -0.00088 0.00225 -0.00606
F6 -0.00263 0.00028 -0.00977
F7 0.00000 -0.00009 0.00092
F8 0.00000 -0.00082 0.00083
F9 -0.00001 -0.00153 0.00208
F10 0.00000 0.00070 0.00397
F11 0.00000 -0.00060 0.00328
F12 -0.00001 0.00087 0.00237
Rb1 0.00738 0.01660 0.03454
Rb2 0.00025 -0.00469 0.00080
Rb3 -0.00051 0.00167 -0.00765
Rb4 0.00000 -0.00014 -0.00185
Xe1 0.00000 -0.00009 -0.00097
Xe2 0.00000 0.00010 -0.00396
Xe3 -0.00035 -0.01010 0.00613
Xe4 0.00010 0.00121 -0.00850

Rb2 moved by 0.00340 0.00601 0.01332
F1 0.00000 0.00052 -0.00250
F2 0.00000 -0.00048 -0.00263
F3 0.00311 0.01005 0.01167
F4 -0.00002 -0.00039 -0.00046
F5 -0.00002 0.00145 -0.00026
F6 0.00326 -0.00121 0.00879
F7 0.00000 -0.00046 -0.00251
F8 0.00000 0.00007 -0.00278
F9 0.00000 -0.00050 -0.00123
F10 0.00017 -0.00197 0.00828
F11 0.00016 0.00518 0.01033
F12 0.00000 0.00038 -0.00118
Rb1 -0.00025 0.00470 -0.00110
Rb2 -0.00760 -0.01995 -0.04401
Rb3 0.00043 0.00567 -0.00581
Rb4 0.00055 -0.00173 0.00805
Xe1 0.00000 -0.00008 0.00556
Xe2 0.00000 0.00082 0.00399
Xe3 0.00022 -0.00224 0.00630
Xe4 0.00000 0.00017 0.00151

Rb2 moved by -0.00340 -0.00601 -0.01332
F1 0.00000 0.00017 0.00114
F2 0.00000 0.00050 0.00105
F3 -0.00343 -0.00923 -0.01276
F4 0.00002 0.00037 0.00204
F5 0.00002 -0.00145 0.00183
F6 -0.00327 -0.00014 -0.00969
F7 0.00000 -0.00023 0.00116
F8 0.00000 -0.00008 0.00119
F9 0.00000 -0.00019 0.00258
F10 -0.00019 0.00046 -0.00716
F11 -0.00019 -0.00321 -0.00855
F12 0.00000 0.00031 0.00252
Rb1 0.00026 -0.00479 0.00079
Rb2 0.00795 0.02006 0.04284
Rb3 -0.00042 -0.00559 0.00602
Rb4 -0.00052 0.00167 -0.00759
Xe1 0.00000 0.00008 -0.00189
Xe2 0.00000 -0.00082 -0.00375
Xe3 -0.00024 0.00228 -0.00659
Xe4 0.00000 -0.00018 -0.00516

Xe1 moved by 0.00340 0.00601 0.01332
F1 0.00698 0.07825 0.03317
F2 0.00020 -0.00435 -0.00024
F3 0.00000 0.00094 -0.00418
F4 0.00000 0.00030 -0.00091
F5 0.00000 0.00082 -0.00153
F6 0.00000 -0.00095 -0.00425
F7 0.00677 0.07910 0.03086
F8 0.00021 -0.00492 0.00273
F9 0.00029 -0.00634 0.00447
F10 0.00000 -0.00119 -0.00365
F11 0.00000 0.00129 -0.00275
F12 0.00031 -0.00279 0.00271
Rb1 0.00000 0.00011 0.00264
Rb2 0.00000 -0.00008 0.00359
Rb3 0.00000 0.00017 0.00347
Rb4 -0.00009 -0.00122 0.00670
Xe1 -0.01573 -0.17555 -0.08024
Xe2 0.00048 0.01827 0.00243
Xe3 -0.00003 -0.00194 0.00680
Xe4 0.00062 0.02006 -0.00185

Xe1 moved by -0.00340 -0.00601 -0.01332
F1 -0.00677 -0.07983 -0.03368
F2 -0.00025 0.00416 -0.00159
F3 0.00000 0.00042 0.00323
F4 0.00000 -0.00030 0.00250
F5 0.00000 -0.00081 0.00310
F6 0.00000 -0.00040 0.00330
F7 -0.00698 -0.07777 -0.03311
F8 -0.00023 0.00492 -0.00435
F9 -0.00027 0.00562 -0.00310
F10 0.00000 -0.00015 0.00460
F11 0.00000 0.00006 0.00370
F12 -0.00025 0.00371 -0.00108
Rb1 0.00000 -0.00011 -0.00296
Rb2 0.00000 0.00008 -0.00386
Rb3 0.00000 -0.00018 -0.00320
Rb4 0.00010 0.00124 -0.00653
Xe1 0.01572 0.17577 0.08403
Xe2 -0.00051 -0.01842 -0.00212
Xe3 0.00003 0.00192 -0.00697
Xe4 -0.00059 -0.01991 -0.00189

Xe2 moved by 0.00340 0.00601 0.01332
F1 0.00025 -0.00412 -0.00139
F2 0.00674 0.07558 0.03091
F3 0.00000 0.00109 -0.00515
F4 0.00000 -0.00138 -0.00175
F5 0.00000 0.00126 -0.00172
F6 0.00000 -0.00110 -0.00548
F7 0.00023 -0.00552 0.00163
F8 0.00696 0.07259 0.02656
F9 0.00000 -0.00028 -0.00201
F10 0.00037 0.00265 0.00333
F11 0.00037 -0.00215 -0.00578
F12 0.00000 0.00134 -0.00154
Rb1 0.00000 -0.00010 0.00391
Rb2 0.00000 0.00081 0.00373
Rb3 0.00022 -0.00226 0.00654
Rb4 0.00034 0.01000 -0.00596
Xe1 0.00051 0.01848 0.00406
Xe2 -0.01596 -0.16512 -0.06087
Xe3 0.00000 0.00021 0.00585
Xe4 -0.00003 -0.00197 0.00507

Xe2 moved by -0.00340 -0.00601 -0.01332
F1 -0.00021 0.00493 0.00026
F2 -0.00693 -0.07259 -0.03293
F3 0.00000 0.00027 0.00423
F4 0.00000 0.00139 0.00335
F5 0.00000 -0.00126 0.00332
F6 0.00000 -0.00026 0.00456
F7 -0.00022 0.00479 -0.00291
F8 -0.00672 -0.07392 -0.02711
F9 0.00000 -0.00042 0.00336
F10 -0.00038 -0.00408 -0.00242
F11 -0.00038 0.00327 0.00650
F12 -0.00001 -0.00063 0.00290
Rb1 0.00000 0.00010 -0.00426
Rb2 0.00000 -0.00081 -0.00401
Rb3 -0.00024 0.00227 -0.00634
Rb4 -0.00035 -0.01006 0.00647
Xe1 -0.00049 -0.01831 -0.00050
Xe2 0.01588 0.16358 0.06039
Xe3 0.00000 -0.00021 -0.00614
Xe4 0.00003 0.00195 -0.00870
```

### The stretched cell

Its vectors, as rows in Å, are:

```
 3.9126   0.0000   0.0000
 0.0000   6.8890   0.0000
 0.0000   0.0000  15.4165
```

It returned this stress in GPa, positive in tension:

```
0.2586  0.0000  0.0000
0.0000  0.2647  0.0000
0.0000  0.0000  0.2583
```

So its pressure is -0.2595 GPa from the relaxed cell's -0.0011, at a volume +1.20% from it. The largest force left on an atom is 1.8 meV/Å. Its displaced cells returned these forces in eV/Å, with the shifts in Å:

```
at rest
F1 0.00000 0.00020 -0.00068
F2 0.00000 0.00014 -0.00075
F3 0.00000 0.00069 -0.00046
F4 0.00000 -0.00014 0.00075
F5 0.00000 0.00014 0.00075
F6 0.00000 -0.00069 -0.00046
F7 0.00000 -0.00020 -0.00068
F8 0.00000 -0.00014 -0.00075
F9 0.00000 -0.00020 0.00068
F10 0.00000 -0.00069 0.00046
F11 0.00000 0.00069 0.00046
F12 0.00000 0.00020 0.00068
Rb1 0.00000 0.00000 -0.00017
Rb2 0.00000 0.00000 -0.00014
Rb3 0.00000 0.00000 0.00014
Rb4 0.00000 0.00000 0.00017
Xe1 0.00000 0.00000 0.00182
Xe2 0.00000 0.00000 0.00009
Xe3 0.00000 0.00000 -0.00009
Xe4 0.00000 0.00000 -0.00182

F1 moved by 0.00741 0.01304 0.00000
F1 -0.01186 -0.20537 -0.00073
F2 0.00153 0.00283 0.00024
F3 0.00000 0.00061 -0.00056
F4 0.00005 -0.00087 0.00047
F5 0.00003 0.00019 0.00082
F6 0.00000 -0.00060 -0.00052
F7 -0.00788 0.02856 -0.00035
F8 0.00054 0.00671 -0.00257
F9 0.00146 0.00244 0.00015
F10 -0.00003 -0.00114 0.00074
F11 -0.00001 0.00101 0.00012
F12 0.00069 0.00725 0.00215
Rb1 0.00000 -0.00007 0.00005
Rb2 0.00000 0.00006 -0.00001
Rb3 -0.00001 -0.00013 0.00005
Rb4 0.00001 0.00070 0.00094
Xe1 0.01472 0.17763 0.00212
Xe2 0.00033 -0.01052 0.00004
Xe3 0.00001 0.00108 -0.00051
Xe4 0.00041 -0.01029 -0.00264

F1 moved by -0.00741 -0.01304 0.00000
F1 0.01293 0.19360 -0.00075
F2 -0.00152 -0.00245 -0.00167
F3 0.00000 0.00078 -0.00036
F4 -0.00006 0.00060 0.00101
F5 -0.00003 0.00007 0.00067
F6 0.00000 -0.00079 -0.00039
F7 0.00760 -0.02823 -0.00100
F8 -0.00054 -0.00692 0.00105
F9 -0.00144 -0.00272 0.00114
F10 0.00003 -0.00024 0.00019
F11 0.00001 0.00037 0.00080
F12 -0.00070 -0.00679 -0.00076
Rb1 0.00000 0.00006 -0.00037
Rb2 0.00000 -0.00006 -0.00027
Rb3 0.00001 0.00013 0.00023
Rb4 -0.00001 -0.00068 -0.00062
Xe1 -0.01545 -0.16593 0.00162
Xe2 -0.00036 0.01021 0.00008
Xe3 -0.00001 -0.00105 0.00032
Xe4 -0.00045 0.00994 -0.00091

F1 moved by 0.00000 0.00000 0.01500
F1 0.00000 0.00086 -0.03181
F2 0.00000 0.00103 0.00257
F3 0.00000 0.00060 0.00162
F4 0.00000 0.00063 0.00197
F5 0.00000 -0.00029 0.00177
F6 0.00000 -0.00060 0.00158
F7 0.00000 -0.00056 -0.01847
F8 0.00000 0.00110 0.00020
F9 0.00000 -0.00080 0.00379
F10 0.00000 -0.00083 0.00268
F11 0.00000 0.00076 0.00237
F12 0.00000 -0.00152 0.00178
Rb1 0.00000 0.00003 -0.00188
Rb2 0.00000 0.00002 -0.00213
Rb3 0.00000 -0.00006 -0.00191
Rb4 0.00000 0.00033 -0.00152
Xe1 0.00000 0.00094 0.03876
Xe2 0.00000 -0.00390 0.00052
Xe3 0.00000 -0.00055 -0.00272
Xe4 0.00000 0.00282 0.00085

F1 moved by 0.00000 0.00000 -0.01500
F1 0.00000 0.00083 0.03044
F2 0.00000 -0.00081 -0.00422
F3 0.00000 0.00078 -0.00254
F4 0.00000 -0.00088 -0.00048
F5 0.00000 0.00056 -0.00028
F6 0.00000 -0.00078 -0.00250
F7 0.00000 0.00018 0.01711
F8 0.00000 -0.00145 -0.00167
F9 0.00000 0.00035 -0.00228
F10 0.00000 -0.00055 -0.00176
F11 0.00000 0.00063 -0.00144
F12 0.00000 0.00184 -0.00044
Rb1 0.00000 -0.00003 0.00156
Rb2 0.00000 -0.00002 0.00186
Rb3 0.00000 0.00006 0.00219
Rb4 0.00000 -0.00034 0.00184
Xe1 0.00000 -0.00222 -0.03513
Xe2 0.00000 0.00403 -0.00041
Xe3 0.00000 0.00053 0.00253
Xe4 0.00000 -0.00272 -0.00438

F2 moved by 0.00741 0.01304 0.00000
F1 0.00152 0.00277 0.00010
F2 -0.01120 -0.17744 -0.00432
F3 0.00000 0.00059 0.00036
F4 0.00000 0.00008 0.00123
F5 0.00000 -0.00001 0.00121
F6 0.00000 -0.00058 0.00054
F7 0.00055 0.00659 -0.00176
F8 -0.00739 0.02510 0.00167
F9 0.00006 -0.00093 0.00134
F10 -0.00060 -0.00355 -0.00240
F11 -0.00004 0.00433 0.00378
F12 0.00003 0.00027 0.00105
Rb1 0.00000 0.00006 -0.00093
Rb2 -0.00001 -0.00044 -0.00045
Rb3 -0.00004 0.00115 -0.00072
Rb4 0.00147 -0.00457 0.00095
Xe1 0.00033 -0.00978 0.00175
Xe2 0.01532 0.15548 0.00004
Xe3 0.00000 -0.00011 -0.00136
Xe4 0.00001 0.00112 -0.00211

F2 moved by -0.00741 -0.01304 0.00000
F1 -0.00154 -0.00250 -0.00150
F2 0.01013 0.18933 0.00351
F3 0.00000 0.00080 -0.00124
F4 0.00000 -0.00034 0.00027
F5 0.00000 0.00027 0.00030
F6 0.00000 -0.00080 -0.00143
F7 -0.00054 -0.00704 0.00046
F8 0.00768 -0.02625 -0.00308
F9 -0.00005 0.00053 0.00002
F10 0.00059 0.00214 0.00347
F11 0.00006 -0.00295 -0.00297
F12 -0.00003 0.00015 0.00032
Rb1 0.00000 -0.00006 0.00059
Rb2 0.00001 0.00045 0.00015
Rb3 0.00003 -0.00119 0.00102
Rb4 -0.00135 0.00479 -0.00066
Xe1 -0.00030 0.01012 0.00194
Xe2 -0.01468 -0.16652 -0.00073
Xe3 0.00000 0.00011 0.00112
Xe4 0.00000 -0.00115 -0.00156

F2 moved by 0.00000 0.00000 0.01500
F1 0.00000 0.00133 0.00280
F2 0.00000 -0.00497 -0.04122
F3 0.00000 0.00065 0.00169
F4 0.00000 0.00042 0.00186
F5 0.00000 -0.00039 0.00184
F6 0.00000 -0.00066 0.00162
F7 0.00000 0.00193 0.00025
F8 0.00000 -0.00292 -0.01667
F9 0.00000 -0.00052 0.00190
F10 0.00000 0.00182 0.01088
F11 0.00000 0.00150 0.00230
F12 0.00000 0.00010 0.00170
Rb1 0.00000 -0.00002 -0.00193
Rb2 0.00000 0.00016 -0.00223
Rb3 0.00000 -0.00025 -0.00114
Rb4 0.00000 -0.00163 0.00591
Xe1 0.00000 -0.00390 0.00370
Xe2 0.00000 0.00664 0.03352
Xe3 0.00000 -0.00005 -0.00281
Xe4 0.00000 0.00073 -0.00398

F2 moved by 0.00000 0.00000 -0.01500
F1 0.00000 -0.00088 -0.00399
F2 0.00000 0.00401 0.03998
F3 0.00000 0.00073 -0.00260
F4 0.00000 -0.00069 -0.00036
F5 0.00000 0.00066 -0.00035
F6 0.00000 -0.00072 -0.00253
F7 0.00000 -0.00225 -0.00162
F8 0.00000 0.00255 0.01523
F9 0.00000 0.00011 -0.00054
F10 0.00000 -0.00323 -0.01046
F11 0.00000 -0.00010 -0.00134
F12 0.00000 0.00029 -0.00035
Rb1 0.00000 0.00002 0.00161
Rb2 0.00000 -0.00017 0.00193
Rb3 0.00000 0.00027 0.00141
Rb4 0.00000 0.00174 -0.00572
Xe1 0.00000 0.00379 0.00003
Xe2 0.00000 -0.00545 -0.03325
Xe3 0.00000 0.00005 0.00260
Xe4 0.00000 -0.00071 0.00033

F3 moved by 0.00741 0.01304 0.00000
F1 0.00000 0.00011 -0.00076
F2 0.00000 0.00003 -0.00078
F3 -0.01288 -0.03437 -0.00997
F4 -0.00059 -0.00300 0.00298
F5 -0.00006 0.00376 0.00004
F6 0.00049 0.01261 -0.00255
F7 0.00000 -0.00010 -0.00075
F8 0.00000 -0.00002 -0.00077
F9 -0.00003 -0.00065 0.00056
F10 0.00032 -0.00381 0.00093
F11 -0.00028 0.00419 0.00158
F12 -0.00001 0.00052 0.00062
Rb1 0.00506 0.00823 0.00427
Rb2 0.00673 0.00925 0.00436
Rb3 0.00045 0.00283 -0.00182
Rb4 0.00001 -0.00010 -0.00112
Xe1 0.00000 -0.00001 0.00205
Xe2 0.00000 -0.00001 0.00046
Xe3 0.00079 0.00045 0.00301
Xe4 -0.00001 0.00008 -0.00234

F3 moved by -0.00741 -0.01304 0.00000
F1 0.00000 0.00028 -0.00060
F2 0.00000 0.00024 -0.00071
F3 0.01281 0.03577 0.00887
F4 0.00060 0.00270 -0.00140
F5 0.00004 -0.00352 0.00144
F6 -0.00048 -0.01401 0.00163
F7 0.00000 -0.00029 -0.00060
F8 0.00000 -0.00024 -0.00072
F9 0.00003 0.00025 0.00080
F10 -0.00032 0.00243 -0.00003
F11 0.00028 -0.00280 -0.00064
F12 0.00001 -0.00012 0.00073
Rb1 -0.00565 -0.00879 -0.00499
Rb2 -0.00609 -0.00867 -0.00427
Rb3 -0.00043 -0.00299 0.00231
Rb4 -0.00001 0.00012 0.00145
Xe1 0.00000 0.00001 0.00159
Xe2 0.00000 0.00000 -0.00028
Xe3 -0.00079 -0.00027 -0.00328
Xe4 0.00001 -0.00010 -0.00130

F3 moved by 0.00000 0.00000 0.01500
F1 0.00000 0.00008 0.00140
F2 0.00000 0.00105 0.00140
F3 0.00000 -0.00991 -0.03479
F4 0.00000 -0.00351 0.01119
F5 0.00000 -0.00370 0.00256
F6 0.00000 0.00172 -0.01195
F7 0.00000 -0.00012 0.00137
F8 0.00000 -0.00127 0.00133
F9 0.00000 0.00011 0.00290
F10 0.00000 -0.00013 0.00519
F11 0.00000 -0.00060 0.00221
F12 0.00000 0.00058 0.00258
Rb1 0.00000 0.00445 0.01241
Rb2 0.00000 0.00312 0.01175
Rb3 0.00000 -0.00169 0.00931
Rb4 0.00000 -0.00088 -0.00328
Xe1 0.00000 0.00007 -0.00224
Xe2 0.00000 0.00041 -0.00514
Xe3 0.00000 0.01126 -0.00238
Xe4 0.00000 -0.00104 -0.00582

F3 moved by 0.00000 0.00000 -0.01500
F1 0.00000 0.00031 -0.00276
F2 0.00000 -0.00078 -0.00290
F3 0.00000 0.01173 0.03396
F4 0.00000 0.00323 -0.01016
F5 0.00000 0.00407 -0.00108
F6 0.00000 -0.00309 0.01104
F7 0.00000 -0.00027 -0.00272
F8 0.00000 0.00100 -0.00282
F9 0.00000 -0.00051 -0.00155
F10 0.00000 -0.00124 -0.00427
F11 0.00000 0.00196 -0.00133
F12 0.00000 -0.00020 -0.00123
Rb1 0.00000 -0.00463 -0.01276
Rb2 0.00000 -0.00297 -0.01203
Rb3 0.00000 0.00131 -0.00850
Rb4 0.00000 0.00087 0.00362
Xe1 0.00000 -0.00007 0.00588
Xe2 0.00000 -0.00041 0.00533
Xe3 0.00000 -0.01135 0.00211
Xe4 0.00000 0.00105 0.00217

Rb1 moved by 0.00339 0.00596 0.01334
F1 0.00000 0.00039 -0.00220
F2 0.00000 -0.00062 -0.00233
F3 0.00260 0.00957 0.01261
F4 0.00061 -0.00143 0.00523
F5 0.00059 -0.00290 0.00645
F6 0.00247 -0.00155 0.00891
F7 0.00000 -0.00044 -0.00222
F8 0.00000 0.00067 -0.00231
F9 0.00001 0.00090 -0.00069
F10 0.00000 -0.00206 -0.00297
F11 0.00000 0.00196 -0.00226
F12 0.00000 -0.00030 -0.00095
Rb1 -0.00680 -0.01583 -0.03249
Rb2 -0.00025 0.00468 -0.00114
Rb3 0.00052 -0.00167 0.00766
Rb4 0.00000 0.00014 0.00213
Xe1 0.00000 0.00008 0.00455
Xe2 0.00000 -0.00010 0.00403
Xe3 0.00031 0.00959 -0.00601
Xe4 -0.00008 -0.00107 0.00402

Rb1 moved by -0.00339 -0.00596 -0.01334
F1 0.00000 0.00001 0.00084
F2 0.00000 0.00089 0.00084
F3 -0.00230 -0.00767 -0.01338
F4 -0.00067 0.00121 -0.00378
F5 -0.00070 0.00303 -0.00524
F6 -0.00242 0.00014 -0.00987
F7 0.00000 0.00004 0.00087
F8 0.00000 -0.00093 0.00082
F9 -0.00001 -0.00131 0.00204
F10 0.00000 0.00066 0.00387
F11 0.00000 -0.00056 0.00318
F12 -0.00001 0.00070 0.00231
Rb1 0.00660 0.01550 0.03236
Rb2 0.00025 -0.00457 0.00083
Rb3 -0.00049 0.00162 -0.00730
Rb4 0.00000 -0.00014 -0.00181
Xe1 0.00000 -0.00008 -0.00090
Xe2 0.00000 0.00009 -0.00383
Xe3 -0.00032 -0.00971 0.00588
Xe4 0.00008 0.00110 -0.00778

Rb2 moved by 0.00339 0.00596 0.01334
F1 0.00000 0.00035 -0.00245
F2 0.00000 -0.00036 -0.00253
F3 0.00278 0.00894 0.01126
F4 -0.00002 -0.00050 -0.00049
F5 -0.00002 0.00156 -0.00029
F6 0.00292 -0.00100 0.00893
F7 0.00000 -0.00030 -0.00246
F8 0.00000 -0.00004 -0.00267
F9 0.00000 -0.00034 -0.00117
F10 0.00019 -0.00155 0.00787
F11 0.00019 0.00442 0.00937
F12 0.00000 0.00023 -0.00112
Rb1 -0.00024 0.00458 -0.00114
Rb2 -0.00692 -0.01851 -0.04163
Rb3 0.00041 0.00546 -0.00580
Rb4 0.00052 -0.00167 0.00770
Xe1 0.00000 -0.00007 0.00543
Xe2 0.00000 0.00078 0.00384
Xe3 0.00020 -0.00215 0.00592
Xe4 0.00000 0.00016 0.00143

Rb2 moved by -0.00339 -0.00596 -0.01334
F1 0.00000 0.00004 0.00109
F2 0.00000 0.00065 0.00104
F3 -0.00307 -0.00807 -0.01232
F4 0.00002 0.00021 0.00197
F5 0.00002 -0.00129 0.00177
F6 -0.00293 -0.00037 -0.00981
F7 0.00000 -0.00009 0.00110
F8 0.00000 -0.00024 0.00117
F9 0.00000 -0.00005 0.00252
F10 -0.00021 0.00001 -0.00678
F11 -0.00022 -0.00247 -0.00767
F12 0.00000 0.00016 0.00247
Rb1 0.00025 -0.00467 0.00083
Rb2 0.00724 0.01861 0.04050
Rb3 -0.00041 -0.00538 0.00602
Rb4 -0.00049 0.00161 -0.00725
Xe1 0.00000 0.00008 -0.00178
Xe2 0.00000 -0.00078 -0.00366
Xe3 -0.00021 0.00219 -0.00614
Xe4 0.00000 -0.00016 -0.00506

Xe1 moved by 0.00339 0.00596 0.01334
F1 0.00701 0.07781 0.03322
F2 0.00012 -0.00461 -0.00074
F3 0.00000 0.00092 -0.00404
F4 0.00000 0.00011 -0.00089
F5 0.00000 0.00094 -0.00146
F6 0.00000 -0.00093 -0.00410
F7 0.00680 0.07899 0.03109
F8 0.00014 -0.00458 0.00239
F9 0.00020 -0.00572 0.00411
F10 0.00000 -0.00117 -0.00351
F11 0.00000 0.00126 -0.00268
F12 0.00022 -0.00344 0.00203
Rb1 0.00000 0.00010 0.00256
Rb2 0.00000 -0.00008 0.00347
Rb3 0.00000 0.00016 0.00339
Rb4 -0.00008 -0.00112 0.00601
Xe1 -0.01537 -0.17351 -0.07736
Xe2 0.00043 0.01744 0.00218
Xe3 -0.00003 -0.00179 0.00622
Xe4 0.00056 0.01920 -0.00186

Xe1 moved by -0.00339 -0.00596 -0.01334
F1 -0.00680 -0.07962 -0.03373
F2 -0.00017 0.00471 -0.00097
F3 0.00000 0.00046 0.00312
F4 0.00000 -0.00038 0.00238
F5 0.00000 -0.00066 0.00294
F6 0.00000 -0.00045 0.00318
F7 -0.00701 -0.07740 -0.03334
F8 -0.00015 0.00432 -0.00391
F9 -0.00019 0.00530 -0.00273
F10 0.00000 -0.00020 0.00443
F11 0.00000 0.00012 0.00359
F12 -0.00017 0.00403 -0.00043
Rb1 0.00000 -0.00010 -0.00288
Rb2 0.00000 0.00008 -0.00375
Rb3 0.00000 -0.00016 -0.00310
Rb4 0.00008 0.00113 -0.00579
Xe1 0.01536 0.17369 0.08114
Xe2 -0.00045 -0.01757 -0.00194
Xe3 0.00003 0.00177 -0.00635
Xe4 -0.00053 -0.01906 -0.00185

Xe2 moved by 0.00339 0.00596 0.01334
F1 0.00017 -0.00452 -0.00174
F2 0.00677 0.07550 0.03110
F3 0.00000 0.00106 -0.00493
F4 0.00000 -0.00145 -0.00167
F5 0.00000 0.00134 -0.00164
F6 0.00000 -0.00107 -0.00526
F7 0.00016 -0.00494 0.00135
F8 0.00698 0.07233 0.02705
F9 0.00000 -0.00013 -0.00187
F10 0.00035 0.00265 0.00293
F11 0.00036 -0.00245 -0.00613
F12 0.00000 0.00112 -0.00143
Rb1 0.00000 -0.00010 0.00375
Rb2 0.00000 0.00078 0.00360
Rb3 0.00020 -0.00216 0.00614
Rb4 0.00031 0.00962 -0.00569
Xe1 0.00045 0.01762 0.00383
Xe2 -0.01574 -0.16358 -0.05946
Xe3 0.00000 0.00019 0.00556
Xe4 -0.00003 -0.00182 0.00447

Xe2 moved by -0.00339 -0.00596 -0.01334
F1 -0.00014 0.00502 0.00058
F2 -0.00696 -0.07233 -0.03306
F3 0.00000 0.00032 0.00405
F4 0.00000 0.00119 0.00318
F5 0.00000 -0.00108 0.00314
F6 0.00000 -0.00032 0.00437
F7 -0.00015 0.00451 -0.00263
F8 -0.00675 -0.07394 -0.02751
F9 0.00000 -0.00027 0.00324
F10 -0.00037 -0.00411 -0.00205
F11 -0.00037 0.00364 0.00685
F12 0.00000 -0.00071 0.00280
Rb1 0.00000 0.00010 -0.00410
Rb2 0.00000 -0.00078 -0.00390
Rb3 -0.00021 0.00218 -0.00592
Rb4 -0.00032 -0.00967 0.00620
Xe1 -0.00043 -0.01746 -0.00028
Xe2 0.01568 0.16212 0.05894
Xe3 0.00000 -0.00019 -0.00579
Xe4 0.00003 0.00180 -0.00810
```

### The modes' shifts

Each relaxed mode's eigenvector was applied to the two cells' dynamical matrices, which gives its frequency in each to first order and keeps the modes paired. The bulk modulus from the two cells is 0.5395/0.02400 = 22.5 GPa. For the highest mode the slope is (515.32 − 514.96)/0.5395 = 0.67 cm⁻¹ per GPa, and its Grüneisen parameter, the modulus times the slope over the frequency, is 22.5 × 0.67/515.1 = 0.03. An error bar is half the difference between the slopes from squeezing and from stretching, so it holds both the noise and the curvature.

| cm⁻¹ | Symmetry | Squeezed | Stretched | Slope (cm⁻¹ per GPa) | Grüneisen parameter | Kinetic energy and motion |
| --- | --- | --- | --- | --- | --- | --- |
| 29.07 | B3u | 30.27 | 27.90 | 4.40 ± 0.11 | 3.40 | Rb 46%, Xe 34%, F 20% |
| 31.38 | B2u | 32.73 | 30.06 | 4.94 ± 0.14 | 3.54 | Rb 46%, Xe 31%, F 23% |
| 34.65 | B2g | 35.52 | 33.81 | 3.18 ± 0.05 | 2.06 | Xe 57%, Rb 24%, F 19%; shifts XeF₂ groups |
| 35.48 | B3g | 36.45 | 34.51 | 3.59 ± 0.14 | 2.27 | Xe 52%, Rb 29%, F 19%; shifts XeF₂ groups |
| 50.82 | Ag | 52.51 | 49.17 | 6.20 ± 0.15 | 2.74 | Xe 72%, F 16%; shifts XeF₂ groups |
| 51.87 | B1u | 54.14 | 49.68 | 8.27 ± 0.17 | 3.58 | Xe 42%, Rb 40%, F 18% |
| 53.49 | B2g | 54.52 | 52.52 | 3.71 ± 0.05 | 1.56 | Rb 56%, Xe 25%, F 19% |
| 57.70 | B3u | 59.96 | 55.52 | 8.22 ± 0.17 | 3.20 | Xe 77%, F 15%; shifts XeF₂ groups |
| 64.69 | B2u | 66.99 | 62.45 | 8.42 ± 0.22 | 2.93 | Xe 64%, F 25%; shifts XeF₂ groups |
| 67.17 | B3g | 68.87 | 65.50 | 6.24 ± 0.17 | 2.09 | Rb 57%, Xe 26%, F 16% |
| 67.62 | Ag | 69.17 | 66.13 | 5.63 ± 0.09 | 1.87 | Rb 70%, Xe 27% |
| 68.39 | B2g | 70.89 | 65.98 | 9.11 ± 0.17 | 2.99 | Xe 82%; shifts XeF₂ groups |
| 68.52 | B1u | 71.12 | 66.02 | 9.45 ± 0.19 | 3.10 | Xe 79%; shifts XeF₂ groups |
| 71.83 | Au | 75.59 | 68.21 | 13.68 ± 0.25 | 4.28 | F 100%; turns XeF₂ groups |
| 76.84 | B1g | 80.84 | 72.99 | 14.54 ± 0.28 | 4.25 | F 100%; turns XeF₂ groups |
| 79.58 | B2g | 81.65 | 77.54 | 7.61 ± 0.24 | 2.15 | Rb 95% |
| 79.81 | Ag | 82.71 | 77.00 | 10.58 ± 0.24 | 2.98 | Xe 73%, Rb 16%; shifts XeF₂ groups |
| 83.26 | B3u | 85.36 | 81.20 | 7.72 ± 0.24 | 2.08 | Rb 96% |
| 90.91 | B3g | 93.67 | 88.24 | 10.07 ± 0.20 | 2.49 | Xe 71%, F 25%; shifts XeF₂ groups |
| 93.88 | Ag | 95.19 | 92.62 | 4.76 ± 0.11 | 1.14 | Rb 93% |
| 95.95 | B2u | 98.55 | 93.43 | 9.50 ± 0.23 | 2.22 | F 65%, Rb 32% |
| 98.33 | Au | 102.66 | 94.17 | 15.74 ± 0.28 | 3.60 | F 100%; turns XeF₂ groups |
| 99.87 | B1u | 101.30 | 98.50 | 5.17 ± 0.08 | 1.16 | Rb 95% |
| 102.69 | B2u | 105.00 | 100.43 | 8.48 ± 0.24 | 1.86 | Rb 59%, F 36% |
| 109.55 | B1g | 113.82 | 105.44 | 15.52 ± 0.28 | 3.19 | F 100%; turns XeF₂ groups |
| 113.36 | B2u | 116.96 | 109.86 | 13.17 ± 0.35 | 2.61 | F 94%; turns XeF₂ groups |
| 116.05 | B3g | 118.93 | 113.24 | 10.56 ± 0.27 | 2.05 | F 95%; turns XeF₂ groups |
| 122.28 | B3g | 124.08 | 120.52 | 6.60 ± 0.18 | 1.21 | Rb 85% |
| 128.97 | B3g | 132.68 | 125.35 | 13.58 ± 0.35 | 2.37 | F 90% |
| 152.83 | B3g | 156.47 | 149.26 | 13.37 ± 0.36 | 1.97 | F 94% |
| 155.10 | B2u | 158.96 | 151.33 | 14.15 ± 0.38 | 2.05 | F 90% |
| 160.33 | Au | 163.64 | 157.02 | 12.26 ± 0.46 | 1.72 | F 100% |
| 164.35 | B1u | 165.93 | 162.84 | 5.74 ± 0.08 | 0.78 | F 77%, Rb 17% |
| 167.46 | B1g | 170.75 | 164.19 | 12.15 ± 0.45 | 1.63 | F 100% |
| 172.96 | B2g | 176.54 | 169.40 | 13.23 ± 0.48 | 1.72 | F 81%, Rb 18% |
| 173.77 | B3u | 177.29 | 170.26 | 13.03 ± 0.47 | 1.68 | F 81%, Rb 19% |
| 186.03 | Ag | 188.79 | 183.37 | 10.05 ± 0.21 | 1.21 | F 97% |
| 199.10 | B2u | 203.74 | 194.53 | 17.07 ± 0.50 | 1.93 | F 93% |
| 199.80 | B3u | 200.56 | 199.11 | 2.70 ± 0.04 | 0.30 | F 78%, Xe 22% |
| 201.89 | B3g | 206.48 | 197.40 | 16.83 ± 0.48 | 1.87 | F 94% |
| 205.04 | B2g | 206.11 | 204.05 | 3.83 ± 0.03 | 0.42 | F 81%, Xe 19%; turns XeF₂ groups |
| 215.65 | B3u | 217.21 | 214.20 | 5.57 ± 0.01 | 0.58 | F 85% |
| 225.90 | B2g | 227.72 | 224.19 | 6.54 ± 0.04 | 0.65 | F 88%; bends XeF₂ groups |
| 236.89 | B1u | 238.87 | 234.98 | 7.21 ± 0.14 | 0.68 | F 87%; bends XeF₂ groups |
| 241.27 | Ag | 242.89 | 239.72 | 5.89 ± 0.08 | 0.55 | F 86%; bends XeF₂ groups |
| 245.86 | Ag | 248.02 | 243.77 | 7.88 ± 0.19 | 0.72 | F 88%; bends XeF₂ groups |
| 247.92 | B1u | 250.05 | 245.86 | 7.75 ± 0.15 | 0.70 | F 89%; bends XeF₂ groups |
| 266.45 | Ag | 269.77 | 263.24 | 12.09 ± 0.27 | 1.02 | F 97% |
| 272.45 | B1u | 275.75 | 269.24 | 12.07 ± 0.29 | 1.00 | F 95% |
| 462.82 | B2u | 462.32 | 463.30 | -1.82 ± 0.03 | -0.09 | F 77%, Xe 23%; stretches Xe–F out of phase |
| 469.18 | B3g | 468.72 | 469.62 | -1.67 ± 0.03 | -0.08 | F 77%, Xe 23%; stretches Xe–F out of phase |
| 478.72 | B1u | 479.72 | 477.75 | 3.65 ± 0.08 | 0.17 | F 100%; stretches Xe–F symmetrically |
| 479.80 | Ag | 480.81 | 478.82 | 3.69 ± 0.08 | 0.17 | F 100%; stretches Xe–F symmetrically |
| 491.33 | B2u | 491.25 | 491.41 | -0.29 ± 0.02 | -0.01 | F 76%, Xe 24%; stretches Xe–F out of phase |
| 497.10 | Ag | 498.16 | 496.08 | 3.85 ± 0.09 | 0.17 | F 100%; stretches Xe–F symmetrically |
| 507.36 | B1u | 508.68 | 506.08 | 4.83 ± 0.11 | 0.21 | F 100%; stretches Xe–F symmetrically |
| 515.15 | B3g | 515.32 | 514.96 | 0.67 ± 0.04 | 0.03 | F 76%, Xe 24%; stretches Xe–F out of phase |

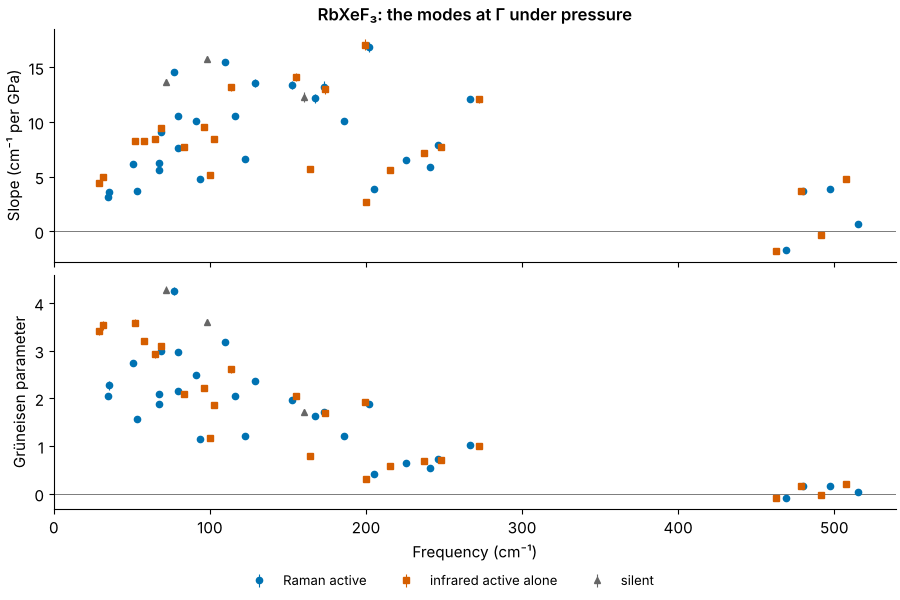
The slope with pressure (top) and the Grüneisen parameter (bottom) of each mode at Γ of polymorph S2 of RbXeF3. An error bar is half the difference between the slopes from squeezing and from stretching.

The error bars are numerical, and rounded up. They leave out the functional's own error, which is usually the larger, and all effects of temperature.


```
Our DFT code, r²SCAN+rVV10, the forces in the squeezed cell: 20 atoms (Pmmn at rest), 8×4×2 k-points, 500 eV, 72 s (median of 13 runs) on 16 CPU threads (Intel(R) Xeon(R) Processor @ 2.30GHz)
Our DFT code, r²SCAN+rVV10, the forces in the squeezed cell: 20 atoms (Pmmn at rest), 8×4×2 k-points, 500 eV, 63 s (median of 7 runs) on 16 CPU threads (Intel(R) Xeon(R) Processor)
Our DFT code, r²SCAN+rVV10, the forces in the squeezed cell: 20 atoms (Pmmn at rest), 8×4×2 k-points, 500 eV, 133 s on 16 CPU threads (Intel(R) Xeon(R) Processor @ 2.50GHz)
Our DFT code, r²SCAN+rVV10, the forces in the stretched cell: 20 atoms (Pmmn at rest), 8×4×2 k-points, 500 eV, 63 s (median of 13 runs) on 16 CPU threads (Intel(R) Xeon(R) Processor @ 2.30GHz)
Our DFT code, r²SCAN+rVV10, the forces in the stretched cell: 20 atoms (Pmmn at rest), 8×4×2 k-points, 500 eV, 64 s (median of 7 runs) on 16 CPU threads (Intel(R) Xeon(R) Processor)
Our DFT code, r²SCAN+rVV10, the forces in the stretched cell: 20 atoms (Pmmn at rest), 8×4×2 k-points, 500 eV, 131 s on 16 CPU threads (Intel(R) Xeon(R) Processor @ 2.50GHz)
```

## Optical properties of RbXeF3 in polymorph S2

It is one ordered structure, in space group Pmmn.

#### Set-up

The cell has 20 atoms, and these vectors in Å, which fix the axes x, y and z and all fractional coordinates: a₁ = (3.9044, 0.0000, 0.0000); a₂ = (0.0000, 6.8792, 0.0000); a₃ = (0.0000, 0.0000, 15.3377). The ground state is that of r²SCAN+rVV10 in VASP, at 600 eV on a 6×4×2 mesh, with 152 valence electrons.

```
       N       E                     dE             d eps       ncg     rms          rms(c)
DAV:   1    -0.221379691395E+03   -0.22138E+03   -0.40800E+00  8430   0.182E+01    0.158E+01
DAV:   2    -0.221212135851E+03    0.16756E+00   -0.10363E+00  8025   0.707E+00    0.460E+00
DAV:   3    -0.221178378822E+03    0.33757E-01   -0.10148E-01  9075   0.208E+00    0.645E+00
DAV:   4    -0.221162311915E+03    0.16067E-01   -0.12321E-02  8175   0.656E-01    0.429E+00
DAV:   5    -0.221128749533E+03    0.33562E-01   -0.52497E-02  8295   0.156E+00    0.508E+00
DAV:   6    -0.221129032743E+03   -0.28321E-03   -0.11282E-02  7785   0.575E-01    0.287E+00
DAV:   7    -0.221128202624E+03    0.83012E-03   -0.30954E-03 10020   0.261E-01    0.116E+00
DAV:   8    -0.221127570963E+03    0.63166E-03   -0.57456E-04  8160   0.181E-01    0.122E+00
DAV:   9    -0.221126481310E+03    0.10897E-02   -0.18253E-03  8565   0.415E-01    0.486E-01
DAV:  10    -0.221126518371E+03   -0.37061E-04   -0.81821E-04  7395   0.134E-01    0.106E-01
DAV:  11    -0.221126525016E+03   -0.66453E-05   -0.60983E-05  7500   0.439E-02    0.182E-01
DAV:  12    -0.221126530504E+03   -0.54876E-05   -0.10411E-05  5130   0.290E-02
   1 F= -.22112653E+03 E0= -.22112653E+03  d E =-.536879E-27
```

Its density was then held while many empty bands were found on other meshes. ε₂ is the sum of the squared dipoles of all the vertical transitions at each energy, integrated by tetrahedra, and ε₁ follows from it by the Kramers–Kronig relation. This treats electrons and holes as independent, so it has no excitons, no local fields and no transitions that need a phonon. These are the optical run's main settings.

```
ENCUT = 600
NBANDS = 203
ISMEAR = -5
SIGMA = 0.03
METAGGA = R2SCAN
LUSE_VDW = True
BPARAM = 11.95
CPARAM = 0.0093
ICHARG = 11
LOPTICS = True
OMEGAMAX = 120
NEDOS = 12001
CSHIFT = 1e-06
```

#### Convergence

On the 5×3×1 mesh VASP's real part begins with the static tensor:

```
  frequency dependent      REAL DIELECTRIC FUNCTION (independent particle, no local field effects) density-density
     E(ev)        X           Y           Z          XY          YZ          ZX
    0.000000    2.264415    3.937103    2.410594    0.000000    0.000000    0.000000
```

On the 7×4×2 mesh VASP's real part begins with the static tensor:

```
  frequency dependent      REAL DIELECTRIC FUNCTION (independent particle, no local field effects) density-density
     E(ev)        X           Y           Z          XY          YZ          ZX
    0.000000    2.257718    3.899263    2.401302    0.000000    0.000000    0.000000
```

| Mesh | Distinct points | Bands | Complete to (eV) | Least direct gap (eV) | ε₁(0) along x | Along y | Along z | Mean |
| --- | --- | --- | --- | --- | --- | --- | --- | --- |
| 5×3×1 | 6 | 210 | 25.99 | 1.915 | 2.264 | 3.937 | 2.411 | 2.871 |
| 7×4×2 | 24 | 210 | 25.95 | 1.910 | 2.258 | 3.899 | 2.401 | 2.853 |

A run is complete up to its top band's lowest level, measured from the valence top. VASP rounds the number of bands up to suit its processors, so two meshes can have unlike numbers. The finer mesh is the one used from here on. As a check, the static limit was also summed directly from the dipoles at the mesh's points, as ε = 1 + (8π e²/V) Σ w r²/ΔE, where r² is the squared dipole as a mean over x, y and z, with e² = 14.400 eV Å, V = 411.96 Å³ and w each point's weight with its spins. That gives 2.857, against 2.853 from VASP. Up to 23 eV, where both runs are complete, this sum is 2.785 on the coarser mesh and 2.786 on the finer. The table shows how this sum and the oscillator strengths build up with the transitions' energy.

| Up to (eV) | ε₁(0) so far | Electrons' worth of strength |
| --- | --- | --- |
| 2 | 1.000 | 0.00 |
| 3 | 1.116 | 0.22 |
| 4 | 1.128 | 0.26 |
| 5 | 1.160 | 0.45 |
| 6 | 1.532 | 3.97 |
| 7 | 1.747 | 6.56 |
| 8 | 1.783 | 7.15 |
| 9 | 1.822 | 8.01 |
| 10 | 1.886 | 9.71 |
| 12 | 2.060 | 16.03 |
| 14 | 2.292 | 27.72 |
| 16 | 2.448 | 38.15 |
| 18 | 2.561 | 47.89 |
| 20 | 2.675 | 60.21 |
| 22 | 2.758 | 71.06 |
| 24 | 2.805 | 78.39 |
| 26 | 2.830 | 82.91 |
| 28 | 2.844 | 86.04 |
| 30 | 2.852 | 87.94 |
| all | 2.857 | 89.83 |

A complete set of bands would give about the cell's 152 electrons, so 62 are missing, all in transitions above 25.95 eV. One electron's strength at the energy ΔE adds (4π e² ħ²/mV)/ΔE² = 3.35 eV²/ΔE² to the static permittivity. So the permittivity here is too low, by at most 62 × 3.35/25.95² = 0.31, and by less as far as those transitions lie higher.

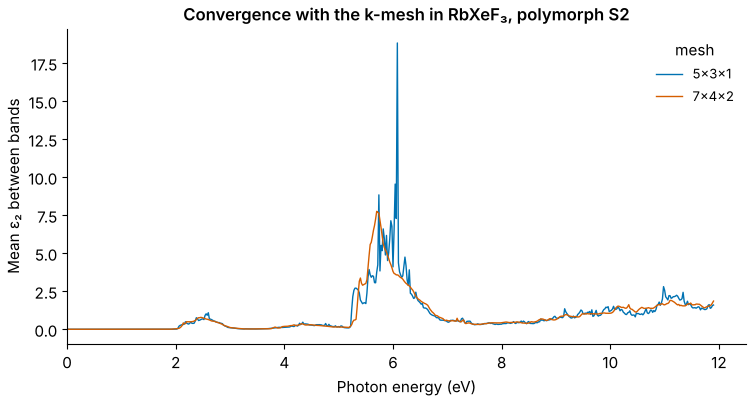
The mean ε₂ of transitions between bands on each k-mesh, as calculated, with no shift and no further smoothing.

#### The gap

The band edges were sought on the finer mesh and in a further run at the held density, at Γ and at the band edges' own points. These are VASP's levels in eV round the gap, where the edges and the least direct gap lie.

```
 k-point     2 :       0.0000    0.0000    0.0000
  band No.  band energies     occupation
     75      -0.5741      2.00000
     76      -0.5573      2.00000
     77       1.3575      0.00000
     78       1.6714      0.00000
 k-point     1 :       0.0000    0.2500    0.5000
  band No.  band energies     occupation
     75      -0.6664      2.00000
     76      -0.6563      2.00000
     77       1.2539      0.00000
     78       1.5224      0.00000
```

So r²SCAN+rVV10 has the valence top at Γ and the conduction bottom at (0, 0.25, 0.5), and its gap is 1.2539 − (-0.5573) = 1.811 eV. The least direct gap is 1.910 eV, at (0, 0.25, 0.5).

A semilocal functional tends to make gaps too narrow, so the levels were calculated again in the hybrid HSE06. A gap needs fewer k-points than a spectrum does. It was run at 500 eV on a 4×3×1 mesh, with the band edges' own points added at no weight where the mesh lacks them. r²SCAN was run first with the same settings and no rVV10, to give the starting orbitals and a gap to compare with.

```
 k-point     1 :       0.0000    0.0000    0.0000
  band No.  band energies     occupation
     75      -0.5557      2.00000
     76      -0.5390      2.00000
     77       1.3765      0.00000
     78       1.6837      0.00000
 k-point     4 :       0.0000    0.3333    0.0000
  band No.  band energies     occupation
     75      -0.7072      2.00000
     76      -0.7009      2.00000
     77       1.2511      0.00000
     78       1.4567      0.00000
 k-point     7 :       0.0000    0.2500    0.5000
  band No.  band energies     occupation
     75      -0.6478      2.00000
     76      -0.6371      2.00000
     77       1.2734      0.00000
     78       1.5353      0.00000
```

Its gap is 1.2511 − (-0.5390) = 1.790 eV, and its least direct gap among these few points 1.911 eV. The hybrid then took these settings and cycles.

```
ENCUT = 500
NBANDS = 90
GGA = PE
LHFCALC = True
HFSCREEN = 0.20787
PRECFOCK = Fast
```

```
       N       E                     dE             d eps       ncg     rms          rms(c)
DAV:   1    -0.792134932886E+02   -0.79213E+02   -0.29089E+00  1485   0.939E+00    0.920E+00
DAV:   2    -0.792547853865E+02   -0.41292E-01   -0.24223E-01  1860   0.235E+00    0.879E+00
DAV:   3    -0.792527321123E+02    0.20533E-02   -0.12150E-02  2070   0.545E-01    0.619E+00
DAV:   4    -0.792502762144E+02    0.24559E-02   -0.26244E-03  1815   0.271E-01    0.456E+00
DAV:   5    -0.792491288137E+02    0.11474E-02   -0.75810E-04  1065   0.150E-01    0.340E+00
DAV:   6    -0.792485033114E+02    0.62550E-03   -0.35489E-04   945   0.132E-01    0.254E+00
DAV:   7    -0.792481439979E+02    0.35931E-03   -0.29178E-04   915   0.133E-01    0.190E+00
DAV:   8    -0.792479389231E+02    0.20507E-03   -0.21893E-04   900   0.111E-01    0.142E+00
DAV:   9    -0.792478157072E+02    0.12322E-03   -0.15719E-04   915   0.972E-02
   1 F= -.79247816E+02 E0= -.79247816E+02  d E =-.414168E-11
```

These are its levels at every point that was run.

```
 k-point     1 :       0.0000    0.0000    0.0000
  band No.  band energies     occupation
     75      -1.5514      2.00000
     76      -1.5312      2.00000
     77       1.8194      0.00000
     78       2.1313      0.00000
 k-point     2 :       0.2500    0.0000    0.0000
  band No.  band energies     occupation
     75      -1.6756      2.00000
     76      -1.6200      2.00000
     77       2.1268      0.00000
     78       2.3110      0.00000
 k-point     3 :       0.5000    0.0000    0.0000
  band No.  band energies     occupation
     75      -1.6077      2.00000
     76      -1.6077      2.00000
     77       2.5466      0.00000
     78       2.5466      0.00000
 k-point     4 :       0.0000    0.3333    0.0000
  band No.  band energies     occupation
     75      -1.6997      2.00000
     76      -1.6835      2.00000
     77       1.6650      0.00000
     78       1.8731      0.00000
 k-point     5 :       0.2500    0.3333    0.0000
  band No.  band energies     occupation
     75      -1.6352      2.00000
     76      -1.6317      2.00000
     77       1.9416      0.00000
     78       2.0157      0.00000
 k-point     6 :       0.5000    0.3333    0.0000
  band No.  band energies     occupation
     75      -1.6474      2.00000
     76      -1.6474      2.00000
     77       2.1868      0.00000
     78       2.1868      0.00000
 k-point     7 :       0.0000    0.2500    0.5000
  band No.  band energies     occupation
     75      -1.6436      2.00000
     76      -1.6266      2.00000
     77       1.6958      0.00000
     78       1.9625      0.00000
```

The valence top lies at Γ and the conduction bottom at (0, 0.333, 0), so the gap is 1.6650 − (-1.5312) = 3.196 eV. Among these points the least direct gap is 3.322 eV, at (0, 0.25, 0.5). At the same settings the hybrid thus changes the gap by +1.406 eV. Those settings, with no rVV10, a lower cutoff and fewer points, take the gap from r²SCAN+rVV10's 1.811 to 1.790 eV, which no error bar here covers. Against the gap of the spectrum's own bands, HSE06's lies 3.1962 − 1.8112 = 1.3850 eV higher. Moving all their empty levels up by that puts their least direct gap at 1.910 + 1.385 = 3.30 eV.

For an error bar both were run again on a 3×2×1 mesh. First r²SCAN, then HSE06:

```
 k-point     1 :       0.0000    0.0000    0.0000
  band No.  band energies     occupation
     75      -0.5578      2.00000
     76      -0.5411      2.00000
     77       1.3806      0.00000
     78       1.6882      0.00000
 k-point     5 :       0.0000    0.2500    0.5000
  band No.  band energies     occupation
     75      -0.6499      2.00000
     76      -0.6391      2.00000
     77       1.2776      0.00000
     78       1.5398      0.00000
```

```
 k-point     1 :       0.0000    0.0000    0.0000
  band No.  band energies     occupation
     75      -1.5532      2.00000
     76      -1.5331      2.00000
     77       1.8206      0.00000
     78       2.1328      0.00000
 k-point     5 :       0.0000    0.2500    0.5000
  band No.  band energies     occupation
     75      -1.6457      2.00000
     76      -1.6285      2.00000
     77       1.6987      0.00000
     78       1.9660      0.00000
```

Here the gaps are 1.2776 − (-0.5411) = 1.819 eV and 1.6987 − (-1.5331) = 3.232 eV, so the hybrid's change is +1.413 eV. HSE06's gaps on the two meshes differ by |3.1962 − 3.2318| = 0.0356 eV.

Heavy atoms' orbitals make up part of the band edges, so r²SCAN was also run with spinors and spin–orbit coupling, self-consistently on a 3×2×1 mesh with the band edges' own points added. These are the edges without the coupling, and then with it, where each level holds one electron.

```
 k-point     1 :       0.0000    0.0000    0.0000
  band No.  band energies     occupation
     75      -1.0402      2.00000
     76      -1.0237      2.00000
     77       0.8944      0.00000
     78       1.2021      0.00000
 k-point     5 :       0.0000    0.2500    0.5000
  band No.  band energies     occupation
     75      -1.1328      2.00000
     76      -1.1221      2.00000
     77       0.7913      0.00000
     78       1.0537      0.00000
```

```
 k-point     1 :       0.0000    0.0000    0.0000
  band No.  band energies     occupation
    149      -1.0343      1.00000
    150      -1.0343      1.00000
    151      -1.0202      1.00000
    152      -1.0202      1.00000
    153       0.9472      0.00000
    154       0.9472      0.00000
    155       1.2487      0.00000
    156       1.2487      0.00000
 k-point     5 :       0.0000    0.2500    0.5000
  band No.  band energies     occupation
    149      -1.1254      1.00000
    150      -1.1254      1.00000
    151      -1.1168      1.00000
    152      -1.1168      1.00000
    153       0.8452      0.00000
    154       0.8452      0.00000
    155       1.1018      0.00000
    156       1.1018      0.00000
```

The gap goes from 0.7913 − (-1.0237) = 1.815 eV to 0.8452 − (-1.0202) = 1.865 eV, a change of +0.050 eV. Added to HSE06's gap, that gives 3.25 eV. The spectrum below leaves the coupling out.

#### Which transitions are allowed

A transition's oscillator strength along an axis is f = ΔE |r|² / (ħ²/2m), with r the dipole between its two states, read from VASP's file WAVEDER. It is added up over degenerate levels, for one spin. ħ²/2m is 3.810 eV Å². Here and below, physical constants are CODATA's. V1 is the highest filled band and C1 the lowest empty one. Here a transition counts as allowed if f reaches 0.05 along some axis, as forbidden if it stays under 0.001, and as weak in between. These are the lowest at the points of the further run, among those from at most the 11 highest filled bands to at most the 7 lowest empty ones, with r²SCAN+rVV10's own energies.

At (0, 0.25, 0.5):

| ΔE (eV) | From | To | r² along x, y, z (Å²) | f along x | f along y | f along z | Kind |
| --- | --- | --- | --- | --- | --- | --- | --- |
| 1.910 | V1 (F p 95%) | C1 (Xe p 48% and F p 41%) | 0.0000, 0.0169, 0.0000 | 0.0000 | 0.0085 | 0.0000 | weak |
| 1.920 | V2 (F p 95%) | C1 (Xe p 48% and F p 41%) | 0.0000, 0.0000, 0.0080 | 0.0000 | 0.0000 | 0.0040 | weak |
| 2.006 | V3 (F p 94%) | C1 (Xe p 48% and F p 41%) | 0.0000, 0.0000, 0.0000 | 0.0000 | 0.0000 | 0.0000 | forbidden |
| 2.055 | V4 (F p 95%) | C1 (Xe p 48% and F p 41%) | 0.0168, 0.0000, 0.0000 | 0.0091 | 0.0000 | 0.0000 | weak |
| 2.072 | V5 (F p 97%) | C1 (Xe p 48% and F p 41%) | 0.0000, 0.0000, 0.0000 | 0.0000 | 0.0000 | 0.0000 | forbidden |
| 2.085 | V6 (F p 94%) | C1 (Xe p 48% and F p 41%) | 0.0000, 0.0000, 0.0008 | 0.0000 | 0.0000 | 0.0004 | forbidden |
| 2.130 | V7 (F p 91%) | C1 (Xe p 48% and F p 41%) | 0.0000, 0.0023, 0.0000 | 0.0000 | 0.0013 | 0.0000 | weak |
| 2.179 | V1 (F p 95%) | C2 (Xe p 49% and F p 43%) | 0.0000, 0.0000, 0.0000 | 0.0000 | 0.0000 | 0.0000 | forbidden |
| 2.186 | V8 (F p 95%) | C1 (Xe p 48% and F p 41%) | 0.0000, 0.0000, 0.1758 | 0.0000 | 0.0000 | 0.1008 | allowed |
| 2.189 | V2 (F p 95%) | C2 (Xe p 49% and F p 43%) | 0.0000, 0.0015, 0.0000 | 0.0000 | 0.0008 | 0.0000 | forbidden |
| 2.197 | V9 (F p 97%) | C1 (Xe p 48% and F p 41%) | 0.0000, 0.0000, 0.0000 | 0.0000 | 0.0000 | 0.0000 | forbidden |
| 2.272 | V10 (F p 96%) | C1 (Xe p 48% and F p 41%) | 0.0000, 0.0000, 0.0000 | 0.0000 | 0.0000 | 0.0000 | forbidden |

At Γ:

| ΔE (eV) | From | To | r² along x, y, z (Å²) | f along x | f along y | f along z | Kind |
| --- | --- | --- | --- | --- | --- | --- | --- |
| 1.915 | V1 (F p 96%) | C1 (F p 45% and Xe p 45%) | 0.0000, 0.0000, 0.0058 | 0.0000 | 0.0000 | 0.0029 | weak |
| 1.932 | V2 (F p 96%) | C1 (F p 45% and Xe p 45%) | 0.0000, 0.0000, 0.0000 | 0.0000 | 0.0000 | 0.0000 | forbidden |
| 2.055 | V3 (F p 94%) | C1 (F p 45% and Xe p 45%) | 0.0000, 0.0000, 0.0000 | 0.0000 | 0.0000 | 0.0000 | forbidden |
| 2.127 | V4 (F p 95%) | C1 (F p 45% and Xe p 45%) | 0.0000, 0.0000, 0.0000 | 0.0000 | 0.0000 | 0.0000 | forbidden |
| 2.173 | V5 (F p 98%) | C1 (F p 45% and Xe p 45%) | 0.0000, 0.0000, 0.1453 | 0.0000 | 0.0000 | 0.0829 | allowed |
| 2.188 | V6 (F p 94%) | C1 (F p 45% and Xe p 45%) | 0.0000, 0.0033, 0.0000 | 0.0000 | 0.0019 | 0.0000 | weak |
| 2.194 | V7 (F p 89%) | C1 (F p 45% and Xe p 45%) | 0.0000, 0.0000, 0.0000 | 0.0000 | 0.0000 | 0.0000 | forbidden |
| 2.229 | V1 (F p 96%) | C2 (F p 46% and Xe p 46%) | 0.0000, 0.0000, 0.0000 | 0.0000 | 0.0000 | 0.0000 | forbidden |
| 2.245 | V2 (F p 96%) | C2 (F p 46% and Xe p 46%) | 0.0000, 0.0000, 0.0034 | 0.0000 | 0.0000 | 0.0020 | weak |
| 2.311 | V8 (F p 96%) | C1 (F p 45% and Xe p 45%) | 0.0000, 0.0000, 0.0000 | 0.0000 | 0.0000 | 0.0000 | forbidden |
| 2.328 | V9 (F p 98%) | C1 (F p 45% and Xe p 45%) | 0.0019, 0.0000, 0.0000 | 0.0011 | 0.0000 | 0.0000 | weak |
| 2.369 | V3 (F p 94%) | C2 (F p 46% and Xe p 46%) | 0.0000, 0.0000, 0.0000 | 0.0000 | 0.0000 | 0.0000 | forbidden |

The lowest transition, at (0, 0.25, 0.5), goes from F p 95% to Xe p 48% and F p 41%. It is weak, with f = 0.008 along y. The lowest allowed one at the points listed lies 0.263 eV higher, at Γ.

#### The spectrum

These are rows of VASP's imaginary part, every 0.1 eV and then every 0.5, on the 7×4×2 mesh, from just under the gap, before any shift.

```
  frequency dependent IMAGINARY DIELECTRIC FUNCTION (independent particle, no local field effects) density-density
     E(ev)      X         Y         Z        XY        YZ        ZX
    1.700000    0.000000    0.000000    0.000000    0.000000    0.000000    0.000000
    1.800000    0.000000    0.000000    0.000000    0.000000    0.000000    0.000000
    1.900000    0.000000    0.000000    0.000000    0.000000    0.000000    0.000000
    2.000000    0.005897    0.030811    0.052577    0.000000    0.000000    0.000000
    2.100000    0.061915    0.122185    0.311126    0.000000    0.000000    0.000000
    2.200000    0.129211    0.396234    1.063284    0.000000    0.000000    0.000000
    2.300000    0.093262    0.376509    1.034245    0.000000    0.000000    0.000000
    2.400000    0.082094    0.596110    1.425680    0.000000    0.000000    0.000000
    2.500000    0.078272    0.607472    1.554142    0.000000    0.000000    0.000000
    2.600000    0.109503    0.522988    1.282019    0.000000    0.000000    0.000000
    2.700000    0.074527    0.533775    1.031020    0.000000    0.000000    0.000000
    2.800000    0.045603    0.465823    0.724834    0.000000    0.000000    0.000000
    2.900000    0.026608    0.243933    0.437219    0.000000    0.000000    0.000000
    3.000000    0.015276    0.154995    0.173961    0.000000    0.000000    0.000000
    3.100000    0.008637    0.124034    0.085393    0.000000    0.000000    0.000000
    3.200000    0.003383    0.068800    0.035602    0.000000    0.000000    0.000000
    3.300000    0.025871    0.025285    0.010239    0.000000    0.000000    0.000000
    3.400000    0.032218    0.023605    0.003706    0.000000    0.000000    0.000000
    3.500000    0.040250    0.018460    0.004447    0.000000    0.000000    0.000000
    3.600000    0.038384    0.023565    0.023628    0.000000    0.000000    0.000000
    3.700000    0.037725    0.033817    0.027699    0.000000    0.000000    0.000000
    3.800000    0.042891    0.234968    0.027276    0.000000    0.000000    0.000000
    3.900000    0.030477    0.187789    0.030928    0.000000    0.000000    0.000000
    4.000000    0.040546    0.474022    0.059414    0.000000    0.000000    0.000000
    4.100000    0.051233    0.600725    0.058322    0.000000    0.000000    0.000000
    4.200000    0.063720    0.595980    0.053945    0.000000    0.000000    0.000000
    4.300000    0.068330    0.819469    0.067064    0.000000    0.000000    0.000000
    4.400000    0.045932    0.769742    0.024621    0.000000    0.000000    0.000000
    4.500000    0.038750    0.839870    0.022658    0.000000    0.000000    0.000000
    4.600000    0.018218    0.719614    0.019449    0.000000    0.000000    0.000000
    4.700000    0.011542    0.650315    0.019843    0.000000    0.000000    0.000000
    4.800000    0.008730    0.551296    0.016445    0.000000    0.000000    0.000000
    4.900000    0.006714    0.429361    0.011838    0.000000    0.000000    0.000000
    5.000000    0.005562    0.441936    0.007699    0.000000    0.000000    0.000000
    5.100000    0.003806    0.410337    0.005068    0.000000    0.000000    0.000000
    5.200000    0.002284    0.317645    0.088583    0.000000    0.000000    0.000000
    5.300000    0.745613    0.646933    0.445550    0.000000    0.000000    0.000000
    5.400000    0.209134    9.780823    0.235605    0.000000    0.000000    0.000000
    5.500000    0.299891    8.362180    0.253243    0.000000    0.000000    0.000000
    5.600000    0.346746   16.451580    0.354132    0.000000    0.000000    0.000000
    5.700000    0.498020   22.368204    0.378822    0.000000    0.000000    0.000000
    5.800000    0.485851   17.549012    0.391140    0.000000    0.000000    0.000000
    5.900000    0.351199   13.886883    0.298100    0.000000    0.000000    0.000000
    6.000000    0.203490   11.007541    0.188722    0.000000    0.000000    0.000000
    6.100000    0.139752   10.400973    0.121817    0.000000    0.000000    0.000000
    6.200000    0.105607    9.406256    0.075614    0.000000    0.000000    0.000000
    6.300000    0.073894    8.464129    0.052376    0.000000    0.000000    0.000000
    6.400000    0.062336    6.863271    0.039565    0.000000    0.000000    0.000000
    6.500000    0.072441    5.586009    0.051506    0.000000    0.000000    0.000000
    6.600000    0.085377    4.863735    0.074225    0.000000    0.000000    0.000000
    6.700000    0.120500    3.493210    0.100930    0.000000    0.000000    0.000000
    6.800000    0.134108    2.446289    0.119887    0.000000    0.000000    0.000000
    6.900000    0.140814    1.909241    0.142230    0.000000    0.000000    0.000000
    7.000000    0.167156    1.411517    0.151064    0.000000    0.000000    0.000000
    7.100000    0.178627    1.325436    0.167661    0.000000    0.000000    0.000000
    7.200000    0.156425    1.298364    0.221101    0.000000    0.000000    0.000000
    7.300000    0.181782    1.348742    0.297940    0.000000    0.000000    0.000000
    7.400000    0.182817    0.768366    0.290249    0.000000    0.000000    0.000000
    7.500000    0.224640    0.412206    0.349720    0.000000    0.000000    0.000000
    7.600000    0.231248    0.358626    0.389048    0.000000    0.000000    0.000000
    7.700000    0.273432    0.482240    0.347012    0.000000    0.000000    0.000000
    7.800000    0.393378    0.460178    0.411624    0.000000    0.000000    0.000000
    7.900000    0.415776    0.389337    0.439440    0.000000    0.000000    0.000000
    8.000000    0.427349    0.351692    0.520314    0.000000    0.000000    0.000000
    8.100000    0.418149    0.337255    0.643765    0.000000    0.000000    0.000000
    8.200000    0.506806    0.293561    0.554168    0.000000    0.000000    0.000000
    8.300000    0.638383    0.316142    0.479446    0.000000    0.000000    0.000000
    8.400000    0.700494    0.169551    0.346804    0.000000    0.000000    0.000000
    8.500000    0.828627    0.123346    0.281017    0.000000    0.000000    0.000000
    8.600000    1.007362    0.135955    0.286365    0.000000    0.000000    0.000000
    8.700000    1.166277    0.275425    0.474870    0.000000    0.000000    0.000000
    8.800000    1.121949    0.223818    0.460245    0.000000    0.000000    0.000000
    8.900000    1.173193    0.261016    0.728471    0.000000    0.000000    0.000000
    9.000000    1.084136    0.231712    0.582688    0.000000    0.000000    0.000000
    9.100000    1.302766    0.442373    0.839252    0.000000    0.000000    0.000000
    9.200000    1.358807    0.582415    0.933470    0.000000    0.000000    0.000000
    9.300000    1.345187    0.317084    0.824643    0.000000    0.000000    0.000000
    9.400000    1.545917    0.249731    0.626944    0.000000    0.000000    0.000000
    9.500000    1.898335    0.371599    0.818622    0.000000    0.000000    0.000000
    9.600000    1.687858    0.422873    0.920448    0.000000    0.000000    0.000000
    9.700000    1.651561    0.410008    0.998032    0.000000    0.000000    0.000000
    9.800000    1.608853    0.477019    1.011568    0.000000    0.000000    0.000000
    9.900000    1.474452    0.543068    1.196636    0.000000    0.000000    0.000000
   10.000000    1.526402    0.443720    1.186983    0.000000    0.000000    0.000000
   10.100000    1.870458    0.679424    1.627236    0.000000    0.000000    0.000000
   10.200000    1.688891    1.145487    1.485253    0.000000    0.000000    0.000000
   10.300000    1.541546    1.010802    1.631242    0.000000    0.000000    0.000000
   10.400000    1.636820    0.759780    1.563405    0.000000    0.000000    0.000000
   10.500000    1.474019    0.875997    1.239747    0.000000    0.000000    0.000000
   10.600000    1.509060    1.143337    1.566464    0.000000    0.000000    0.000000
   10.700000    1.420949    1.377071    1.458108    0.000000    0.000000    0.000000
   10.800000    1.337315    1.296133    1.594012    0.000000    0.000000    0.000000
   10.900000    1.536562    1.372566    1.913337    0.000000    0.000000    0.000000
   11.000000    1.650306    1.449608    1.704510    0.000000    0.000000    0.000000
   11.100000    2.027412    1.890078    1.841695    0.000000    0.000000    0.000000
   11.200000    1.729792    1.973495    1.369815    0.000000    0.000000    0.000000
   11.300000    1.778144    1.665628    1.307598    0.000000    0.000000    0.000000
   11.400000    2.071772    1.302597    1.387825    0.000000    0.000000    0.000000
   11.500000    2.015715    1.390847    1.367631    0.000000    0.000000    0.000000
   11.600000    2.216424    1.234531    1.550706    0.000000    0.000000    0.000000
   11.700000    2.143433    0.944228    1.369499    0.000000    0.000000    0.000000
   11.800000    2.180454    1.012770    1.329083    0.000000    0.000000    0.000000
   11.900000    2.229959    0.926580    2.479138    0.000000    0.000000    0.000000
   12.000000    2.238558    1.224990    1.546561    0.000000    0.000000    0.000000
   12.500000    3.062789    2.325023    2.032591    0.000000    0.000000    0.000000
   13.000000    2.554241    1.868995    3.367238    0.000000    0.000000    0.000000
   13.500000    2.408301    3.088621    2.416198    0.000000    0.000000    0.000000
   14.000000    1.648197    3.001207    1.842838    0.000000    0.000000    0.000000
   14.500000    1.257866    3.078661    1.285082    0.000000    0.000000    0.000000
   15.000000    1.438523    2.574746    1.935902    0.000000    0.000000    0.000000
   15.500000    1.623385    1.788035    1.864955    0.000000    0.000000    0.000000
   16.000000    1.467590    1.173984    1.853652    0.000000    0.000000    0.000000
   16.500000    1.200118    1.336835    1.531574    0.000000    0.000000    0.000000
   17.000000    1.601775    2.166370    1.405046    0.000000    0.000000    0.000000
   17.500000    1.584327    1.146012    1.455884    0.000000    0.000000    0.000000
   18.000000    1.752136    2.071592    1.874513    0.000000    0.000000    0.000000
   18.500000    1.654579    1.197924    2.049570    0.000000    0.000000    0.000000
   19.000000    2.016865    0.950545    1.839597    0.000000    0.000000    0.000000
   19.500000    2.394403    1.381588    2.325582    0.000000    0.000000    0.000000
   20.000000    1.858099    1.354637    1.969200    0.000000    0.000000    0.000000
   20.500000    1.465113    1.278357    1.439635    0.000000    0.000000    0.000000
   21.000000    1.580347    1.433061    1.142040    0.000000    0.000000    0.000000
   21.500000    1.179382    1.131947    1.049938    0.000000    0.000000    0.000000
   22.000000    1.182541    1.094939    1.042301    0.000000    0.000000    0.000000
   22.500000    0.965924    0.854208    1.038932    0.000000    0.000000    0.000000
   23.000000    0.927019    0.731234    0.802049    0.000000    0.000000    0.000000
   23.500000    0.937586    0.661468    0.559192    0.000000    0.000000    0.000000
```

Every transition under 30 eV was moved up by the 1.385 eV that brings the gap to HSE06's, with its dipole kept, and ε₁ was found again. That takes the mean static permittivity from 2.85 to 2.59, with principal values from 2.13 to 3.43.

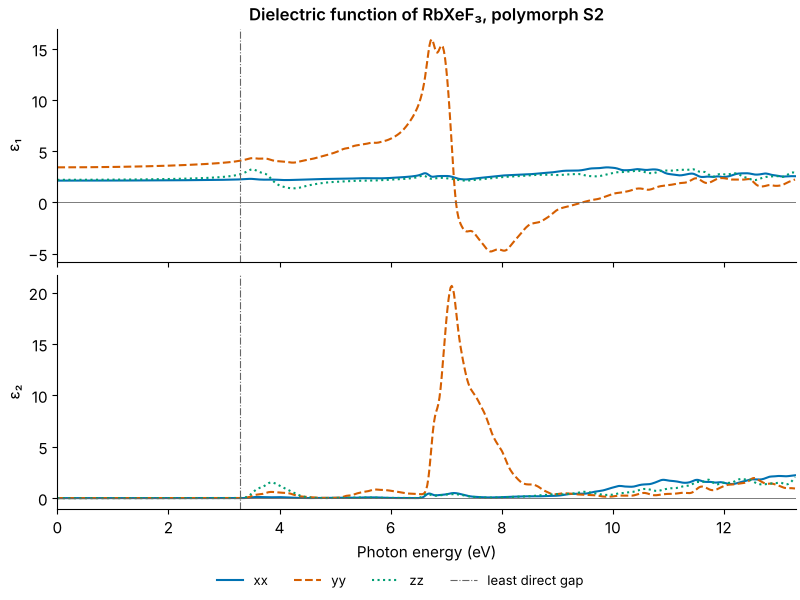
The real (top) and imaginary (bottom) diagonal parts of the dielectric tensor from independent transitions in r²SCAN+rVV10, moved up by 1.39 eV to HSE06's gap, smoothed by 0.05 eV.

The table gives the tensor that results, in the axes above, each value as a mean over 0.02 eV. The complex index is n + ik = √ε, the absorption coefficient is α = 4πk/λ, and the reflectance face on is |(√ε − 1)/(√ε + 1)|². In the table n, k and α are those of the mean of the tensor's diagonal, and R is the mean over its three principal polarisations.

| Energy (eV) | ε₁ xx | ε₁ yy | ε₁ zz | ε₂ xx | ε₂ yy | ε₂ zz | n | k | α (1/µm) | R (%) |
| --- | --- | --- | --- | --- | --- | --- | --- | --- | --- | --- |
| 0.0 | 2.13 | 3.43 | 2.21 | 0.00 | 0.00 | 0.00 | 1.609 | 0.000 | 0.00 | 5.4 |
| 0.5 | 2.13 | 3.44 | 2.21 | 0.00 | 0.00 | 0.00 | 1.610 | 0.000 | 0.00 | 5.4 |
| 1.0 | 2.14 | 3.46 | 2.22 | 0.00 | 0.00 | 0.00 | 1.615 | 0.000 | 0.00 | 5.5 |
| 1.5 | 2.15 | 3.51 | 2.25 | 0.00 | 0.00 | 0.00 | 1.624 | 0.000 | 0.00 | 5.6 |
| 2.0 | 2.16 | 3.59 | 2.29 | 0.00 | 0.00 | 0.00 | 1.637 | 0.000 | 0.00 | 5.8 |
| 2.3 | 2.17 | 3.65 | 2.32 | 0.00 | 0.00 | 0.00 | 1.648 | 0.000 | 0.00 | 5.9 |
| 2.4 | 2.18 | 3.68 | 2.34 | 0.00 | 0.00 | 0.00 | 1.652 | 0.000 | 0.00 | 6.0 |
| 2.5 | 2.18 | 3.70 | 2.35 | 0.00 | 0.00 | 0.00 | 1.657 | 0.000 | 0.00 | 6.0 |
| 2.6 | 2.18 | 3.73 | 2.37 | 0.00 | 0.00 | 0.00 | 1.662 | 0.000 | 0.00 | 6.1 |
| 2.7 | 2.19 | 3.76 | 2.40 | 0.00 | 0.00 | 0.00 | 1.668 | 0.000 | 0.00 | 6.2 |
| 2.8 | 2.20 | 3.80 | 2.42 | 0.00 | 0.00 | 0.00 | 1.675 | 0.000 | 0.00 | 6.3 |
| 2.9 | 2.20 | 3.84 | 2.46 | 0.00 | 0.00 | 0.00 | 1.683 | 0.000 | 0.00 | 6.4 |
| 3.0 | 2.21 | 3.88 | 2.50 | 0.00 | 0.00 | 0.00 | 1.692 | 0.000 | 0.00 | 6.5 |
| 3.1 | 2.22 | 3.93 | 2.55 | 0.00 | 0.00 | 0.00 | 1.704 | 0.000 | 0.00 | 6.7 |
| 3.2 | 2.23 | 3.99 | 2.63 | 0.00 | 0.00 | 0.00 | 1.718 | 0.000 | 0.00 | 6.9 |
| 3.3 | 2.25 | 4.09 | 2.77 | 0.00 | 0.01 | 0.01 | 1.742 | 0.001 | 0.05 | 7.2 |
| 3.4 | 2.28 | 4.19 | 2.95 | 0.01 | 0.03 | 0.06 | 1.773 | 0.010 | 0.34 | 7.6 |
| 3.5 | 2.32 | 4.41 | 3.36 | 0.08 | 0.19 | 0.43 | 1.835 | 0.064 | 2.26 | 8.6 |
| 3.6 | 2.25 | 4.26 | 3.07 | 0.12 | 0.38 | 0.98 | 1.792 | 0.138 | 5.02 | 8.3 |
| 3.7 | 2.22 | 4.29 | 2.86 | 0.09 | 0.39 | 1.05 | 1.773 | 0.144 | 5.39 | 8.1 |
| 3.8 | 2.22 | 4.24 | 2.66 | 0.08 | 0.63 | 1.53 | 1.757 | 0.213 | 8.19 | 8.5 |
| 3.9 | 2.23 | 4.06 | 1.96 | 0.08 | 0.59 | 1.50 | 1.672 | 0.217 | 8.58 | 7.7 |
| 4.0 | 2.20 | 4.01 | 1.62 | 0.10 | 0.52 | 1.24 | 1.627 | 0.191 | 7.73 | 7.0 |
| 4.1 | 2.18 | 3.98 | 1.47 | 0.07 | 0.53 | 0.95 | 1.604 | 0.161 | 6.69 | 6.3 |
| 4.2 | 2.19 | 3.90 | 1.37 | 0.04 | 0.45 | 0.68 | 1.582 | 0.124 | 5.27 | 5.7 |
| 4.3 | 2.20 | 3.91 | 1.39 | 0.02 | 0.22 | 0.41 | 1.583 | 0.069 | 3.01 | 5.3 |
| 4.4 | 2.22 | 4.05 | 1.50 | 0.01 | 0.15 | 0.16 | 1.610 | 0.033 | 1.48 | 5.4 |
| 4.5 | 2.24 | 4.16 | 1.64 | 0.01 | 0.12 | 0.07 | 1.637 | 0.020 | 0.90 | 5.7 |
| 4.6 | 2.27 | 4.25 | 1.75 | 0.00 | 0.06 | 0.03 | 1.661 | 0.009 | 0.41 | 6.0 |
| 4.7 | 2.28 | 4.41 | 1.84 | 0.03 | 0.02 | 0.01 | 1.687 | 0.006 | 0.28 | 6.3 |
| 4.8 | 2.29 | 4.56 | 1.91 | 0.03 | 0.02 | 0.00 | 1.709 | 0.006 | 0.29 | 6.6 |
| 4.9 | 2.30 | 4.70 | 1.98 | 0.05 | 0.02 | 0.01 | 1.730 | 0.007 | 0.37 | 6.9 |
| 5.0 | 2.30 | 4.87 | 2.01 | 0.04 | 0.02 | 0.02 | 1.749 | 0.008 | 0.42 | 7.1 |
| 5.1 | 2.31 | 5.09 | 2.04 | 0.04 | 0.04 | 0.03 | 1.773 | 0.010 | 0.50 | 7.4 |
| 5.2 | 2.31 | 5.32 | 2.07 | 0.04 | 0.32 | 0.03 | 1.799 | 0.036 | 1.87 | 7.7 |
| 5.3 | 2.33 | 5.46 | 2.10 | 0.03 | 0.19 | 0.03 | 1.817 | 0.023 | 1.25 | 7.9 |
| 5.4 | 2.35 | 5.56 | 2.11 | 0.04 | 0.48 | 0.06 | 1.828 | 0.052 | 2.87 | 8.1 |
| 5.5 | 2.37 | 5.67 | 2.12 | 0.05 | 0.61 | 0.06 | 1.841 | 0.066 | 3.65 | 8.3 |
| 5.6 | 2.33 | 5.77 | 2.13 | 0.05 | 0.61 | 0.06 | 1.848 | 0.065 | 3.70 | 8.3 |
| 5.7 | 2.37 | 5.86 | 2.13 | 0.10 | 0.93 | 0.05 | 1.861 | 0.097 | 5.62 | 8.6 |
| 5.8 | 2.35 | 5.88 | 2.17 | 0.05 | 0.78 | 0.02 | 1.863 | 0.076 | 4.45 | 8.6 |
| 5.9 | 2.36 | 6.00 | 2.19 | 0.04 | 0.80 | 0.02 | 1.877 | 0.076 | 4.55 | 8.7 |
| 6.0 | 2.39 | 6.21 | 2.22 | 0.02 | 0.72 | 0.02 | 1.901 | 0.067 | 4.07 | 9.0 |
| 6.1 | 2.42 | 6.51 | 2.25 | 0.01 | 0.64 | 0.02 | 1.931 | 0.058 | 3.57 | 9.3 |
| 6.2 | 2.46 | 6.91 | 2.28 | 0.01 | 0.53 | 0.02 | 1.971 | 0.047 | 2.94 | 9.8 |
| 6.3 | 2.50 | 7.55 | 2.32 | 0.01 | 0.43 | 0.01 | 2.031 | 0.037 | 2.34 | 10.4 |
| 6.4 | 2.55 | 8.33 | 2.38 | 0.01 | 0.44 | 0.01 | 2.102 | 0.036 | 2.33 | 11.1 |
| 6.5 | 2.63 | 9.41 | 2.47 | 0.00 | 0.40 | 0.00 | 2.200 | 0.031 | 2.05 | 12.1 |
| 6.6 | 2.85 | 11.27 | 2.81 | 0.00 | 0.31 | 0.28 | 2.376 | 0.041 | 2.77 | 14.1 |
| 6.7 | 2.48 | 16.16 | 2.21 | 0.66 | 0.92 | 0.35 | 2.639 | 0.122 | 8.29 | 15.4 |
| 6.8 | 2.57 | 13.67 | 2.35 | 0.22 | 8.89 | 0.22 | 2.562 | 0.607 | 41.84 | 16.1 |
| 6.9 | 2.58 | 15.91 | 2.41 | 0.30 | 9.02 | 0.26 | 2.705 | 0.590 | 41.29 | 16.8 |
| 7.0 | 2.58 | 13.53 | 2.37 | 0.35 | 17.27 | 0.36 | 2.716 | 1.104 | 78.30 | 18.9 |
| 7.1 | 2.54 | 5.62 | 2.30 | 0.52 | 22.21 | 0.39 | 2.444 | 1.577 | 113.46 | 20.7 |
| 7.2 | 2.33 | -1.80 | 2.20 | 0.47 | 16.43 | 0.38 | 1.836 | 1.569 | 114.49 | 20.5 |
| 7.3 | 2.25 | -2.67 | 2.15 | 0.34 | 13.50 | 0.29 | 1.631 | 1.444 | 106.81 | 19.9 |
| 7.4 | 2.25 | -2.81 | 2.12 | 0.18 | 10.78 | 0.16 | 1.459 | 1.269 | 95.18 | 19.1 |
| 7.5 | 2.33 | -2.93 | 2.19 | 0.13 | 10.19 | 0.12 | 1.424 | 1.222 | 92.92 | 19.2 |
| 7.6 | 2.39 | -3.72 | 2.25 | 0.10 | 9.19 | 0.07 | 1.312 | 1.190 | 91.66 | 19.9 |
| 7.7 | 2.45 | -4.34 | 2.30 | 0.07 | 8.25 | 0.05 | 1.210 | 1.153 | 89.99 | 20.8 |
| 7.8 | 2.51 | -4.96 | 2.37 | 0.06 | 6.52 | 0.04 | 1.044 | 1.056 | 83.52 | 22.1 |
| 7.9 | 2.57 | -4.58 | 2.43 | 0.07 | 5.41 | 0.05 | 0.997 | 0.926 | 74.14 | 22.3 |
| 8.0 | 2.62 | -4.62 | 2.47 | 0.09 | 4.76 | 0.08 | 0.950 | 0.863 | 69.99 | 23.0 |
| 8.1 | 2.65 | -4.65 | 2.51 | 0.12 | 3.26 | 0.10 | 0.820 | 0.709 | 58.22 | 25.2 |
| 8.2 | 2.68 | -3.92 | 2.54 | 0.14 | 2.40 | 0.12 | 0.842 | 0.526 | 43.71 | 25.6 |
| 8.3 | 2.71 | -3.39 | 2.56 | 0.14 | 1.84 | 0.14 | 0.886 | 0.399 | 33.55 | 26.1 |
| 8.4 | 2.74 | -2.66 | 2.60 | 0.17 | 1.36 | 0.15 | 0.987 | 0.284 | 24.22 | 26.0 |
| 8.5 | 2.75 | -2.17 | 2.65 | 0.18 | 1.31 | 0.17 | 1.069 | 0.259 | 22.32 | 24.3 |
| 8.6 | 2.80 | -2.13 | 2.69 | 0.16 | 1.22 | 0.23 | 1.086 | 0.246 | 21.47 | 24.9 |
| 8.7 | 2.83 | -2.12 | 2.69 | 0.18 | 0.94 | 0.30 | 1.086 | 0.218 | 19.24 | 26.8 |
| 8.8 | 2.90 | -1.59 | 2.70 | 0.21 | 0.69 | 0.30 | 1.169 | 0.171 | 15.26 | 26.7 |
| 8.9 | 2.92 | -1.17 | 2.73 | 0.22 | 0.37 | 0.39 | 1.230 | 0.132 | 11.89 | 28.9 |
| 9.0 | 3.00 | -0.69 | 2.65 | 0.22 | 0.37 | 0.38 | 1.293 | 0.125 | 11.39 | 24.9 |
| 9.1 | 3.09 | -0.52 | 2.71 | 0.29 | 0.48 | 0.35 | 1.334 | 0.139 | 12.85 | 20.4 |
| 9.2 | 3.10 | -0.39 | 2.75 | 0.40 | 0.45 | 0.42 | 1.357 | 0.156 | 14.57 | 18.9 |
| 9.3 | 3.09 | -0.24 | 2.76 | 0.42 | 0.39 | 0.45 | 1.376 | 0.152 | 14.31 | 17.4 |
| 9.4 | 3.12 | -0.06 | 2.81 | 0.43 | 0.35 | 0.55 | 1.407 | 0.158 | 15.01 | 14.2 |
| 9.5 | 3.20 | 0.06 | 2.62 | 0.42 | 0.32 | 0.63 | 1.409 | 0.162 | 15.57 | 11.5 |
| 9.6 | 3.32 | 0.22 | 2.55 | 0.53 | 0.29 | 0.55 | 1.435 | 0.159 | 15.48 | 8.7 |
| 9.7 | 3.33 | 0.28 | 2.53 | 0.66 | 0.30 | 0.46 | 1.441 | 0.163 | 16.04 | 7.9 |
| 9.8 | 3.37 | 0.45 | 2.60 | 0.72 | 0.17 | 0.33 | 1.469 | 0.138 | 13.72 | 6.4 |
| 9.9 | 3.46 | 0.65 | 2.79 | 0.87 | 0.13 | 0.29 | 1.523 | 0.142 | 14.24 | 5.9 |
| 10.0 | 3.38 | 0.84 | 2.88 | 1.02 | 0.15 | 0.30 | 1.546 | 0.158 | 15.98 | 5.7 |
| 10.1 | 3.31 | 0.93 | 2.96 | 1.23 | 0.27 | 0.50 | 1.565 | 0.213 | 21.80 | 6.0 |
| 10.2 | 3.11 | 1.01 | 2.96 | 1.10 | 0.22 | 0.45 | 1.549 | 0.191 | 19.71 | 5.6 |
| 10.3 | 3.12 | 1.10 | 2.95 | 1.12 | 0.23 | 0.62 | 1.560 | 0.210 | 21.88 | 5.7 |
| 10.4 | 3.27 | 1.34 | 3.11 | 1.12 | 0.27 | 0.62 | 1.618 | 0.207 | 21.80 | 6.2 |
| 10.5 | 3.22 | 1.36 | 3.06 | 1.30 | 0.46 | 0.82 | 1.618 | 0.266 | 28.28 | 6.6 |
| 10.6 | 3.14 | 1.21 | 2.89 | 1.34 | 0.54 | 0.91 | 1.580 | 0.294 | 31.59 | 6.4 |
| 10.7 | 3.23 | 1.28 | 2.84 | 1.36 | 0.29 | 0.83 | 1.587 | 0.260 | 28.21 | 6.2 |
| 10.8 | 3.19 | 1.52 | 2.97 | 1.55 | 0.26 | 0.62 | 1.620 | 0.250 | 27.38 | 6.5 |
| 10.9 | 2.95 | 1.61 | 3.10 | 1.85 | 0.37 | 0.81 | 1.628 | 0.310 | 34.22 | 7.1 |
| 11.0 | 2.77 | 1.68 | 3.11 | 1.68 | 0.43 | 0.93 | 1.619 | 0.312 | 34.82 | 7.0 |
| 11.1 | 2.72 | 1.78 | 3.06 | 1.66 | 0.42 | 0.96 | 1.618 | 0.314 | 35.28 | 7.0 |
| 11.2 | 2.60 | 1.89 | 3.23 | 1.59 | 0.47 | 1.08 | 1.636 | 0.319 | 36.27 | 7.3 |
| 11.3 | 2.70 | 1.89 | 3.16 | 1.46 | 0.52 | 1.19 | 1.639 | 0.322 | 36.82 | 7.2 |
| 11.4 | 2.81 | 2.12 | 3.24 | 1.53 | 0.46 | 1.21 | 1.681 | 0.317 | 36.65 | 7.8 |
| 11.5 | 2.69 | 2.49 | 3.18 | 1.86 | 0.83 | 1.66 | 1.721 | 0.421 | 49.07 | 9.3 |
| 11.6 | 2.44 | 2.11 | 2.97 | 1.64 | 1.18 | 1.50 | 1.643 | 0.437 | 51.42 | 8.4 |
| 11.7 | 2.57 | 1.82 | 3.16 | 1.55 | 0.96 | 1.87 | 1.648 | 0.443 | 52.58 | 8.5 |
| 11.8 | 2.42 | 2.09 | 2.40 | 1.56 | 0.76 | 1.49 | 1.571 | 0.404 | 48.30 | 7.3 |
| 11.9 | 2.65 | 2.37 | 2.82 | 1.56 | 0.92 | 1.30 | 1.661 | 0.379 | 45.76 | 8.1 |
| 12.0 | 2.41 | 2.37 | 2.70 | 1.45 | 1.17 | 1.53 | 1.635 | 0.423 | 51.39 | 8.2 |
| 12.1 | 2.54 | 2.23 | 2.75 | 1.40 | 1.35 | 1.47 | 1.640 | 0.428 | 52.51 | 8.3 |
| 12.2 | 2.79 | 2.26 | 2.89 | 1.38 | 1.32 | 1.62 | 1.682 | 0.428 | 52.90 | 8.8 |
| 12.3 | 2.83 | 2.24 | 2.64 | 1.52 | 1.43 | 1.91 | 1.675 | 0.483 | 60.26 | 9.3 |
| 12.4 | 2.85 | 2.25 | 2.49 | 1.66 | 1.49 | 1.74 | 1.663 | 0.490 | 61.62 | 9.3 |
| 12.5 | 2.73 | 2.30 | 2.16 | 1.90 | 2.03 | 1.77 | 1.651 | 0.574 | 72.77 | 10.3 |
| 12.6 | 2.71 | 1.56 | 2.21 | 1.81 | 1.86 | 1.33 | 1.564 | 0.533 | 68.10 | 9.1 |
| 12.7 | 2.81 | 1.49 | 2.43 | 1.80 | 1.53 | 1.33 | 1.578 | 0.493 | 63.49 | 8.7 |
| 12.8 | 2.81 | 1.77 | 2.55 | 2.13 | 1.35 | 1.42 | 1.622 | 0.503 | 65.26 | 9.0 |
| 12.9 | 2.63 | 1.61 | 2.52 | 2.04 | 1.39 | 1.39 | 1.584 | 0.507 | 66.23 | 8.7 |
| 13.0 | 2.53 | 1.65 | 2.58 | 2.14 | 1.20 | 1.60 | 1.588 | 0.519 | 68.39 | 8.8 |
| 13.1 | 2.49 | 1.82 | 2.48 | 2.10 | 0.93 | 1.28 | 1.573 | 0.456 | 60.59 | 7.9 |
| 13.2 | 2.56 | 2.07 | 2.93 | 2.18 | 1.01 | 1.38 | 1.654 | 0.461 | 61.68 | 8.9 |
| 13.5 | 2.33 | 2.73 | 2.50 | 2.70 | 1.67 | 1.88 | 1.702 | 0.613 | 83.84 | 11.5 |
| 14.0 | 1.28 | 1.64 | 2.78 | 2.99 | 3.16 | 2.18 | 1.623 | 0.855 | 121.32 | 15.4 |
| 14.5 | 1.16 | 1.94 | 1.58 | 2.23 | 1.55 | 3.09 | 1.472 | 0.778 | 114.35 | 12.6 |
| 15.0 | 0.55 | 1.24 | 1.07 | 1.90 | 2.19 | 1.98 | 1.262 | 0.802 | 121.87 | 12.7 |
| 15.5 | 0.68 | 1.06 | 0.74 | 1.53 | 2.93 | 1.59 | 1.225 | 0.823 | 129.36 | 12.8 |
| 16.0 | 1.24 | 0.72 | 1.62 | 1.44 | 3.03 | 1.30 | 1.315 | 0.732 | 118.69 | 11.0 |
| 16.5 | 1.29 | -0.53 | 1.27 | 1.55 | 2.07 | 1.90 | 1.148 | 0.801 | 133.99 | 15.2 |
| 17.0 | 1.04 | -0.21 | 1.50 | 1.76 | 1.53 | 2.01 | 1.164 | 0.760 | 131.01 | 14.2 |
| 17.5 | 1.06 | 0.26 | 0.95 | 1.55 | 1.18 | 2.15 | 1.130 | 0.721 | 127.84 | 11.5 |
| 18.0 | 1.05 | 0.71 | 0.75 | 1.24 | 1.35 | 1.70 | 1.116 | 0.641 | 116.86 | 8.8 |
| 18.5 | 1.01 | -0.01 | 1.13 | 1.44 | 1.23 | 1.45 | 1.063 | 0.646 | 121.18 | 11.0 |
| 19.0 | 0.98 | 0.92 | 1.16 | 1.80 | 1.49 | 1.47 | 1.205 | 0.659 | 126.84 | 9.0 |
| 19.5 | 0.80 | 0.01 | 1.41 | 2.01 | 1.77 | 2.13 | 1.192 | 0.826 | 163.32 | 14.6 |
| 20.0 | 0.79 | 0.25 | 1.03 | 1.34 | 1.27 | 2.21 | 1.104 | 0.728 | 147.62 | 11.6 |
| 20.5 | 0.67 | 0.39 | 0.66 | 1.84 | 0.92 | 1.93 | 1.058 | 0.740 | 153.72 | 11.7 |
| 21.0 | 0.32 | 0.57 | 0.17 | 1.98 | 1.21 | 2.15 | 1.040 | 0.855 | 182.01 | 14.8 |
| 21.5 | 0.42 | 0.45 | -0.01 | 2.18 | 1.61 | 2.01 | 1.059 | 0.913 | 198.95 | 16.6 |
| 22.0 | 0.16 | 0.36 | -0.19 | 1.47 | 1.36 | 1.37 | 0.870 | 0.805 | 179.39 | 16.4 |
| 22.5 | 0.06 | 0.00 | 0.03 | 1.59 | 1.42 | 1.34 | 0.860 | 0.841 | 191.84 | 17.5 |
| 23.0 | 0.06 | -0.11 | -0.03 | 1.18 | 1.05 | 1.07 | 0.733 | 0.749 | 174.69 | 17.9 |
| 23.5 | -0.12 | -0.08 | -0.08 | 1.24 | 1.13 | 0.99 | 0.718 | 0.780 | 185.82 | 19.4 |
| 24.0 | -0.01 | -0.15 | -0.02 | 1.00 | 0.85 | 0.91 | 0.656 | 0.701 | 170.53 | 19.0 |
| 24.5 | -0.10 | -0.05 | -0.16 | 0.79 | 0.69 | 0.70 | 0.563 | 0.648 | 160.91 | 21.4 |
| 25.0 | -0.21 | -0.03 | 0.05 | 0.74 | 0.71 | 0.56 | 0.554 | 0.607 | 153.81 | 20.3 |

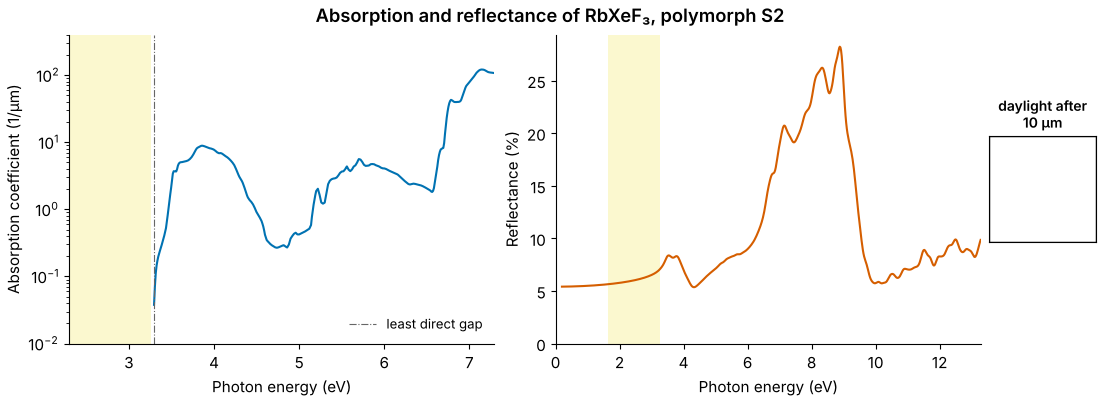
The absorption coefficient of the mean permittivity (left), and the reflectance face on as a mean over polarisations, smoothed by 0.05 eV (middle), moved up by 1.39 eV to HSE06's gap. Yellow marks the visible range. The square is the colour of daylight after 10 µm of the crystal, with no loss to reflection.

Daylight that has passed 10 µm of the crystal has the CIELAB coordinates L* 100, a* 0, b* 0, which is colourless. With no shift it has L* 24, a* 64, b* 41, which is dark red. Daylight and the eye are the CIE's standards, D65 and the observer of 1931. Excitons, which are left out, absorb below the gap, and so could colour it.

These are the most prominent peaks of the mean ε₂ between bands below 13 eV, after smoothing by 0.1 eV. The shares are those of the transitions within 0.25 eV of each, by the shells on which they start and end.

| Energy (eV) | ε₂ | Largest shares |
| --- | --- | --- |
| 3.88 | 0.68 | F p → Xe p 48% and F p → F p 38% |
| 5.74 | 0.30 | F p → Xe p 26%, Xe p → Xe p 24% and F p → F p 21% |
| 7.10 | 6.40 | F p → Xe p 46% and F p → F p 35% |

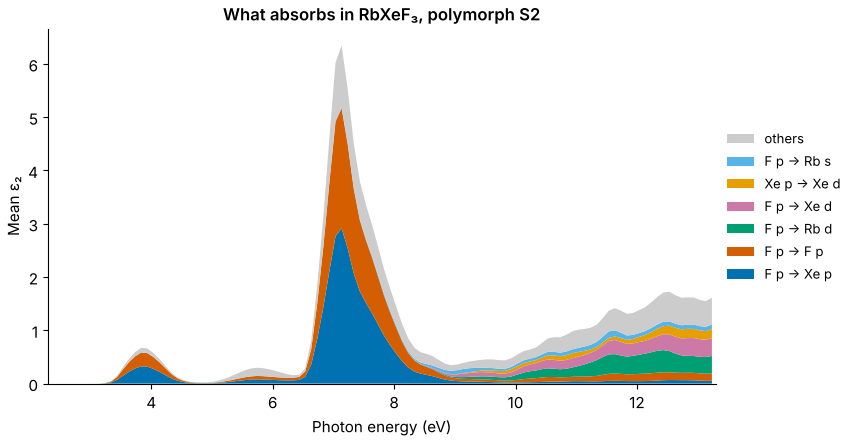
The mean ε₂, moved up by 1.39 eV to HSE06's gap, smoothed by 0.1 eV and split by the shells on which its transitions start and end. The shares are those at the coarser mesh's points, by the states' weights in the atoms' spheres.

#### Energy loss and films

A fast electron loses energy in proportion to −Im(1/ε), which peaks at a plasmon, where ε₁ passes through zero. A peak at which ε₁ stays far from zero comes from transitions between bands, and the main plasmon can lie above the range shown. Local fields, which are left out, move such peaks, and transitions above 30 eV count here only by their static part. The curve is highest near the end of its range, and isn't reliable there, since local fields can damp such a rise strongly and the calculated bands are running out.

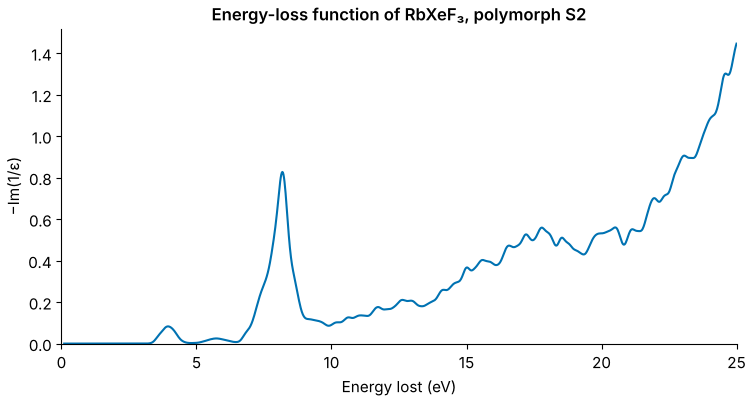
The loss function of the mean permittivity, as fast electrons would see it at small angles, moved up by 1.39 eV to HSE06's gap, smoothed by 0.1 eV.

| Peak (eV) | −Im(1/ε) | ε₁ there | ε₂ there |
| --- | --- | --- | --- |
| 8.18 | 0.83 | 0.39 | 0.91 |

A free-standing film of thickness d passes the share |(1 − r²) e^(iδ) / (1 − r² e^(2iδ))|² of the light, with r = (√ε − 1)/(√ε + 1) and δ = 2π √ε d/λ. The table gives it in %, for the mean permittivity.

| Wavelength (nm) | 50 nm | 200 nm | 1000 nm |
| --- | --- | --- | --- |
| 193 | 81.3 | 42.0 | 7.9 |
| 248 | 80.4 | 83.4 | 60.6 |
| 355 | 65.3 | 62.8 | 11.7 |
| 405 | 77.6 | 81.9 | 78.6 |
| 486 | 82.3 | 81.1 | 93.2 |
| 589 | 86.5 | 96.8 | 79.8 |
| 656 | 88.5 | 100.0 | 99.9 |
| 1064 | 95.0 | 81.8 | 99.6 |
| 1550 | 97.5 | 81.3 | 98.5 |
| 2500 | 99.0 | 88.6 | 86.8 |

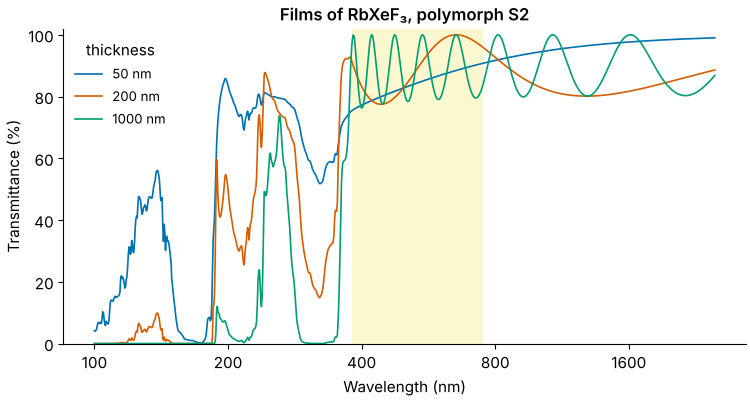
The transmittance of free-standing films of fine grains, with their interference fringes, moved up by 1.39 eV to HSE06's gap. Yellow marks the visible range.

#### Refractive index

Under the gap the principal indices are the roots of the tensor's eigenvalues, and the birefringence is the greatest less the least. The lattice's part, which lowers the index in the infrared, is left out.

| Wavelength (nm) | Least | Middle | Greatest | Mean | Birefringence |
| --- | --- | --- | --- | --- | --- |
| 405 | 1.489 | 1.591 | 1.977 | 1.686 | 0.488 |
| 486 | 1.477 | 1.537 | 1.928 | 1.647 | 0.451 |
| 589 | 1.471 | 1.515 | 1.900 | 1.629 | 0.429 |
| 656 | 1.469 | 1.508 | 1.890 | 1.622 | 0.421 |
| 1064 | 1.463 | 1.494 | 1.865 | 1.607 | 0.402 |
| 1550 | 1.461 | 1.489 | 1.858 | 1.603 | 0.397 |
| 2500 | 1.460 | 1.487 | 1.854 | 1.600 | 0.394 |
| 5000 | 1.460 | 1.486 | 1.852 | 1.599 | 0.392 |

The Abbe number is (n₅₈₉ − 1)/(n₄₈₆ − n₆₅₆) = 0.6288/0.02519 = 25. Infrared phonons and excitons, which are missing, would both lower it.

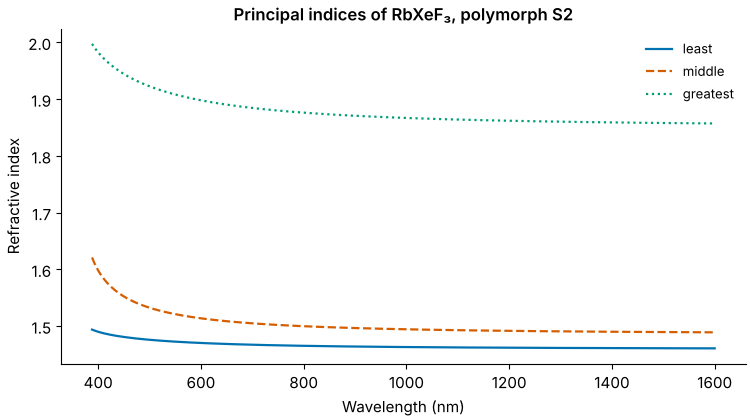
The three principal refractive indices where the crystal doesn't absorb by direct transitions, moved up by 1.39 eV to HSE06's gap. The lattice's part is left out.

Up to 2.47 eV the mean permittivity fits Sellmeier's form n² = 2.0643 + 0.5244 λ²/(λ² − 0.05626), with λ in µm, and misses by 1.4e-04 as a root mean square. From it come the group index, n − λ dn/dλ, and the dispersion of the group velocity, λ³/(2πc²) d²n/dλ². The lattice's part, which turns the dispersion negative in the infrared, is left out.

| Wavelength (nm) | Index | Group index | Dispersion (fs²/mm) |
| --- | --- | --- | --- |
| 589 | 1.640 | 1.714 | 287 |
| 656 | 1.633 | 1.689 | 230 |
| 1064 | 1.617 | 1.635 | 108 |
| 1550 | 1.613 | 1.621 | 68 |
| 2500 | 1.610 | 1.613 | 40 |

#### Excitons

The gap is indirect, so this is the exciton between the two band edges, and not the one that light makes directly. The band structure's run gave the edges' curvatures along x, y and z, as inverse masses in units of the free electron's: 0.241, 0.535, 0.000 for holes and 0.567, 0.530, 0.010 for electrons. Their means are 0.259 and 0.369, so the reduced mass is μ = 1/(0.259 + 0.369) = 1.593. With the electronic permittivity ε = 2.59, the hydrogen model binds an exciton by 13.606 eV × μ/ε² = 3235 meV, at a radius of 0.529 Å × ε/μ = 0.9 Å. That radius is under 8 Å, the least at which the model is trusted here, so the number only says that the exciton is tightly bound.

#### As a solar absorber

A film of thickness d with a mirror behind it absorbs the share 1 − exp(−2αd) of each energy in the standard spectrum AM1.5G (ASTM G173, 1000 W/m²), which gives its short-circuit current J. Its dark current is taken as the emission of a perfect absorber with its gap of 3.1962 eV, without spin–orbit coupling, at 300 K: J₀ = 2πq (kT)³ (x² + 2x + 2) exp(−x)/(h³c²) = 8.60e-48 mA/cm², with q the electron's charge and x the gap over kT. So a weak edge lowers the current, and isn't allowed to raise the open-circuit voltage, V = kT ln(J/J₀ + 1)/q. The efficiency is the greatest power on the diode's curve, J × V × the fill factor, over the sunlight's. All the sunlight above the gap would give 1.1 mA/cm² and 2.8%, which is Shockley and Queisser's limit. Defects, reflection and transport are left out.

| Thickness (nm) | J (mA/cm²) | Share of the light above the gap (%) | V (V) | Fill factor | Efficiency (%) |
| --- | --- | --- | --- | --- | --- |
| 50 | 0.20 | 19 | 2.760 | 0.947 | 0.5 |
| 100 | 0.32 | 30 | 2.772 | 0.947 | 0.8 |
| 200 | 0.44 | 42 | 2.781 | 0.948 | 1.2 |
| 500 | 0.56 | 53 | 2.787 | 0.948 | 1.5 |
| 1000 | 0.63 | 59 | 2.790 | 0.948 | 1.7 |
| 2000 | 0.71 | 66 | 2.793 | 0.948 | 1.9 |
| 5000 | 0.79 | 74 | 2.795 | 0.948 | 2.1 |

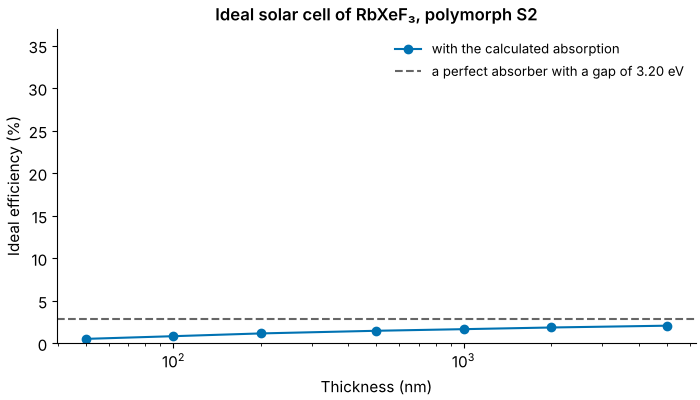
An ideal solar cell's efficiency against the film's thickness, with two passes of the light and a perfect absorber's dark current.

#### Error bars

Each value was found again from the coarser mesh's spectrum, and with the gap raised by its own error bar. Its error bar is the root of the sum of the two changes' squares. That covers the sampling of the Brillouin zone alone. The last column has each value with r²SCAN+rVV10's own gap, and so shows how much it hangs on the functional. Neither covers excitons, local fields or the lattice's motion.

|  | Finer mesh | Coarser mesh | Gap raised by its error bar | ± | With no shift |
| --- | --- | --- | --- | --- | --- |
| Mean electronic permittivity after the shift | 2.589 | 2.603 | 2.583 | 0.015 | 2.853 |
| Least principal permittivity | 2.130 | 2.136 | 2.127 | 0.007 | 2.258 |
| Greatest principal permittivity | 3.427 | 3.459 | 3.417 | 0.033 | 3.899 |
| Mean index at 589 nm | 1.6288 | 1.6331 | 1.6265 | 0.0049 | – |
| Birefringence at 589 nm without local fields | 0.4292 | 0.4357 | 0.4269 | 0.0069 | – |
| Abbe number | 25.0 | 25.0 | 25.6 | 0.6 | – |
| Energy at which absorption first reaches 1 per µm (eV) | 3.464 | 3.430 | 3.500 | 0.050 | 2.102 |
| Absorption 0.5 eV above the least direct gap (1/µm) | 8.02 | 6.94 | 8.11 | 1.08 | 5.00 |
| Absorption 1 eV above the least direct gap (1/µm) | 3.10 | 3.01 | 3.12 | 0.09 | 2.04 |
| Ideal solar efficiency of a 500 nm film (%) | 1.48 | 1.48 | 1.34 | 0.15 | 15.96 |
| Ideal solar efficiency of a 2 µm film (%) | 1.87 | 1.70 | 1.70 | 0.24 | 19.73 |
| Solar limit of a perfect absorber with the same gap (%) | 2.84 | 2.84 | 2.66 | 0.18 | 26.94 |
| Reflectance at 589 nm (%) | 5.82 | 5.88 | 5.79 | 0.07 | 9.03 |

The error bar of HSE06's gaps is the 0.0356 eV between its two meshes, and covers the mesh alone.

#### Limits

The least gap is 0.10 eV under the least direct one, and absorption between the two, which needs a phonon, is left out.

The shift rests on HSE06. Another hybrid can give another gap, which the error bars don't cover.

The exciton's radius is too small for the hydrogen model, so its binding is only a rough size.

Local fields differ between the axes, so they can change the birefringence by far more than its error bar here. A self-consistent response to a field includes them, and this spectrum doesn't.

HSE06's gap may not have fully settled, since a run with more cycles gives a slightly different one. The error bars don't cover that.



Further known sources of error: the limited number of empty bands; the electrons' incomplete convergence.

## The gap against temperature of RbXeF3 in polymorph S2

Structure: S2 (Pmmn), 20 atoms

Atoms move even at 0 K, and that moves the band edges. The shift is found here by freezing the motion. In a supercell every phonon is given its root mean square amplitude at a temperature, with a random sign, and DFT gives the levels of that one arrangement. Each pattern of signs is calculated forward and reversed, which cancels every term that is odd in the displacements, and several patterns show how much is left of the cross terms between modes. The same signs serve at every temperature. Freezing the atoms is sound between levels that lie far more than a phonon's energy apart, and is rough for closer ones.

The levels are from VASP with r²SCAN+rVV10 at a cutoff of 500 eV. The density is summed at the one wave vector (¼, ¼, ¼) of the supercell, which can split degenerate levels a little, and the wave vectors of the band edges are added with no weight. The weighted point alone sets the Fermi level, so the occupations that VASP prints at the others mean nothing, and the edges are found by counting bands. Only differences from the same supercell at rest are used. A single edge's shift is measured from the cell's mean electrostatic potential, and only the gap's is free of that reference.

### The supercells and their phonons

A displaced supercell samples only the phonons whose waves fit it, so it should be wide in every direction. Among the multiples of the cell of its size, the roundest was taken, and a smaller one to show how much the size matters.

| Supercell | Atoms | Rows, in the cell's vectors | Lengths (Å) | Volume (Å³) |
| --- | --- | --- | --- | --- |
| Main | 120 | −3 −1 0; −3 1 0; 0 0 −1 | 13.58, 13.58, 15.34 | 2472 |
| Small | 60 | −1 −1 0; −2 1 0; 0 0 −1 | 7.91, 10.41, 15.34 | 1236 |

The phonons come from PET-MAD, a potential learned from r²SCAN, which is the one meant here unless another is named, by displacements of 0.02 Å at DFT's lattice. Its atoms were first relaxed, and moved by at most 0.075 Å. The modes are then laid on DFT's own positions. The main supercell has 357 modes besides the translations, all real. Their frequencies in THz are:

```
0.90 0.91 1.11 1.14 1.14 1.14 1.18 1.18 1.24 1.24 1.32 1.32 1.33 1.33 1.35 1.35
1.45 1.45 1.45 1.46 1.46 1.46 1.46 1.46 1.52 1.52 1.53 1.53 1.54 1.61 1.61 1.63
1.63 1.67 1.67 1.70 1.71 1.72 1.73 1.75 1.79 1.80 1.80 1.81 1.81 1.84 1.84 1.87
1.87 1.87 1.87 1.88 1.90 1.90 1.92 1.92 1.93 1.94 1.94 1.98 1.98 2.05 2.05 2.05
2.08 2.08 2.08 2.09 2.10 2.10 2.10 2.10 2.15 2.15 2.16 2.16 2.17 2.17 2.18 2.18
2.21 2.23 2.24 2.28 2.28 2.33 2.33 2.33 2.33 2.34 2.34 2.36 2.40 2.42 2.43 2.44
2.52 2.54 2.54 2.54 2.54 2.54 2.54 2.54 2.55 2.55 2.55 2.55 2.55 2.59 2.59 2.63
2.65 2.65 2.65 2.65 2.68 2.75 2.75 2.77 2.77 2.79 2.79 2.82 2.82 2.84 2.89 2.89
2.90 2.90 2.94 2.94 2.96 2.98 2.98 2.99 3.01 3.01 3.06 3.06 3.14 3.19 3.20 3.20
3.20 3.21 3.28 3.28 3.28 3.28 3.29 3.29 3.29 3.33 3.39 3.39 3.40 3.40 3.42 3.42
3.49 3.52 3.52 3.53 3.54 3.55 3.58 3.60 3.63 3.72 3.72 3.75 3.76 3.79 3.79 3.79
3.81 3.81 3.85 3.88 3.92 3.92 4.04 4.04 4.06 4.06 4.10 4.10 4.10 4.24 4.30 4.40
4.40 4.41 4.41 4.47 4.47 4.52 4.52 4.57 4.57 4.66 4.67 4.67 4.70 4.79 4.80 4.80
4.85 4.89 4.93 4.93 4.94 4.94 5.09 5.13 5.15 5.15 5.22 5.22 5.22 5.22 5.27 5.27
5.33 5.33 5.34 5.34 5.40 5.68 5.72 5.83 5.85 5.85 5.93 5.93 5.95 5.96 5.99 6.01
6.01 6.14 6.14 6.17 6.20 6.23 6.25 6.26 6.26 6.27 6.27 6.27 6.29 6.30 6.30 6.49
6.49 6.51 6.56 6.56 6.57 6.57 6.58 6.58 6.58 6.58 6.65 6.65 6.66 6.66 6.68 6.76
6.76 6.77 6.77 6.80 6.80 6.87 6.87 6.87 6.88 6.88 6.88 6.97 6.99 6.99 7.00 7.03
7.03 7.12 7.12 7.20 7.20 7.21 7.26 7.29 7.33 7.40 7.40 7.44 7.44 7.44 7.44 7.50
7.50 7.52 7.52 7.89 7.94 13.62 13.72 13.74 13.74 13.75 13.79 13.79 13.82 13.84 13.84 13.85
13.85 13.94 13.94 13.97 13.98 13.98 14.00 14.01 14.06 14.15 14.15 14.18 14.18 14.19 14.19 14.24
14.24 14.31 14.31 14.35 14.49 14.50 14.61 14.61 14.71 14.73 15.02 15.05 15.11 15.21 15.21 15.22
15.22 15.91 15.91 15.92 15.92
```

A mode of angular frequency ω has the mean square amplitude σ² = (ħ/2ω) coth(ħω/2kT), in coordinates weighted by the square root of the mass. Summed over the modes, that gives each element's root mean square displacement along one axis, in pm:

| T (K) | F | Rb | Xe |
| --- | --- | --- | --- |
| 0 | 7.5 | 4.9 | 4.2 |
| 75 | 8.8 | 6.5 | 6.1 |
| 150 | 11.2 | 8.6 | 8.3 |
| 300 | 15.2 | 12.0 | 11.6 |
| 600 | 21.2 | 16.9 | 16.3 |

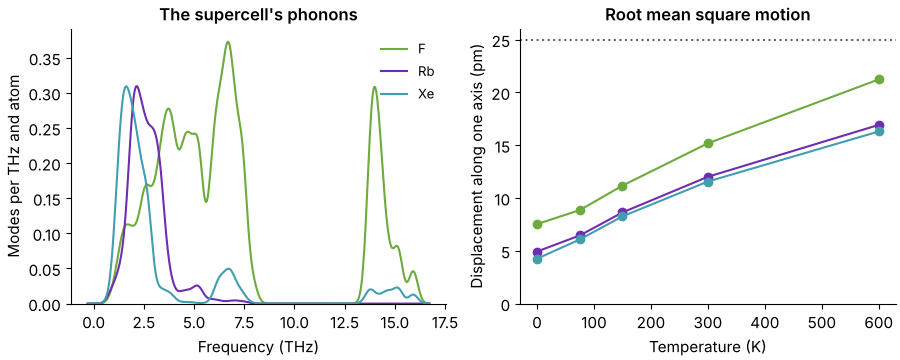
The phonons from which the supercell of 120 atoms is displaced, divided among the elements by their shares of each mode's kinetic energy (left), and each element's harmonic motion (right). Temperatures at which any element passes the dotted line aren't used.

Harmonic motion is taken as a guide only up to 25 pm, and the supercells are displaced as at 0, 300 and 600 K.

### The main supercell, of 120 atoms

At rest its 912 electrons fill 456 bands. VASP's settings, its cycles and its levels round the gap were:

```
ENCUT = 500
EDIFF = 3.6e-05
NBANDS = 564
ISMEAR = 0
SIGMA = 0.02
METAGGA = R2SCAN
LUSE_VDW = True
BPARAM = 11.95
CPARAM = 0.0093
ISYM = -1
```

```
       N       E                     dE             d eps       ncg     rms          rms(c)
DAV:   1    -0.132723512521E+04   -0.13272E+04   -0.22701E+01  4440   0.117E+01    0.752E+01
DAV:   2    -0.132681760430E+04    0.41752E+00   -0.35014E+00  5220   0.480E+00    0.111E+01
DAV:   3    -0.132682682894E+04   -0.92246E-02   -0.38380E-01  5550   0.118E+00    0.135E+01
DAV:   4    -0.132682677541E+04    0.53526E-04   -0.27551E-02  5640   0.392E-01    0.996E+00
DAV:   5    -0.132681573603E+04    0.11039E-01   -0.62048E-02  5175   0.695E-01    0.763E+00
DAV:   6    -0.132681312103E+04    0.26150E-02   -0.12473E-02  5280   0.263E-01    0.401E+00
DAV:   7    -0.132681314129E+04   -0.20253E-04   -0.44191E-03  6030   0.959E-02    0.336E-01
DAV:   8    -0.132681306236E+04    0.78930E-04   -0.39277E-04  4785   0.498E-02    0.772E-01
DAV:   9    -0.132681292489E+04    0.13747E-03   -0.33655E-04  4755   0.600E-02    0.460E-01
DAV:  10    -0.132681289206E+04    0.32834E-04   -0.21436E-04  3840   0.323E-02    0.691E-02
DAV:  11    -0.132681286905E+04    0.23003E-04   -0.41741E-05  2610   0.186E-02    0.850E-02
DAV:  12    -0.132681288731E+04   -0.18262E-04   -0.26628E-05  2475   0.209E-02
   1 F= -.13268129E+04 E0= -.13268129E+04  d E =-.734060E-32
```

```
 k-point     2 :       0.0000    0.0000    0.0000
  band No.  band energies     occupation
    451      -0.6827      2.00000
    452      -0.6827      2.00000
    453      -0.6681      2.00000
    454      -0.6681      2.00000
    455      -0.5731      2.00000
    456      -0.5566      2.00000
    457       1.3587      0.00000
    458       1.4082      0.00000
    459       1.4082      0.00000
    460       1.4082      0.00000
    461       1.4082      0.00000
    462       1.6218      0.00000
 k-point     3 :      -0.2500    0.2500   -0.5000
  band No.  band energies     occupation
    451      -0.6640      2.00000
    452      -0.6570      2.00000
    453      -0.6570      2.00000
    454      -0.6557      2.00000
    455      -0.6459      2.00000
    456      -0.6459      2.00000
    457       1.2544      0.00000
    458       1.3952      0.00000
    459       1.3952      0.00000
    460       1.5220      0.00000
    461       1.5906      0.00000
    462       1.5906      0.00000
```
The first 26 valence levels, from the gap outwards: −0.5566 −0.5731 −0.6681 −0.6681 −0.6827 −0.6827 −0.6959 −0.7081 −0.7081 −0.7081 −0.7081 −0.7245 −0.7245 −0.7406 −0.7406 −0.7406 −0.7406 −0.7455 −0.7455 −0.7559 −0.7559 −0.7679 −0.7679 −0.7690 −0.7763 −0.7763

In the supercell's zone the valence edge lies at Γ, and the conduction edge at (−0.25, 0.25, −0.5). The gap at rest is 1.2544 − (−0.5566) = 1.8110 eV, the energy is −1326.8129 eV, and the root mean square force 0.027 eV/Å.

Vibrations mix levels that are closer than a phonon's energy, which here reaches 66 meV. So each edge is followed as the mean of a group of levels, cut off at the widest spacing that starts within 66 meV of the edge and ends beyond 35 meV. That is the mean of 2 levels within 0.017 eV for the valence edge, at −0.5649 eV, and one level for the conduction edge, at 1.2544 eV. Their separation at rest is 1.8193 eV, and its change is taken as the gap's shift.

#### Main supercell at 0 K

Pattern 1, forward: 12 cycles, energy −1324.9658 eV, root mean square force 0.367 eV/Å.

```
 k-point     2 :       0.0000    0.0000    0.0000
  band No.  band energies     occupation
    451      -0.6056      2.00000
    452      -0.5916      2.00000
    453      -0.5724      2.00000
    454      -0.5574      2.00000
    455      -0.5345      2.00000
    456      -0.4862      2.00000
    457       0.9633      0.00000
    458       1.1336      0.00000
    459       1.2198      0.00000
    460       1.3193      0.00000
    461       1.3438      0.00000
    462       1.3945      0.00000
 k-point     3 :      -0.2500    0.2500   -0.5000
  band No.  band energies     occupation
    451      -0.6094      2.00000
    452      -0.5954      2.00000
    453      -0.5919      2.00000
    454      -0.5619      2.00000
    455      -0.5290      2.00000
    456      -0.5107      2.00000
    457       1.0014      0.00000
    458       1.1526      0.00000
    459       1.2863      0.00000
    460       1.3296      0.00000
    461       1.4335      0.00000
    462       1.4623      0.00000
```
The first 26 valence levels, from the gap outwards: −0.4862 −0.5345 −0.5574 −0.5724 −0.5916 −0.6056 −0.6308 −0.6328 −0.6489 −0.6605 −0.6634 −0.6752 −0.6815 −0.6934 −0.7066 −0.7104 −0.7195 −0.7234 −0.7341 −0.7510 −0.7545 −0.7643 −0.7773 −0.7795 −0.7895 −0.7977

Pattern 1, reversed: 14 cycles, energy −1324.9278 eV, root mean square force 0.399 eV/Å.

```
 k-point     2 :       0.0000    0.0000    0.0000
  band No.  band energies     occupation
    451      -0.5692      2.00000
    452      -0.5450      2.00000
    453      -0.5287      2.00000
    454      -0.5189      2.00000
    455      -0.4816      2.00000
    456      -0.4495      2.00000
    457       1.0780      0.00000
    458       1.1321      0.00000
    459       1.2041      0.00000
    460       1.2798      0.00000
    461       1.3178      0.00000
    462       1.3539      0.00000
 k-point     3 :      -0.2500    0.2500   -0.5000
  band No.  band energies     occupation
    451      -0.5700      2.00000
    452      -0.5546      2.00000
    453      -0.5260      2.00000
    454      -0.5103      2.00000
    455      -0.4926      2.00000
    456      -0.4674      2.00000
    457       1.0446      0.00000
    458       1.1669      0.00000
    459       1.2005      0.00000
    460       1.3432      0.00000
    461       1.3966      0.00000
    462       1.4505      0.00000
```
The first 26 valence levels, from the gap outwards: −0.4495 −0.4816 −0.5189 −0.5287 −0.5450 −0.5692 −0.5834 −0.5866 −0.6240 −0.6309 −0.6488 −0.6506 −0.6650 −0.6717 −0.6814 −0.6903 −0.6958 −0.7120 −0.7180 −0.7295 −0.7379 −0.7409 −0.7519 −0.7537 −0.7615 −0.7723

Pattern 2, forward: 13 cycles, energy −1324.9604 eV, root mean square force 0.399 eV/Å.

```
 k-point     2 :       0.0000    0.0000    0.0000
  band No.  band energies     occupation
    451      -0.5764      2.00000
    452      -0.5642      2.00000
    453      -0.5539      2.00000
    454      -0.5375      2.00000
    455      -0.5002      2.00000
    456      -0.4473      2.00000
    457       1.0288      0.00000
    458       1.1201      0.00000
    459       1.1998      0.00000
    460       1.2036      0.00000
    461       1.3061      0.00000
    462       1.3669      0.00000
 k-point     3 :      -0.2500    0.2500   -0.5000
  band No.  band energies     occupation
    451      -0.5693      2.00000
    452      -0.5515      2.00000
    453      -0.5478      2.00000
    454      -0.5293      2.00000
    455      -0.5211      2.00000
    456      -0.4810      2.00000
    457       1.0064      0.00000
    458       1.1694      0.00000
    459       1.2288      0.00000
    460       1.2969      0.00000
    461       1.3385      0.00000
    462       1.4356      0.00000
```
The first 26 valence levels, from the gap outwards: −0.4473 −0.5002 −0.5375 −0.5539 −0.5642 −0.5764 −0.5901 −0.6019 −0.6189 −0.6288 −0.6372 −0.6476 −0.6534 −0.6645 −0.6704 −0.6799 −0.6963 −0.7086 −0.7150 −0.7223 −0.7321 −0.7418 −0.7493 −0.7683 −0.7741 −0.7853

Pattern 2, reversed: 12 cycles, energy −1324.8276 eV, root mean square force 0.398 eV/Å.

```
 k-point     2 :       0.0000    0.0000    0.0000
  band No.  band energies     occupation
    451      -0.6156      2.00000
    452      -0.5986      2.00000
    453      -0.5947      2.00000
    454      -0.5864      2.00000
    455      -0.5409      2.00000
    456      -0.4903      2.00000
    457       1.0687      0.00000
    458       1.1057      0.00000
    459       1.2140      0.00000
    460       1.2924      0.00000
    461       1.3443      0.00000
    462       1.3595      0.00000
 k-point     3 :      -0.2500    0.2500   -0.5000
  band No.  band energies     occupation
    451      -0.6087      2.00000
    452      -0.5992      2.00000
    453      -0.5828      2.00000
    454      -0.5798      2.00000
    455      -0.5585      2.00000
    456      -0.5351      2.00000
    457       1.0522      0.00000
    458       1.1438      0.00000
    459       1.2340      0.00000
    460       1.3196      0.00000
    461       1.3655      0.00000
    462       1.4104      0.00000
```
The first 26 valence levels, from the gap outwards: −0.4903 −0.5409 −0.5864 −0.5947 −0.5986 −0.6156 −0.6235 −0.6401 −0.6467 −0.6522 −0.6579 −0.6738 −0.6779 −0.6850 −0.6917 −0.6941 −0.7022 −0.7055 −0.7119 −0.7225 −0.7353 −0.7434 −0.7556 −0.7598 −0.7712 −0.7755

Pattern 3, forward: 13 cycles, energy −1324.8986 eV, root mean square force 0.384 eV/Å.

```
 k-point     2 :       0.0000    0.0000    0.0000
  band No.  band energies     occupation
    451      -0.4964      2.00000
    452      -0.4938      2.00000
    453      -0.4864      2.00000
    454      -0.4429      2.00000
    455      -0.4207      2.00000
    456      -0.3288      2.00000
    457       0.9591      0.00000
    458       1.0081      0.00000
    459       1.1026      0.00000
    460       1.1355      0.00000
    461       1.1681      0.00000
    462       1.2796      0.00000
 k-point     3 :      -0.2500    0.2500   -0.5000
  band No.  band energies     occupation
    451      -0.5134      2.00000
    452      -0.4895      2.00000
    453      -0.4756      2.00000
    454      -0.4427      2.00000
    455      -0.4337      2.00000
    456      -0.3415      2.00000
    457       0.9238      0.00000
    458       1.0352      0.00000
    459       1.1430      0.00000
    460       1.2372      0.00000
    461       1.2553      0.00000
    462       1.3395      0.00000
```
The first 26 valence levels, from the gap outwards: −0.3288 −0.4207 −0.4429 −0.4864 −0.4938 −0.4964 −0.5329 −0.5459 −0.5565 −0.5583 −0.5739 −0.5938 −0.5964 −0.6103 −0.6206 −0.6263 −0.6422 −0.6474 −0.6511 −0.6587 −0.6676 −0.6734 −0.6759 −0.6899 −0.6975 −0.7063

Pattern 3, reversed: 12 cycles, energy −1324.9004 eV, root mean square force 0.391 eV/Å.

```
 k-point     2 :       0.0000    0.0000    0.0000
  band No.  band energies     occupation
    451      -0.6257      2.00000
    452      -0.5785      2.00000
    453      -0.5577      2.00000
    454      -0.5462      2.00000
    455      -0.5247      2.00000
    456      -0.4374      2.00000
    457       1.0082      0.00000
    458       1.0207      0.00000
    459       1.1510      0.00000
    460       1.1887      0.00000
    461       1.2956      0.00000
    462       1.3291      0.00000
 k-point     3 :      -0.2500    0.2500   -0.5000
  band No.  band energies     occupation
    451      -0.6316      2.00000
    452      -0.5790      2.00000
    453      -0.5625      2.00000
    454      -0.5419      2.00000
    455      -0.5293      2.00000
    456      -0.4439      2.00000
    457       0.9950      0.00000
    458       1.0645      0.00000
    459       1.2292      0.00000
    460       1.2676      0.00000
    461       1.3578      0.00000
    462       1.3714      0.00000
```
The first 26 valence levels, from the gap outwards: −0.4374 −0.5247 −0.5462 −0.5577 −0.5785 −0.6257 −0.6332 −0.6604 −0.7018 −0.7123 −0.7227 −0.7264 −0.7408 −0.7444 −0.7608 −0.7665 −0.7780 −0.7809 −0.7927 −0.8061 −0.8094 −0.8199 −0.8267 −0.8393 −0.8462 −0.8519

| Pattern | Separation, forward (eV) | Reversed (eV) | Their mean (eV) | Less that at rest (meV) | Valence edge's shift (meV) | Conduction edge's shift (meV) |
| --- | --- | --- | --- | --- | --- | --- |
| 1 | 1.5118 | 1.5101 | 1.5110 | −308.3 | +76.9 | −231.4 |
| 2 | 1.4802 | 1.5678 | 1.5240 | −295.3 | +70.2 | −225.1 |
| 3 | 1.2986 | 1.4761 | 1.3873 | −431.9 | +137.0 | −295.0 |

The mean shift of the gap is −345.2 meV, with a standard error of 43.6 meV over the 3 patterns.

#### Main supercell at 300 K

Pattern 1, forward: 13 cycles, energy −1321.8797 eV, root mean square force 0.443 eV/Å.

```
 k-point     2 :       0.0000    0.0000    0.0000
  band No.  band energies     occupation
    451      -0.5499      2.00000
    452      -0.5346      2.00000
    453      -0.4947      2.00000
    454      -0.4746      2.00000
    455      -0.4259      2.00000
    456      -0.3554      2.00000
    457       0.9538      0.00000
    458       1.0591      0.00000
    459       1.1448      0.00000
    460       1.2554      0.00000
    461       1.3047      0.00000
    462       1.3693      0.00000
 k-point     3 :      -0.2500    0.2500   -0.5000
  band No.  band energies     occupation
    451      -0.5511      2.00000
    452      -0.5325      2.00000
    453      -0.4999      2.00000
    454      -0.4779      2.00000
    455      -0.4328      2.00000
    456      -0.3552      2.00000
    457       0.9678      0.00000
    458       1.0931      0.00000
    459       1.2215      0.00000
    460       1.2446      0.00000
    461       1.3518      0.00000
    462       1.3975      0.00000
```
The first 26 valence levels, from the gap outwards: −0.3554 −0.4259 −0.4746 −0.4947 −0.5346 −0.5499 −0.5624 −0.5806 −0.5915 −0.6005 −0.6106 −0.6194 −0.6464 −0.6602 −0.6623 −0.6750 −0.6904 −0.7018 −0.7063 −0.7180 −0.7276 −0.7371 −0.7547 −0.7728 −0.7840 −0.7847

Pattern 1, reversed: 14 cycles, energy −1321.7581 eV, root mean square force 0.483 eV/Å.

```
 k-point     2 :       0.0000    0.0000    0.0000
  band No.  band energies     occupation
    451      -0.4901      2.00000
    452      -0.4625      2.00000
    453      -0.4072      2.00000
    454      -0.3836      2.00000
    455      -0.3572      2.00000
    456      -0.3243      2.00000
    457       0.9957      0.00000
    458       1.0925      0.00000
    459       1.1236      0.00000
    460       1.2300      0.00000
    461       1.2393      0.00000
    462       1.2747      0.00000
 k-point     3 :      -0.2500    0.2500   -0.5000
  band No.  band energies     occupation
    451      -0.4854      2.00000
    452      -0.4674      2.00000
    453      -0.4076      2.00000
    454      -0.3844      2.00000
    455      -0.3607      2.00000
    456      -0.3273      2.00000
    457       0.9593      0.00000
    458       1.1103      0.00000
    459       1.1498      0.00000
    460       1.2787      0.00000
    461       1.2849      0.00000
    462       1.3433      0.00000
```
The first 26 valence levels, from the gap outwards: −0.3243 −0.3572 −0.3836 −0.4072 −0.4625 −0.4901 −0.4979 −0.5200 −0.5466 −0.5777 −0.5890 −0.6003 −0.6056 −0.6341 −0.6502 −0.6707 −0.6731 −0.6844 −0.7040 −0.7228 −0.7306 −0.7397 −0.7456 −0.7588 −0.7689 −0.7706

Pattern 3, forward: 12 cycles, energy −1321.7389 eV, root mean square force 0.463 eV/Å.

```
 k-point     2 :       0.0000    0.0000    0.0000
  band No.  band energies     occupation
    451      -0.3248      2.00000
    452      -0.3134      2.00000
    453      -0.2788      2.00000
    454      -0.2548      2.00000
    455      -0.2227      2.00000
    456      -0.0083      2.00000
    457       0.8333      0.00000
    458       0.8527      0.00000
    459       0.9577      0.00000
    460       0.9993      0.00000
    461       1.0502      0.00000
    462       1.1503      0.00000
 k-point     3 :      -0.2500    0.2500   -0.5000
  band No.  band energies     occupation
    451      -0.3282      2.00000
    452      -0.3168      2.00000
    453      -0.2790      2.00000
    454      -0.2529      2.00000
    455      -0.2225      2.00000
    456      -0.0110      2.00000
    457       0.8027      0.00000
    458       0.8734      0.00000
    459       1.0002      0.00000
    460       1.0668      0.00000
    461       1.1520      0.00000
    462       1.1868      0.00000
```
The first 26 valence levels, from the gap outwards: −0.0083 −0.2227 −0.2548 −0.2788 −0.3134 −0.3248 −0.3870 −0.4269 −0.4431 −0.4517 −0.4759 −0.4836 −0.5019 −0.5058 −0.5211 −0.5395 −0.5431 −0.5634 −0.5708 −0.5806 −0.5838 −0.5993 −0.6099 −0.6241 −0.6505 −0.6597

Pattern 3, reversed: 13 cycles, energy −1321.7574 eV, root mean square force 0.485 eV/Å.

```
 k-point     2 :       0.0000    0.0000    0.0000
  band No.  band energies     occupation
    451      -0.5289      2.00000
    452      -0.4479      2.00000
    453      -0.4412      2.00000
    454      -0.3678      2.00000
    455      -0.3369      2.00000
    456      -0.2275      2.00000
    457       0.5531      0.00000
    458       0.8745      0.00000
    459       0.9868      0.00000
    460       1.0502      0.00000
    461       1.1793      0.00000
    462       1.2147      0.00000
 k-point     3 :      -0.2500    0.2500   -0.5000
  band No.  band energies     occupation
    451      -0.5302      2.00000
    452      -0.4484      2.00000
    453      -0.4419      2.00000
    454      -0.3686      2.00000
    455      -0.3387      2.00000
    456      -0.2283      2.00000
    457       0.5776      0.00000
    458       0.8738      0.00000
    459       1.0521      0.00000
    460       1.1019      0.00000
    461       1.2161      0.00000
    462       1.2538      0.00000
```
The first 26 valence levels, from the gap outwards: −0.2275 −0.3369 −0.3678 −0.4412 −0.4479 −0.5289 −0.6143 −0.6484 −0.6951 −0.7043 −0.7121 −0.7172 −0.7220 −0.7354 −0.7511 −0.7589 −0.7659 −0.7802 −0.8186 −0.8242 −0.8268 −0.8463 −0.8551 −0.8642 −0.8660 −0.8865

| Pattern | Separation, forward (eV) | Reversed (eV) | Their mean (eV) | Less that at rest (meV) | Valence edge's shift (meV) | Conduction edge's shift (meV) |
| --- | --- | --- | --- | --- | --- | --- |
| 1 | 1.3584 | 1.3001 | 1.3293 | −490.0 | +199.2 | −290.8 |
| 3 | 0.9182 | 0.8598 | 0.8890 | −930.2 | +366.0 | −564.2 |

The mean shift of the gap is −710.1 meV, with a standard error of 220.1 meV over the 2 patterns.

#### Main supercell at 600 K

Pattern 1, forward: 12 cycles, energy −1317.1496 eV, root mean square force 0.606 eV/Å.

```
 k-point     2 :       0.0000    0.0000    0.0000
  band No.  band energies     occupation
    451      -0.4748      2.00000
    452      -0.4117      2.00000
    453      -0.3944      2.00000
    454      -0.3830      2.00000
    455      -0.3104      2.00000
    456      -0.1494      2.00000
    457       0.8403      0.00000
    458       0.9135      0.00000
    459       1.0190      0.00000
    460       1.1372      0.00000
    461       1.1820      0.00000
    462       1.2339      0.00000
 k-point     3 :      -0.2500    0.2500   -0.5000
  band No.  band energies     occupation
    451      -0.4783      2.00000
    452      -0.4119      2.00000
    453      -0.3955      2.00000
    454      -0.3826      2.00000
    455      -0.3119      2.00000
    456      -0.1495      2.00000
    457       0.8367      0.00000
    458       0.9513      0.00000
    459       1.1077      0.00000
    460       1.1220      0.00000
    461       1.2226      0.00000
    462       1.2490      0.00000
```
The first 26 valence levels, from the gap outwards: −0.1494 −0.3104 −0.3830 −0.3944 −0.4117 −0.4748 −0.5052 −0.5127 −0.5310 −0.5403 −0.5606 −0.5730 −0.5929 −0.5996 −0.6078 −0.6384 −0.6461 −0.6594 −0.6805 −0.7125 −0.7227 −0.7319 −0.7482 −0.7637 −0.7854 −0.8049

Pattern 1, reversed: 14 cycles, energy −1316.8887 eV, root mean square force 0.650 eV/Å.

```
 k-point     2 :       0.0000    0.0000    0.0000
  band No.  band energies     occupation
    451      -0.4215      2.00000
    452      -0.3974      2.00000
    453      -0.2651      2.00000
    454      -0.2390      2.00000
    455      -0.1822      2.00000
    456      -0.1791      2.00000
    457       0.8120      0.00000
    458       0.9542      0.00000
    459       0.9829      0.00000
    460       1.0958      0.00000
    461       1.1279      0.00000
    462       1.1399      0.00000
 k-point     3 :      -0.2500    0.2500   -0.5000
  band No.  band energies     occupation
    451      -0.4175      2.00000
    452      -0.3995      2.00000
    453      -0.2662      2.00000
    454      -0.2394      2.00000
    455      -0.1873      2.00000
    456      -0.1776      2.00000
    457       0.7904      0.00000
    458       0.9709      0.00000
    459       1.0084      0.00000
    460       1.1283      0.00000
    461       1.1500      0.00000
    462       1.1819      0.00000
```
The first 26 valence levels, from the gap outwards: −0.1791 −0.1822 −0.2390 −0.2651 −0.3974 −0.4215 −0.4310 −0.4424 −0.4669 −0.4914 −0.5147 −0.5353 −0.5487 −0.6002 −0.6244 −0.6406 −0.6506 −0.6766 −0.6959 −0.7002 −0.7227 −0.7296 −0.7335 −0.7458 −0.7615 −0.7819

| Pattern | Separation, forward (eV) | Reversed (eV) | Their mean (eV) | Less that at rest (meV) | Valence edge's shift (meV) | Conduction edge's shift (meV) |
| --- | --- | --- | --- | --- | --- | --- |
| 1 | 1.0666 | 0.9710 | 1.0188 | −800.4 | +359.6 | −440.8 |

The mean shift of the gap is −800.4 meV, from one pattern.

Pattern 2 at 300 K isn't used, since a run didn't finish.

Pattern 2 at 600 K isn't used, since a run didn't finish.

Pattern 3 at 600 K isn't used, since a run didn't finish.

### The small supercell, of 60 atoms

At rest its 456 electrons fill 228 bands. VASP's settings, its cycles and its levels round the gap were:

```
ENCUT = 500
EDIFF = 1.8e-05
NBANDS = 282
ISMEAR = 0
SIGMA = 0.02
METAGGA = R2SCAN
LUSE_VDW = True
BPARAM = 11.95
CPARAM = 0.0093
ISYM = -1
```

```
       N       E                     dE             d eps       ncg     rms          rms(c)
DAV:   1    -0.664583258170E+03   -0.66458E+03   -0.18696E+01  2505   0.142E+01    0.338E+01
DAV:   2    -0.663856341265E+03    0.72692E+00   -0.45193E+00  2550   0.908E+00    0.810E+00
DAV:   3    -0.663691024986E+03    0.16532E+00   -0.65126E-01  2820   0.216E+00    0.125E+01
DAV:   4    -0.663667901546E+03    0.23123E-01   -0.63914E-02  2775   0.774E-01    0.963E+00
DAV:   5    -0.663536388104E+03    0.13151E+00   -0.26118E-01  2625   0.169E+00    0.129E+01
DAV:   6    -0.663527107544E+03    0.92806E-02   -0.55508E-02  2520   0.652E-01    0.693E+00
DAV:   7    -0.663523660970E+03    0.34466E-02   -0.22760E-02  3075   0.432E-01    0.171E+00
DAV:   8    -0.663521074021E+03    0.25869E-02   -0.28220E-03  2655   0.220E-01    0.215E+00
DAV:   9    -0.663517305424E+03    0.37686E-02   -0.48757E-03  2550   0.365E-01    0.204E-01
DAV:  10    -0.663517526265E+03   -0.22084E-03   -0.26878E-03  2460   0.144E-01    0.757E-01
DAV:  11    -0.663517422861E+03    0.10340E-03   -0.25293E-04  2895   0.584E-02    0.956E-01
DAV:  12    -0.663517364037E+03    0.58825E-04   -0.98596E-05  2175   0.514E-02    0.398E-01
DAV:  13    -0.663517370560E+03   -0.65231E-05   -0.10743E-04  1980   0.262E-02
   1 F= -.66351737E+03 E0= -.66351737E+03  d E =-.528462E-27
```

```
 k-point     2 :       0.0000    0.0000    0.0000
  band No.  band energies     occupation
    223      -0.7034      2.00000
    224      -0.6930      2.00000
    225      -0.6557      2.00000
    226      -0.6557      2.00000
    227      -0.5705      2.00000
    228      -0.5540      2.00000
    229       1.3532      0.00000
    230       1.6284      0.00000
    231       1.6284      0.00000
    232       1.6425      0.00000
    233       1.6425      0.00000
    234       1.6662      0.00000
 k-point     3 :      -0.2500    0.2500   -0.5000
  band No.  band energies     occupation
    223      -0.6814      2.00000
    224      -0.6814      2.00000
    225      -0.6662      2.00000
    226      -0.6636      2.00000
    227      -0.6551      2.00000
    228      -0.6531      2.00000
    229       1.2490      0.00000
    230       1.5170      0.00000
    231       1.5769      0.00000
    232       1.5869      0.00000
    233       1.6984      0.00000
    234       1.7940      0.00000
```
The first 23 valence levels, from the gap outwards: −0.5540 −0.5705 −0.6557 −0.6557 −0.6930 −0.7034 −0.7034 −0.7083 −0.7083 −0.7322 −0.7322 −0.7662 −0.8002 −0.8002 −0.8150 −0.8313 −0.8346 −0.8346 −0.8357 −0.8468 −0.8468 −0.8545 −0.8545

In the supercell's zone the valence edge lies at Γ, and the conduction edge at (−0.25, 0.25, −0.5). The gap at rest is 1.2490 − (−0.5540) = 1.8030 eV, the energy is −663.5174 eV, and the root mean square force 0.023 eV/Å.

Vibrations mix levels that are closer than a phonon's energy, which here reaches 63 meV. So each edge is followed as the mean of a group of levels, cut off at the widest spacing that starts within 63 meV of the edge and ends beyond 35 meV. That is the mean of 2 levels within 0.016 eV for the valence edge, at −0.5623 eV, and one level for the conduction edge, at 1.2490 eV. Their separation at rest is 1.8113 eV, and its change is taken as the gap's shift.

#### Small supercell at 300 K

Pattern 1, forward: 12 cycles, energy −660.9316 eV, root mean square force 0.417 eV/Å.

```
 k-point     2 :       0.0000    0.0000    0.0000
  band No.  band energies     occupation
    223      -0.5581      2.00000
    224      -0.5132      2.00000
    225      -0.4834      2.00000
    226      -0.4631      2.00000
    227      -0.4075      2.00000
    228      -0.3892      2.00000
    229       0.5371      0.00000
    230       0.7188      0.00000
    231       0.9834      0.00000
    232       1.0276      0.00000
    233       1.0827      0.00000
    234       1.2992      0.00000
 k-point     3 :      -0.2500    0.2500   -0.5000
  band No.  band energies     occupation
    223      -0.5592      2.00000
    224      -0.5415      2.00000
    225      -0.5122      2.00000
    226      -0.4802      2.00000
    227      -0.4501      2.00000
    228      -0.4340      2.00000
    229       0.4516      0.00000
    230       0.7724      0.00000
    231       0.9324      0.00000
    232       1.0372      0.00000
    233       1.1150      0.00000
    234       1.3063      0.00000
```
The first 23 valence levels, from the gap outwards: −0.3892 −0.4075 −0.4631 −0.4834 −0.5132 −0.5581 −0.5664 −0.5964 −0.5980 −0.6269 −0.6586 −0.6638 −0.6967 −0.7106 −0.7221 −0.7455 −0.7494 −0.7552 −0.7748 −0.7863 −0.8084 −0.8251 −0.8526

Pattern 1, reversed: 12 cycles, energy −660.7961 eV, root mean square force 0.539 eV/Å.

```
 k-point     2 :       0.0000    0.0000    0.0000
  band No.  band energies     occupation
    223      -0.6951      2.00000
    224      -0.6487      2.00000
    225      -0.6020      2.00000
    226      -0.5906      2.00000
    227      -0.5717      2.00000
    228      -0.4434      2.00000
    229       1.1221      0.00000
    230       1.2981      0.00000
    231       1.3748      0.00000
    232       1.4264      0.00000
    233       1.5097      0.00000
    234       1.6040      0.00000
 k-point     3 :      -0.2500    0.2500   -0.5000
  band No.  band energies     occupation
    223      -0.6960      2.00000
    224      -0.6564      2.00000
    225      -0.6347      2.00000
    226      -0.6153      2.00000
    227      -0.5931      2.00000
    228      -0.4746      2.00000
    229       1.0711      0.00000
    230       1.3200      0.00000
    231       1.3368      0.00000
    232       1.4511      0.00000
    233       1.5403      0.00000
    234       1.5965      0.00000
```
The first 23 valence levels, from the gap outwards: −0.4434 −0.5717 −0.5906 −0.6020 −0.6487 −0.6951 −0.7148 −0.7680 −0.7948 −0.8300 −0.8473 −0.8512 −0.8703 −0.8909 −0.9213 −0.9426 −0.9537 −0.9705 −0.9836 −1.0129 −1.0279 −1.0315 −1.0445

Pattern 2, forward: 12 cycles, energy −661.2139 eV, root mean square force 0.441 eV/Å.

```
 k-point     2 :       0.0000    0.0000    0.0000
  band No.  band energies     occupation
    223      -0.7070      2.00000
    224      -0.6817      2.00000
    225      -0.6559      2.00000
    226      -0.6222      2.00000
    227      -0.6083      2.00000
    228      -0.4498      1.99972
    229       1.1469      0.00000
    230       1.2519      0.00000
    231       1.5156      0.00000
    232       1.6760      0.00000
    233       1.7942      0.00000
    234       1.8672      0.00000
 k-point     3 :      -0.2500    0.2500   -0.5000
  band No.  band energies     occupation
    223      -0.7118      2.00000
    224      -0.6871      2.00000
    225      -0.6600      2.00000
    226      -0.6411      2.00000
    227      -0.6001      2.00000
    228      -0.5190      2.00000
    229       1.0939      0.00000
    230       1.2540      0.00000
    231       1.4737      0.00000
    232       1.6659      0.00000
    233       1.7631      0.00000
    234       1.8266      0.00000
```
The first 23 valence levels, from the gap outwards: −0.4498 −0.6083 −0.6222 −0.6559 −0.6817 −0.7070 −0.7133 −0.7481 −0.7614 −0.7784 −0.8185 −0.8243 −0.8533 −0.8764 −0.8983 −0.9231 −0.9382 −0.9541 −0.9639 −1.0073 −1.0485 −1.0523 −1.0668

Pattern 2, reversed: 13 cycles, energy −660.8954 eV, root mean square force 0.519 eV/Å.

```
 k-point     2 :       0.0000    0.0000    0.0000
  band No.  band energies     occupation
    223      -0.4468      2.00000
    224      -0.4134      2.00000
    225      -0.3983      2.00000
    226      -0.3802      2.00000
    227      -0.3292      2.00000
    228      -0.2540      2.00000
    229       0.8661      0.00000
    230       0.9799      0.00000
    231       1.0373      0.00000
    232       1.1161      0.00000
    233       1.4359      0.00000
    234       1.4697      0.00000
 k-point     3 :      -0.2500    0.2500   -0.5000
  band No.  band energies     occupation
    223      -0.4573      2.00000
    224      -0.4225      2.00000
    225      -0.3941      2.00000
    226      -0.3849      2.00000
    227      -0.3662      2.00000
    228      -0.2927      2.00000
    229       0.8073      0.00000
    230       0.9769      0.00000
    231       1.0503      0.00000
    232       1.1447      0.00000
    233       1.3576      0.00000
    234       1.4629      0.00000
```
The first 23 valence levels, from the gap outwards: −0.2540 −0.3292 −0.3802 −0.3983 −0.4134 −0.4468 −0.4776 −0.5100 −0.5182 −0.5703 −0.6066 −0.6366 −0.7290 −0.7335 −0.7499 −0.7730 −0.7845 −0.8099 −0.8384 −0.8512 −0.8802 −0.9012 −0.9282

| Pattern | Separation, forward (eV) | Reversed (eV) | Their mean (eV) | Less that at rest (meV) | Valence edge's shift (meV) | Conduction edge's shift (meV) |
| --- | --- | --- | --- | --- | --- | --- |
| 1 | 0.8499 | 1.5786 | 1.2143 | −597.0 | +109.3 | −487.7 |
| 2 | 1.6230 | 1.0989 | 1.3609 | −450.3 | +151.9 | −298.4 |

The mean shift of the gap is −523.6 meV, with a standard error of 73.3 meV over the 2 patterns.

### Wider groups of levels

Displacements also make the edge's levels repel those a little further out. That narrows the gap in the real crystal too, but a supercell holds only a few of those levels, and one that happens to lie close can push far too hard. In a flat band the outermost level is also just that of the site which the displacements favour most. The mean of a wider group, cut off at the widest spacing between 0.15 and 0.35 eV from the edge, has none of these effects among its own levels, real or not, though it keeps those with deeper ones, and may take in other bands that move differently. Its difference from the edge's own shift is counted as an error. In the main supercell the wide groups have 26 and 3 of the valence and conduction levels, whose means lie 2.0649 eV apart at rest. In the small supercell the wide groups have 23 and 1 of the valence and conduction levels, whose means lie 2.0028 eV apart at rest.

| Supercell | T (K) | Pattern | Separation, forward (eV) | Reversed (eV) | Their mean less that at rest (meV) |
| --- | --- | --- | --- | --- | --- |
| Main | 0 | 1 | 1.8253 | 1.7873 | −258.5 |
| Main | 0 | 2 | 1.7874 | 1.8146 | −263.9 |
| Main | 0 | 3 | 1.6184 | 1.8113 | −350.0 |
| Main | 300 | 1 | 1.7257 | 1.6737 | −365.1 |
| Main | 300 | 3 | 1.3584 | 1.5169 | −627.2 |
| Small | 300 | 1 | 1.1017 | 1.8975 | −503.2 |
| Small | 300 | 2 | 1.9179 | 1.4386 | −324.6 |

### The amplitudes against DFT's forces

The displaced supercells also test the amplitudes. DFT's forces F do the work W = −F·u against the displacements u, which for harmonic motion is twice the energy E above rest. So 2E − W/2 is the quadratic part of DFT's energy, which should equal the potential's harmonic energy, and W/2 − E is the quartic part.

| T (K) | Pattern | Potential's harmonic energy (eV) | E, mean of the pair (eV) | W, mean of the pair (eV) | Quadratic part (eV) | Quartic part (eV) |
| --- | --- | --- | --- | --- | --- | --- |
| 0 | 1 | 1.956 | 1.866 | 3.923 | 1.771 | 0.096 |
| 0 | 2 | 1.956 | 1.919 | 3.977 | 1.849 | 0.070 |
| 0 | 3 | 1.956 | 1.913 | 3.989 | 1.832 | 0.081 |
| 300 | 1 | 5.027 | 4.994 | 10.440 | 4.768 | 0.226 |
| 300 | 3 | 5.027 | 5.065 | 10.725 | 4.767 | 0.298 |

The mean work over twice the potential's mean harmonic energy is r = 1.013 at 0 K and r = 1.053 at 300 K. A ratio above 1, from either part, means that DFT's own amplitudes would be smaller. Their squares, and with them the shift, go as 1/√r at 0 K and nearer to 1/r when warm.

### Polar waves longer than the supercell

A periodic supercell holds no wave longer than itself, and so misses the long-range field of those longitudinal optical phonons, which binds a free electron and a free hole. That part is added by Fröhlich's model, to lowest order, over a sphere of wave vectors with the volume of the supercell's zone. Its radius is q = (6π²/2472)^(1/3) = 0.2883 Å⁻¹. A phonon of energy ħω and strength s moves an edge of mass m into the gap by s (e²k/π) [(n + 1) arctan(q/k) + (n/2) ln|(q − k)/(q + k)|], where k = √(2mω/ħ), n is its Bose occupation and e² = 14.400 eV Å. The second term, for absorption, works against the first, so this part need not grow on warming. Its singularity at q = k is rounded off over a tenth of k.

The phonons and strengths are the poles of the inverse of the direction-averaged permittivity, from this structure's Born charges, modes at Γ and electronic permittivity, ε∞ = 2.531. Those three are taken from the calculation of the permittivity and Born charges, by perturbation theory and finite displacements. The strengths add up to 0.2113, which is 1/ε∞ less the inverse of the static permittivity. The bands' curvatures are second differences of VASP's r²SCAN levels in the relaxed structure, at each edge and 0.05 Å⁻¹ to either side of it:

| Inverse mass (1/mₑ) | Along x | Along y | Along z |
| --- | --- | --- | --- |
| Holes | 0.241 | 0.535 | 0.000 |
| Electrons | 0.567 | 0.530 | 0.010 |

The masses are the inverses of these, and are capped at 50 electron masses. An inverse mass under 0.1 means that the level moves by under 1 meV over that step, or the wrong way, so it shows little more than that the band is flat there. The formula is averaged over 400 directions d, along each of which the inverse mass is the sum of d²/m over x, y and z.

| Phonon (meV) | Strength s | Hole at 0 K (meV) | Electron at 0 K (meV) | Hole at 300 K (meV) | Electron at 300 K (meV) |
| --- | --- | --- | --- | --- | --- |
| 3.90 | 0.0009 | 0.4 | 0.3 | 2.2 | 2.0 |
| 6.44 | 0.0005 | 0.3 | 0.2 | 0.9 | 0.8 |
| 8.04 | 0.0007 | 0.4 | 0.3 | 1.0 | 1.0 |
| 8.55 | 0.0023 | 1.3 | 1.1 | 3.2 | 3.0 |
| 10.33 | 0.0003 | 0.2 | 0.2 | 0.4 | 0.4 |
| 12.03 | 0.0028 | 1.8 | 1.6 | 3.2 | 3.1 |
| 12.46 | 0.0023 | 1.5 | 1.3 | 2.6 | 2.5 |
| 14.20 | 0.0033 | 2.3 | 2.0 | 3.6 | 3.5 |
| 19.47 | 0.0013 | 1.0 | 0.9 | 1.3 | 1.3 |
| 21.07 | 0.0025 | 1.9 | 1.7 | 2.3 | 2.3 |
| 23.25 | 0.0182 | 14.4 | 12.9 | 16.6 | 16.3 |
| 26.72 | 0.0009 | 0.8 | 0.7 | 0.8 | 0.8 |
| 27.99 | 0.0895 | 74.5 | 67.3 | 79.9 | 78.3 |
| 29.50 | 0.0104 | 8.8 | 7.9 | 9.3 | 9.1 |
| 30.78 | 0.0023 | 1.9 | 1.8 | 2.0 | 2.0 |
| 33.84 | 0.0019 | 1.6 | 1.5 | 1.6 | 1.6 |
| 59.33 | 0.0002 | 0.2 | 0.2 | 0.2 | 0.2 |
| 60.89 | 0.0007 | 0.7 | 0.6 | 0.7 | 0.6 |
| 62.81 | 0.0594 | 59.4 | 55.1 | 57.5 | 54.8 |
| 62.92 | 0.0110 | 11.0 | 10.2 | 10.7 | 10.1 |
| Sum | 0.2113 | 184.4 | 168.0 | 200.1 | 193.7 |

Both edges move into the gap, so its shift is minus their sum. A band isn't parabolic over the whole sphere, so the sum is repeated with every mass halved and doubled, and the larger change is its error bar.

| T (K) | Shift of the gap (meV) | With the masses halved | Doubled | Error bar |
| --- | --- | --- | --- | --- |
| 0 | −352.4 | −289.7 | −411.9 | 62.7 |
| 300 | −393.8 | −351.6 | −405.0 | 42.2 |

Fröhlich's coupling constant, the sum of s e²k/2ħω averaged over directions, is 9.90 for holes and 8.29 for electrons with these masses. The carriers' calculation uses its own bands' thermally averaged masses and one effective phonon, so its constants differ.

### Thermal expansion

The supercells keep the static lattice. In the calculation of compression and biaxial strain, VASP's relaxations under pressure changed this polymorph's gap by dE/d ln V = −2.57 eV. The calculation of thermal expansion and heat capacity works to first order in the phonons' Grüneisen tensors, in the structure search's learned potential, which isn't PET-MAD. It gave the volume's expansion coefficient, in 10⁻⁶/K, as 123.6 at 100 K, 142.7 at 200 K and 147.5 at 300 K. That is joined by straight lines from zero at 0 K and integrated. This leaves out the expansion by zero-point motion, and takes the cell to swell in the shape in which it shrinks under pressure.

| T (K) | ΔV/V | Shift of the gap (meV) |
| --- | --- | --- |
| 300 | 0.03401 | −2.57 eV × 0.03401 = −87.5 |

### Error bars and the sum

The sampling error is the standard error over the patterns. The error from the choice of levels is the difference from the wide groups' mean shifts, of −290.8 meV at 0 K and −496.2 meV at 300 K. The error from the size is the difference between the two supercells' wide groups at 300 K, |−496.2 − (−413.9)| = 82.3 meV, or that difference's standard error of 158.6 meV if it is more. It includes the smaller supercell's sampling noise and its coarser sum over the electrons' wave vectors, and tests no direction in which the two are equally long. At another temperature it is multiplied by the ratio of the wide groups' shifts, capped at 2. The error from the amplitudes is the shift times |1/√r − 1| at 0 K, and times |1/r − 1| above.

| T (K) | Sampling (meV) | Choice of levels (meV) | Supercell's size, by the wider groups (meV) | Amplitudes (meV) | In quadrature (meV) | DFT's restoring work over the harmonic one |
| --- | --- | --- | --- | --- | --- | --- |
| 0 | 43.6 | 54.4 | 93.0 | 2.3 | 116.2 | 1.01 |
| 300 | 220.1 | 214.0 | 158.6 | 35.5 | 347.3 | 1.05 |

The parts add up as follows, and their bars in quadrature.

| T (K) | In the supercell (meV) | By longer polar waves (meV) | By expansion (meV) | In all (meV) |
| --- | --- | --- | --- | --- |
| 0 | −345 ± 116 | −352 ± 63 | 0 | −697 ± 132 |
| 300 | −710 ± 347 | −394 ± 42 | −88 | −1192 ± 350 |

Between 0 and 300 K the slope is (−1192 − (−697))/300 = −1.650 meV/K. The patterns' own slopes in the supercell are −0.606 and −1.661 meV/K, with a standard error of 0.528. The errors from the levels, the size and the amplitudes change between those temperatures by 0.532, 0.219 and 0.111 meV/K, and all four in quadrature give ±0.788 meV/K.

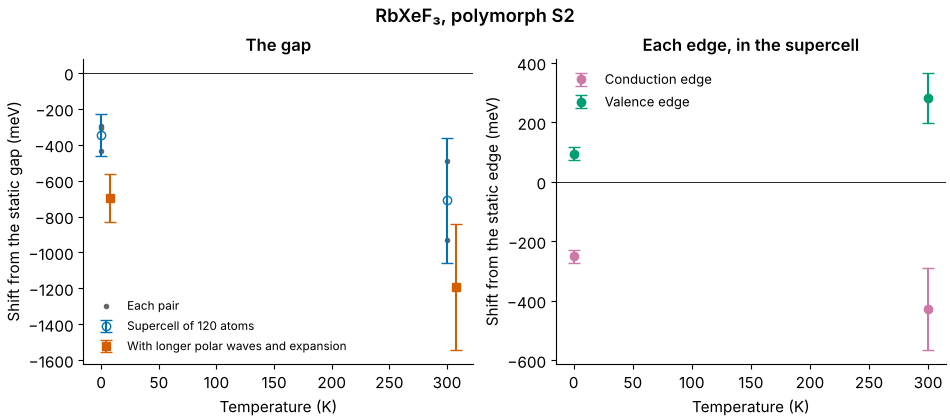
The gap's shift from its value with the atoms at rest, with its error bars (left), and each edge's shift in the main supercell, with its standard error (right). Points of one temperature are set a little apart.

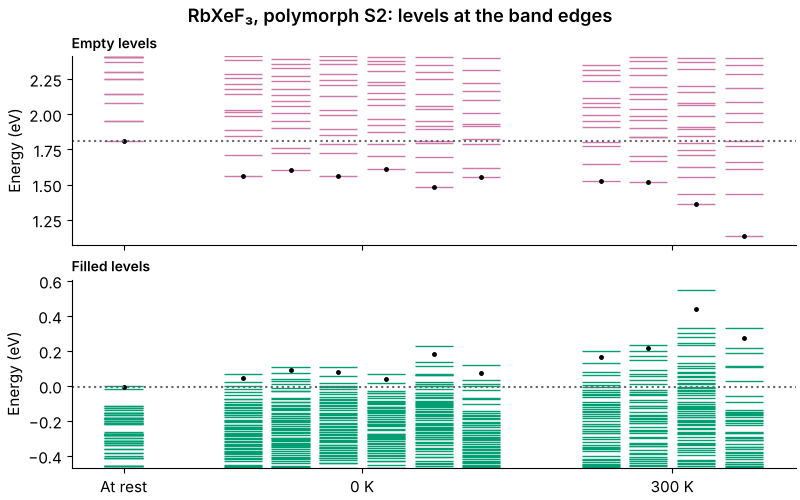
The levels at each band edge's wave vector in the main supercell, at rest and in each displaced arrangement that is used, measured from the highest filled level at rest. Black dots are the means that stand for the edges, and the dotted lines are those at rest.

### Limits

At 600 K fewer than two pairs of runs finished, so the results have no harmonic row there, and a lone pair's shift isn't used.

No bar covers the functional's error in the coupling, or the error of the expansion's part. Self-trapping and spin–orbit coupling are left out. Each edge is followed at one wave vector, and another may pass it.

Fröhlich's coupling constant is 9.9 for holes and 8.3 for electrons, from the masses at the very edges and summed over all polar phonons (thermally averaged masses and one effective phonon, as used for mobility, give other values). The longer polar waves are taken only to lowest order, which no bar covers.

The longer polar waves' part is for a free electron and a free hole, and would be smaller for a bound pair. Its bar is from halving and doubling the masses.

The expansion by zero-point motion is left out.

### Wall time and hardware

Phonons by finite displacements in PET-MAD, supercells of 120 and 60 atoms: 171 s of wall time on 16 virtual x86-64 CPUs (Intel(R) Xeon(R) Processor), loading included

## Molecular dynamics of RbXeF3, polymorph S2

Classical molecular dynamics in a learned interatomic potential, by velocity Verlet with stochastic rescaling of the velocities and of the cell, which sample the constant-temperature, constant-pressure ensemble. It asks whether the structure survives heat, where it melts, and how its atoms move. The nuclei are classical, which overstates the heat capacity and the expansion of light or stiffly bound atoms near room temperature, and understates their motion. The potential has no explicit electrons. The runs last tens of picoseconds in small boxes, so surviving them shows that nothing happens quickly, and says nothing of slow decomposition.

### The box

Relaxed again in the learned potential, the cell has 20 atoms, with a = 3.877, b = 6.858 and c = 15.610 Å, α = 90.0°, β = 90.0° and γ = 90.0°. Its volume is 20.755 Å³ per atom, 0.8% more than in r²SCAN+rVV10. This is the smallest cell with its shortest edges, and all directions below refer to it.

| Atom | Element | x | y | z |
| --- | --- | --- | --- | --- |
| 1 | F | 0.0000 | 0.2087 | 0.4296 |
| 2 | F | 0.5000 | 0.2911 | 0.2877 |
| 3 | F | 0.0000 | 0.2475 | 0.8960 |
| 4 | F | 0.0000 | 0.2089 | 0.7123 |
| 5 | F | 0.0000 | 0.7911 | 0.7123 |
| 6 | F | 0.0000 | 0.7525 | 0.8960 |
| 7 | F | 0.0000 | 0.7913 | 0.4296 |
| 8 | F | 0.5000 | 0.7089 | 0.2877 |
| 9 | F | 0.5000 | 0.2913 | 0.5704 |
| 10 | F | 0.5000 | 0.2525 | 0.1040 |
| 11 | F | 0.5000 | 0.7475 | 0.1040 |
| 12 | F | 0.5000 | 0.7087 | 0.5704 |
| 13 | Rb | 0.5000 | 0.0000 | 0.8335 |
| 14 | Rb | 0.5000 | 0.5000 | 0.9583 |
| 15 | Rb | 0.0000 | 0.0000 | 0.0417 |
| 16 | Rb | 0.0000 | 0.5000 | 0.1665 |
| 17 | Xe | 0.0000 | 0.5000 | 0.4304 |
| 18 | Xe | 0.5000 | 0.0000 | 0.2819 |
| 19 | Xe | 0.0000 | 0.5000 | 0.7181 |
| 20 | Xe | 0.5000 | 0.0000 | 0.5696 |

It was repeated 4×3×1 times, which gives 240 atoms and a box 15.5 Å wide at its narrowest. The time step was 2 fs, set by the lightest atom.

### Heating until it flows

Three independent runs began at 100 K and were heated at 20 K/ps at zero pressure, with the cell free to change size and shape. The first run's table has every element. Each row is a mean over 2 ps. An element's order is the projection of its 20 strongest Bragg amplitudes on those of the crystal at rest, Re Σ F(hkl) F₀(hkl)* / Σ |F₀(hkl)|². Vibration lowers it gently, and melting takes it to 0. Its move is the mean squared shift, in Å², of its atoms' mean positions since two rows before. The order counts as lost from where its mean over the atoms stays under 0.25, which sliding layers or turning groups can bring about too. The box flows from where every element's move stays over 1.5 Å².

| T (K) | Enthalpy (meV/atom) | V (Å³/atom) | F order | Rb order | Xe order | Mean order | F move | Rb move | Xe move |
| --- | --- | --- | --- | --- | --- | --- | --- | --- | --- |
| 120 | 0.0 | 21.080 | 0.96 | 0.98 | 0.98 | 0.97 | 0.00 | 0.00 | 0.00 |
| 160 | 9.6 | 21.322 | 0.94 | 0.97 | 0.97 | 0.95 | 0.00 | 0.00 | 0.00 |
| 200 | 20.5 | 21.446 | 0.92 | 0.97 | 0.96 | 0.94 | 0.00 | 0.00 | 0.00 |
| 240 | 32.4 | 21.436 | 0.89 | 0.96 | 0.95 | 0.92 | 0.00 | 0.00 | 0.00 |
| 280 | 39.9 | 21.615 | 0.87 | 0.95 | 0.94 | 0.90 | 0.01 | 0.00 | 0.00 |
| 320 | 56.3 | 21.932 | 0.85 | 0.94 | 0.92 | 0.88 | 0.01 | 0.00 | 0.01 |
| 360 | 64.5 | 22.147 | 0.83 | 0.94 | 0.93 | 0.87 | 0.01 | 0.01 | 0.01 |
| 400 | 73.2 | 22.123 | 0.80 | 0.94 | 0.90 | 0.85 | 0.02 | 0.00 | 0.01 |
| 440 | 94.3 | 22.547 | 0.74 | 0.91 | 0.87 | 0.80 | 0.05 | 0.01 | 0.03 |
| 480 | 104.2 | 22.897 | 0.70 | 0.87 | 0.84 | 0.76 | 0.07 | 0.02 | 0.03 |
| 520 | 113.1 | 22.926 | 0.65 | 0.88 | 0.83 | 0.73 | 0.13 | 0.01 | 0.04 |
| 560 | 125.4 | 23.108 | 0.63 | 0.86 | 0.81 | 0.71 | 0.12 | 0.01 | 0.05 |
| 600 | 141.9 | 23.635 | 0.61 | 0.82 | 0.80 | 0.69 | 0.21 | 0.02 | 0.07 |
| 640 | 156.8 | 24.049 | 0.54 | 0.82 | 0.74 | 0.64 | 0.21 | 0.02 | 0.09 |
| 680 | 161.0 | 24.571 | 0.48 | 0.80 | 0.70 | 0.59 | 0.56 | 0.03 | 0.14 |
| 720 | 186.0 | 25.522 | 0.34 | 0.74 | 0.51 | 0.46 | 1.40 | 0.06 | 0.38 |
| 760 | 208.3 | 26.435 | 0.25 | 0.65 | 0.23 | 0.33 | 3.31 | 0.21 | 2.04 |
| 800 | 217.3 | 26.718 | 0.21 | 0.49 | 0.10 | 0.24 | 5.40 | 0.62 | 4.73 |
| 840 | 228.5 | 27.686 | 0.12 | 0.33 | 0.04 | 0.15 | 7.39 | 0.91 | 6.88 |
| 880 | 240.9 | 28.899 | 0.10 | 0.24 | 0.06 | 0.12 | 9.76 | 1.06 | 9.77 |
| 920 | 262.9 | 30.617 | 0.06 | 0.19 | 0.03 | 0.08 | 9.50 | 1.12 | 9.11 |
| 960 | 276.5 | 30.897 | 0.06 | 0.16 | 0.03 | 0.07 | 14.45 | 2.73 | 15.42 |
| 1000 | 287.8 | 30.054 | 0.03 | 0.20 | 0.06 | 0.07 | 14.10 | 3.50 | 14.39 |
| 1040 | 309.8 | 31.458 | 0.01 | 0.09 | 0.03 | 0.03 | 13.46 | 5.86 | 11.64 |
| 1080 | 331.9 | 32.362 | 0.00 | 0.03 | -0.01 | 0.00 | 15.24 | 10.17 | 12.45 |
| 1120 | 341.6 | 33.057 | 0.00 | 0.01 | 0.01 | 0.00 | 23.07 | 11.94 | 24.10 |

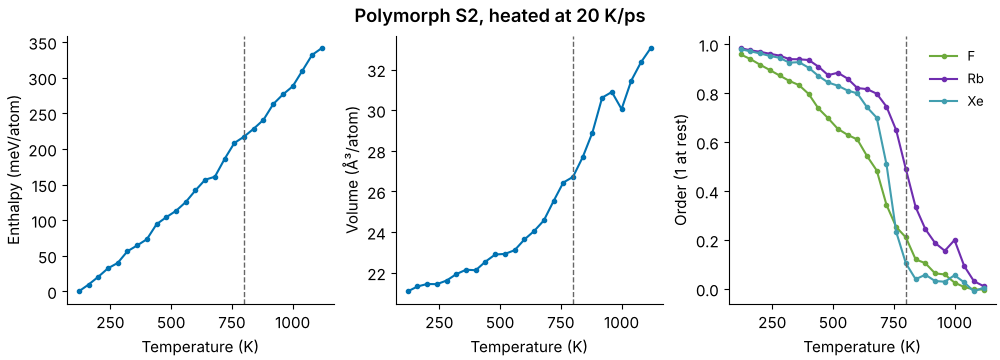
The enthalpy (from the first point), volume and each element's order as polymorph S2 is heated at 20 K/ps in the learned potential. The dashed line, at 800 K, is where the order's mean over the atoms falls under 0.25 for good.

Heated at 20 K/ps, the crystal lost its order at about 800 K, and all its atoms flowed from about 960 K. A perfect crystal with no surface superheats at this rate, so it would melt below where it flowed.

Another run, with the order's mean over the atoms, and the least move among the elements:

| T (K) | Enthalpy (meV/atom) | V (Å³/atom) | Mean order | Move |
| --- | --- | --- | --- | --- |
| 120 | 0.0 | 21.028 | 0.96 | 0.00 |
| 160 | 10.4 | 21.227 | 0.95 | 0.00 |
| 200 | 21.1 | 21.413 | 0.94 | 0.00 |
| 240 | 32.5 | 21.395 | 0.93 | 0.00 |
| 280 | 43.4 | 21.727 | 0.90 | 0.00 |
| 320 | 54.0 | 21.901 | 0.87 | 0.00 |
| 360 | 65.4 | 21.966 | 0.86 | 0.00 |
| 400 | 74.4 | 22.280 | 0.84 | 0.01 |
| 440 | 84.9 | 22.359 | 0.82 | 0.00 |
| 480 | 98.1 | 22.818 | 0.78 | 0.01 |
| 520 | 117.6 | 23.054 | 0.70 | 0.01 |
| 560 | 129.2 | 23.650 | 0.69 | 0.02 |
| 600 | 147.1 | 24.162 | 0.63 | 0.03 |
| 640 | 168.2 | 24.834 | 0.55 | 0.04 |
| 680 | 177.8 | 25.604 | 0.43 | 0.08 |
| 720 | 191.7 | 26.167 | 0.38 | 0.13 |
| 760 | 209.9 | 26.474 | 0.25 | 0.49 |
| 800 | 217.0 | 27.439 | 0.13 | 1.41 |
| 840 | 224.4 | 27.839 | 0.09 | 0.81 |
| 880 | 232.0 | 28.610 | 0.10 | 0.91 |
| 920 | 248.4 | 28.902 | 0.11 | 0.97 |
| 960 | 257.7 | 29.863 | 0.10 | 0.28 |
| 1000 | 282.5 | 31.165 | 0.07 | 0.40 |
| 1040 | 302.3 | 32.382 | 0.08 | 0.57 |
| 1080 | 328.2 | 33.466 | 0.05 | 1.56 |
| 1120 | 326.5 | 33.356 | 0.04 | 2.61 |
| 1160 | 351.9 | 33.359 | 0.02 | 6.51 |
| 1200 | 360.3 | 33.860 | 0.02 | 8.97 |
| 1240 | 382.0 | 34.492 | 0.02 | 12.39 |

Another run, with the order's mean over the atoms, and the least move among the elements:

| T (K) | Enthalpy (meV/atom) | V (Å³/atom) | Mean order | Move |
| --- | --- | --- | --- | --- |
| 120 | 0.0 | 21.062 | 0.96 | 0.00 |
| 160 | 8.3 | 21.265 | 0.95 | 0.00 |
| 200 | 19.1 | 21.437 | 0.94 | 0.00 |
| 240 | 27.5 | 21.480 | 0.92 | 0.00 |
| 280 | 39.9 | 21.782 | 0.90 | 0.00 |
| 320 | 50.2 | 21.540 | 0.89 | 0.00 |
| 360 | 67.5 | 22.122 | 0.85 | 0.01 |
| 400 | 72.7 | 22.272 | 0.83 | 0.01 |
| 440 | 90.9 | 22.496 | 0.79 | 0.01 |
| 480 | 94.4 | 22.624 | 0.80 | 0.01 |
| 520 | 110.0 | 22.949 | 0.77 | 0.01 |
| 560 | 125.6 | 22.979 | 0.76 | 0.02 |
| 600 | 135.2 | 23.490 | 0.68 | 0.02 |
| 640 | 148.4 | 24.130 | 0.64 | 0.02 |
| 680 | 170.2 | 24.706 | 0.53 | 0.06 |
| 720 | 189.5 | 25.897 | 0.41 | 0.18 |
| 760 | 208.1 | 27.085 | 0.32 | 0.20 |
| 800 | 229.7 | 27.798 | 0.14 | 1.72 |
| 840 | 234.6 | 28.691 | 0.10 | 2.48 |
| 880 | 246.5 | 29.531 | 0.10 | 0.80 |
| 920 | 251.2 | 30.025 | 0.09 | 1.94 |
| 960 | 278.1 | 30.776 | 0.03 | 1.60 |
| 1000 | 304.6 | 31.232 | 0.02 | 4.10 |
| 1040 | 315.6 | 32.708 | 0.02 | 6.34 |
| 1080 | 342.2 | 33.061 | 0.01 | 8.46 |

Read in the same way, the runs give:

| Run | Order lost (K) | Flows (K) |
| --- | --- | --- |
| 1 | 800 | 960 |
| 2 | 800 | 1080 |
| 3 | 800 | 920 |

Over 3 independent heating runs the order was lost at 800 ± 20 K. That error is the runs' scatter, and leaves out the potential's own. It is the standard error of the mean, or half the step between rows if that is larger.

### The crystal beside its own melt

A second copy of the box was melted, and cooled to 600 K. That melt and the crystal were each followed there for 8 ps at zero pressure. The enthalpy is from the crystal at rest. Errors are from five blocks, and are doubled, since blocks so short are correlated.

|  | Enthalpy (meV/atom) | V (Å³/atom) |
| --- | --- | --- |
| Crystal | 175.9 ± 4.5 | 24.424 ± 0.393 |
| Melt | 231.9 ± 2.9 | 30.422 ± 0.550 |

So the heat of melting at that temperature is 231.9 − 175.9 = 56 ± 5 meV per atom, and the volume changes by 30.422/24.424 − 1 = 25%. A melt that is thick at that temperature may not have had time to settle, which those errors leave out.

A surface takes away the barrier to melting, so such a melt was stacked on a slab of the crystal 33.4 Å thick, cut across the c axis where that leaves the least dipole. That gave 720 atoms, 56.8 Å long, with two interfaces of 340 Å². Copies settled for 4 ps at each temperature and then ran for 40 ps at zero pressure. Melting takes up heat and freezing gives it out, so the enthalpy shows which side grows. The table has it in meV per atom, from the mean of each run's first three values.

| Time (ps) | 490 K | 550 K | 620 K | 680 K | 740 K | 800 K |
| --- | --- | --- | --- | --- | --- | --- |
| 1 | 0.6 | -0.9 | -2.2 | 1.6 | 1.1 | -4.6 |
| 3 | -0.9 | 0.3 | -0.2 | -0.6 | 1.8 | -0.1 |
| 5 | 0.3 | 0.5 | 2.4 | -1.0 | -2.9 | 4.7 |
| 7 | -1.7 | -1.1 | 1.2 | 0.5 | 1.8 | 1.3 |
| 9 | -5.2 | 0.4 | 1.6 | -0.8 | 4.0 | 6.3 |
| 11 | -5.4 | 8.0 | 0.0 | 3.3 | 4.5 | 4.7 |
| 13 | -0.9 | 6.0 | 3.7 | -1.5 | 0.9 | 4.2 |
| 15 | 1.2 | 7.1 | 1.3 | -0.7 | 2.1 | 5.8 |
| 17 | -2.1 | 6.9 | 1.6 | 0.2 | 3.7 | 8.7 |
| 19 | -5.1 | 8.6 | 5.2 | 2.7 | 4.2 | 9.1 |
| 21 | -5.6 | 7.2 | 1.5 | -3.3 | 0.8 | 12.4 |
| 23 | 1.6 | 3.5 | 3.3 | 2.3 | 6.8 | 5.2 |
| 25 | 2.7 | 4.6 | 5.8 | 5.2 | 7.8 | 9.5 |
| 27 | -1.4 | 1.9 | 4.5 | -3.9 | 4.7 | 6.5 |
| 29 | -1.7 | 2.1 | 1.4 | -0.6 | 1.9 | 11.0 |
| 31 | 0.9 | -0.7 | 5.4 | -0.8 | 1.6 | 6.9 |
| 33 | 1.4 | 7.3 | 3.6 | 2.6 | 7.8 | 4.6 |
| 35 | -2.0 | 6.0 | 5.4 | -0.8 | 10.8 | 7.2 |
| 37 | -1.0 | 4.9 | 4.3 | -2.4 | 6.6 | 7.7 |
| 39 | -0.2 | 3.3 | 4.9 | -1.2 | 5.5 | 8.7 |

The mean of the last three values, over the heat of melting of 56 meV per atom, is the run's rise, which is about the share of the box that melted between those times. It misses what melted sooner, so it can be small in a hot run whose slab has gone. Its error is from the scatter between successive values, taken 1.6 times since they are correlated. The table also gives the share of each element's atoms in the slab that ended within 1.5 Å of where they began, and the share of the melt's atoms within 0.7 Å of the crystal's lattice, carried on beyond its faces, at the start and at the end. A run melts if its rise is over 6% and over twice its error. If instead no element kept 30% of its places, its slab counts as gone, by melting while it settled, provided that a colder run melted. Otherwise it has only left its places, as sliding would do too. It grows if half the melt ends on the lattice, or if the enthalpy fell by 6% and the share on the lattice rose by 10 points, since a cold melt also gives out heat by relaxing.

| T (K) | Rise (%) | F kept (%) | Rb kept (%) | Xe kept (%) | Melt on the lattice (%) | Verdict |
| --- | --- | --- | --- | --- | --- | --- |
| 490 | -2 ± 5 | 68 | 99 | 64 | 2 to 4 | steady |
| 550 | 8 ± 5 | 1 | 0 | 2 | 2 to 3 | left its places |
| 620 | 9 ± 4 | 6 | 17 | 0 | 3 to 2 | melts |
| 680 | -3 ± 6 | 0 | 0 | 0 | 3 to 2 | slab gone |
| 740 | 14 ± 5 | 0 | 0 | 0 | 1 to 4 | melts |
| 800 | 14 ± 6 | 0 | 0 | 0 | 2 to 3 | melts |

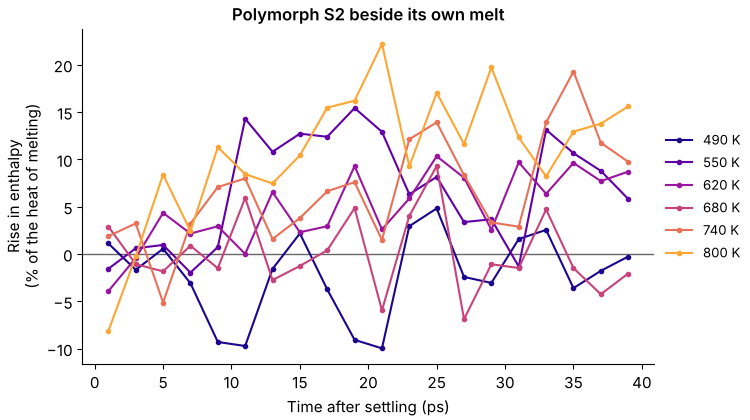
The enthalpy of a box of polymorph S2 and its melt against time, at 6 temperatures, from each run's start and as a share of the heat of melting. A rising line is melting, and a falling one is growth or a relaxing melt. A level line is a slab that neither melts nor grows, or one that has already gone. At 680 K the slab had gone, but any rise from the run's start to its end is too small or too uncertain to show by itself that it melted.

Beside its own melt it melted from 620 K, and at 550 K did not clearly melt in 40 ps. It was never seen to grow, so the melting point may be well below 620 K, and below runs in which the slab stood. A complex crystal grows far more slowly than it melts, and a slab this thin can melt a little below the bulk. This is melting to a liquid of the same composition, and a real sample may first split into other compounds, which takes longer than any of these runs.

### Runs at fixed temperatures

Independent runs began from the crystal at rest. Each settled for 10 ps and was measured for 20 ps at zero pressure, and then ran for 20 ps in its mean cell with a weak thermostat, so that the vibrations are undisturbed. The temperatures were chosen from the runs above. The enthalpy is measured from the crystal at rest, and errors are from five blocks.

| T set (K) | T found (K) | Enthalpy (meV/atom) | V (Å³/atom) | a (Å) | b (Å) | c (Å) | α (°) | β (°) | γ (°) |
| --- | --- | --- | --- | --- | --- | --- | --- | --- | --- |
| 300 | 292 | 79.1 ± 0.9 | 21.903 ± 0.036 | 3.927 ± 0.008 | 6.932 ± 0.015 | 16.095 ± 0.019 | 90.15 ± 0.14 | 90.15 ± 0.24 | 90.23 ± 0.16 |
| 350 | 347 | 95.7 ± 1.0 | 22.291 ± 0.069 | 3.921 ± 0.003 | 6.923 ± 0.008 | 16.430 ± 0.065 | 88.98 ± 0.16 | 89.98 ± 0.31 | 89.98 ± 0.25 |
| 400 | 403 | 112.6 ± 1.0 | 22.652 ± 0.056 | 3.947 ± 0.004 | 6.940 ± 0.006 | 16.544 ± 0.035 | 89.54 ± 0.33 | 90.71 ± 0.54 | 90.22 ± 0.10 |
| 450 | 449 | 126.3 ± 1.1 | 22.937 ± 0.051 | 3.988 ± 0.008 | 6.946 ± 0.015 | 16.566 ± 0.018 | 89.40 ± 0.11 | 90.14 ± 0.26 | 90.50 ± 0.22 |
| 500 | 495 | 143.4 ± 0.5 | 23.602 ± 0.084 | 3.976 ± 0.003 | 6.977 ± 0.010 | 17.023 ± 0.050 | 90.85 ± 0.23 | 89.93 ± 0.32 | 90.49 ± 0.39 |

A run that is still changing shows a drift. These are successive tenths of each measured stretch, as the enthalpy in meV per atom and V in Å³ per atom.

| Tenth | 300 K | 350 K | 400 K | 450 K | 500 K |
| --- | --- | --- | --- | --- | --- |
| 1 | 75.9, 21.771 | 95.7, 22.448 | 110.0, 22.533 | 123.8, 22.781 | 141.7, 23.683 |
| 2 | 77.1, 21.846 | 95.6, 22.444 | 111.6, 22.499 | 126.3, 23.069 | 144.1, 23.705 |
| 3 | 77.0, 21.942 | 92.6, 22.094 | 112.8, 22.494 | 129.8, 22.871 | 144.0, 23.800 |
| 4 | 78.4, 21.853 | 92.8, 22.102 | 111.8, 22.594 | 117.5, 22.859 | 139.8, 23.506 |
| 5 | 79.4, 21.946 | 94.5, 22.311 | 110.8, 22.903 | 121.7, 22.787 | 144.5, 23.284 |
| 6 | 78.8, 22.002 | 97.6, 22.437 | 113.8, 22.588 | 128.4, 22.883 | 144.1, 23.449 |
| 7 | 81.2, 21.862 | 101.7, 22.473 | 117.6, 22.846 | 130.7, 22.963 | 143.3, 23.469 |
| 8 | 80.7, 21.815 | 96.4, 22.287 | 115.6, 22.770 | 128.3, 22.906 | 146.1, 23.457 |
| 9 | 78.8, 21.969 | 94.4, 22.224 | 110.7, 22.781 | 128.8, 23.062 | 142.2, 23.654 |
| 10 | 83.9, 22.019 | 95.7, 22.088 | 111.7, 22.509 | 128.2, 23.192 | 144.5, 24.017 |

Straight lines were put through the runs at 300, 350, 400, 450 and 500 K. They take the two coldest runs, and further ones for as long as the framework stands, no element diffuses and the relaxed frame stays within 3 meV per atom of the coldest's (below). A line's slope is Σ (T − T̄) y / Σ (T − T̄)², where T is the temperature found and Σ (T − T̄)² = 25869 K². With y = ln V, the volume's expansion is 9.014/25869 = 348 ± 34 × 10⁻⁶/K. The same for a, b and c gives 82 ± 25, 31 ± 11 and 236 ± 48 × 10⁻⁶/K. With y the enthalpy in meV, the heat capacity is 8099/25869 = 0.3131 meV/K per atom, or 3.63 ± 0.09 k. The errors are from the blocks' errors, or from the points' scatter about the line where that is larger. These are means over that range with classical nuclei, and a classical harmonic crystal has exactly 3 k.

### Whether it survives

The last frame of each run was relaxed at 0 K, cell and all. A crystal that only vibrated returns to its starting energy, one that gathered defects ends above it, and an end below it is a lower structure or distortion that this box can hold. The framework counts as standing if the order's mean over the atoms is over 0.2 and some element's is over 0.3.

| T (K) | F order | Rb order | Xe order | Mean order | Relaxed energy (meV/atom) | Relaxed V (Å³/atom) | Atoms off their sites |
| --- | --- | --- | --- | --- | --- | --- | --- |
| 300 | 0.86 | 0.94 | 0.94 | 0.89 | 0.0 | 20.761 | 0 |
| 350 | 0.81 | 0.94 | 0.91 | 0.85 | 0.0 | 20.759 | 0 |
| 400 | 0.73 | 0.91 | 0.87 | 0.80 | 0.0 | 20.759 | 0 |
| 450 | 0.71 | 0.89 | 0.86 | 0.78 | 0.0 | 20.758 | 0 |
| 500 | 0.60 | 0.86 | 0.78 | 0.69 | 0.0 | 20.757 | 0 |

The framework stood for 50 ps at 300, 350, 400, 450 and 500 K. Relaxed at 0 K, the last frame from 300, 350, 400, 450 and 500 K returned to the starting structure. Most F atoms were at some time over 1 Å from their first site at 500 K, though no D was resolved. Wide swings, groups that turn or tilt, and a few hops can each do that. No element's own diffusion was resolved while the framework stood.

### Thermal motion

The atoms' paths were followed over the last 40 ps of each run.

The mean squared displacement of F, in Å²:

| Time (ps) | 300 K | 350 K | 400 K | 450 K | 500 K |
| --- | --- | --- | --- | --- | --- |
| 0.05 | 0.064 | 0.075 | 0.089 | 0.098 | 0.112 |
| 0.10 | 0.151 | 0.178 | 0.213 | 0.236 | 0.275 |
| 0.15 | 0.202 | 0.245 | 0.296 | 0.330 | 0.397 |
| 0.25 | 0.282 | 0.364 | 0.451 | 0.512 | 0.652 |
| 0.45 | 0.311 | 0.424 | 0.578 | 0.671 | 0.921 |
| 0.75 | 0.277 | 0.400 | 0.586 | 0.681 | 1.019 |
| 1.35 | 0.273 | 0.410 | 0.602 | 0.721 | 1.069 |
| 2.30 | 0.268 | 0.380 | 0.560 | 0.650 | 1.059 |
| 4.00 | 0.276 | 0.401 | 0.559 | 0.690 | 1.021 |
| 6.00 | 0.265 | 0.398 | 0.571 | 0.684 | 1.065 |
| 8.00 | 0.269 | 0.375 | 0.587 | 0.641 | 1.051 |
| 10.00 | 0.263 | 0.384 | 0.555 | 0.655 | 1.024 |
| 12.00 | 0.267 | 0.384 | 0.538 | 0.697 | 1.002 |
| 14.00 | 0.283 | 0.390 | 0.540 | 0.659 | 1.069 |
| 16.00 | 0.261 | 0.363 | 0.598 | 0.627 | 1.044 |

The mean squared displacement of Rb, in Å²:

| Time (ps) | 300 K | 350 K | 400 K | 450 K | 500 K |
| --- | --- | --- | --- | --- | --- |
| 0.05 | 0.020 | 0.023 | 0.028 | 0.031 | 0.035 |
| 0.10 | 0.068 | 0.077 | 0.093 | 0.104 | 0.116 |
| 0.15 | 0.117 | 0.133 | 0.162 | 0.182 | 0.205 |
| 0.25 | 0.161 | 0.185 | 0.231 | 0.266 | 0.307 |
| 0.45 | 0.125 | 0.150 | 0.196 | 0.245 | 0.291 |
| 0.75 | 0.125 | 0.149 | 0.194 | 0.242 | 0.291 |
| 1.35 | 0.119 | 0.145 | 0.188 | 0.239 | 0.280 |
| 2.30 | 0.122 | 0.144 | 0.181 | 0.215 | 0.266 |
| 4.00 | 0.120 | 0.141 | 0.178 | 0.228 | 0.277 |
| 6.00 | 0.117 | 0.143 | 0.186 | 0.231 | 0.271 |
| 8.00 | 0.114 | 0.143 | 0.179 | 0.222 | 0.269 |
| 10.00 | 0.124 | 0.143 | 0.188 | 0.233 | 0.261 |
| 12.00 | 0.114 | 0.142 | 0.181 | 0.228 | 0.267 |
| 14.00 | 0.117 | 0.137 | 0.194 | 0.226 | 0.290 |
| 16.00 | 0.113 | 0.146 | 0.179 | 0.203 | 0.282 |

The mean squared displacement of Xe, in Å²:

| Time (ps) | 300 K | 350 K | 400 K | 450 K | 500 K |
| --- | --- | --- | --- | --- | --- |
| 0.05 | 0.012 | 0.015 | 0.017 | 0.019 | 0.022 |
| 0.10 | 0.042 | 0.050 | 0.058 | 0.064 | 0.075 |
| 0.15 | 0.082 | 0.097 | 0.114 | 0.126 | 0.148 |
| 0.25 | 0.163 | 0.199 | 0.238 | 0.265 | 0.323 |
| 0.45 | 0.207 | 0.278 | 0.359 | 0.416 | 0.568 |
| 0.75 | 0.158 | 0.232 | 0.334 | 0.399 | 0.626 |
| 1.35 | 0.156 | 0.241 | 0.329 | 0.411 | 0.630 |
| 2.30 | 0.157 | 0.216 | 0.298 | 0.341 | 0.570 |
| 4.00 | 0.162 | 0.230 | 0.283 | 0.380 | 0.561 |
| 6.00 | 0.154 | 0.226 | 0.300 | 0.368 | 0.582 |
| 8.00 | 0.154 | 0.209 | 0.306 | 0.333 | 0.573 |
| 10.00 | 0.154 | 0.216 | 0.302 | 0.363 | 0.539 |
| 12.00 | 0.160 | 0.213 | 0.307 | 0.366 | 0.540 |
| 14.00 | 0.161 | 0.208 | 0.294 | 0.358 | 0.561 |
| 16.00 | 0.148 | 0.212 | 0.338 | 0.311 | 0.565 |

U is the variance of an atom's position along one direction, for the atoms that kept to one site, with their mean position over each picosecond within 1 Å of it, and B = 8π²U is the thermal factor that diffraction would measure. Their errors are from the scatter among copies of one site, and from how far the run was off its temperature, and are doubled, since the copies don't move independently. The counts and the furthest move compare an atom's mean position in the last picosecond with that in the first, so they leave out vibration and fast turning. D is a sixth of the slope of the mean squared displacement, between a tenth and four tenths of the run. It is resolved if it's over three times its error, from resampling the atoms, and ten atoms went beyond 2 Å, or if it's over twice its error and five went beyond 6 Å. The element then diffuses if two went beyond 6 Å, and otherwise D is an upper limit. Short of that, it changes place if any atom went beyond 2 Å, and strays if over a quarter of its atoms didn't keep to one site. Otherwise it vibrates, off its site if half its atoms ended over 0.5 Å from any.

| T (K) | Element | Atoms | Kept one site | Median from a site (Å) | U (Å²) | B (Å²) | Over 2 Å | Over 6 Å | Furthest (Å) | D (cm²/s) | Verdict |
| --- | --- | --- | --- | --- | --- | --- | --- | --- | --- | --- | --- |
| 300 | F | 144 | 144 | 0.10 | 0.0444 ± 0.0023 | 3.50 ± 0.18 | 0 | 0 | 0.5 | not resolved | vibrates |
| 300 | Rb | 48 | 48 | 0.08 | 0.0198 ± 0.0011 | 1.56 ± 0.08 | 0 | 0 | 0.1 | not resolved | vibrates |
| 300 | Xe | 48 | 48 | 0.10 | 0.0255 ± 0.0014 | 2.01 ± 0.11 | 0 | 0 | 0.3 | not resolved | vibrates |
| 350 | F | 144 | 143 | 0.14 | 0.0641 ± 0.0014 | 5.06 ± 0.11 | 0 | 0 | 1.0 | not resolved | vibrates |
| 350 | Rb | 48 | 48 | 0.09 | 0.0238 ± 0.0006 | 1.88 ± 0.05 | 0 | 0 | 0.3 | not resolved | vibrates |
| 350 | Xe | 48 | 48 | 0.13 | 0.0366 ± 0.0010 | 2.89 ± 0.08 | 0 | 0 | 0.5 | not resolved | vibrates |
| 400 | F | 144 | 124 | 0.17 | 0.0843 ± 0.0021 | 6.66 ± 0.17 | 0 | 0 | 1.0 | not resolved | vibrates |
| 400 | Rb | 48 | 48 | 0.12 | 0.0308 ± 0.0007 | 2.43 ± 0.06 | 0 | 0 | 0.3 | not resolved | vibrates |
| 400 | Xe | 48 | 48 | 0.18 | 0.0500 ± 0.0014 | 3.95 ± 0.11 | 0 | 0 | 0.5 | not resolved | vibrates |
| 450 | F | 144 | 109 | 0.20 | 0.0918 ± 0.0014 | 7.25 ± 0.11 | 0 | 0 | 1.2 | not resolved | vibrates |
| 450 | Rb | 48 | 48 | 0.14 | 0.0379 ± 0.0007 | 2.99 ± 0.05 | 0 | 0 | 0.3 | not resolved | vibrates |
| 450 | Xe | 48 | 48 | 0.20 | 0.0596 ± 0.0013 | 4.71 ± 0.10 | 0 | 0 | 0.6 | not resolved | vibrates |
| 500 | F | 144 | 62 | 0.31 | 0.0925 ± 0.0026 | 7.30 ± 0.21 | 0 | 0 | 1.9 | not resolved | strays |
| 500 | Rb | 48 | 48 | 0.18 | 0.0454 ± 0.0012 | 3.59 ± 0.09 | 0 | 0 | 0.4 | not resolved | vibrates |
| 500 | Xe | 48 | 48 | 0.29 | 0.0941 ± 0.0030 | 7.43 ± 0.24 | 0 | 0 | 0.8 | not resolved | vibrates |

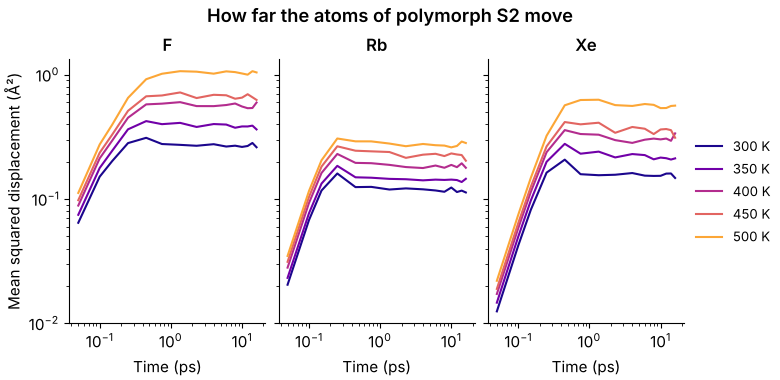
Each element's mean squared displacement against time in polymorph S2, with no defects put in. A level line is bounded motion, such as vibration or a group's turning, and one that keeps rising is hopping, diffusion or the sliding of layers or chains.

### Radial distributions

g(r) is the density of one element's atoms at a distance r from another's, over their mean density. It was gathered in the mean cell in steps of 0.05 Å, and is printed in steps of 0.1 Å from the first that isn't empty.

At 300 K:

| r (Å) | F–F | F–Rb | F–Xe | Rb–Rb | Rb–Xe | Xe–Xe |
| --- | --- | --- | --- | --- | --- | --- |
| 1.85 | 0 | 0 | 0.12 | 0 | 0 | 0 |
| 1.95 | 0 | 0 | 7.33 | 0 | 0 | 0 |
| 2.05 | 0 | 0 | 6.78 | 0 | 0 | 0 |
| 2.15 | 0 | 0 | 0.28 | 0 | 0 | 0 |
| 2.25 | 0 | 0 | 0 | 0 | 0 | 0 |
| 2.35 | 0 | 0 | 0 | 0 | 0 | 0 |
| 2.45 | 0.02 | 0.16 | 0 | 0 | 0 | 0 |
| 2.55 | 0.15 | 1.25 | 0 | 0 | 0 | 0 |
| 2.65 | 0.53 | 3.70 | 0.01 | 0 | 0 | 0 |
| 2.75 | 1.04 | 5.18 | 0.02 | 0 | 0 | 0 |
| 2.85 | 1.64 | 4.75 | 0.15 | 0 | 0 | 0 |
| 2.95 | 1.93 | 3.34 | 0.49 | 0 | 0 | 0 |
| 3.05 | 1.76 | 2.09 | 1.29 | 0 | 0 | 0 |
| 3.15 | 1.44 | 1.40 | 2.17 | 0 | 0 | 0 |
| 3.25 | 1.14 | 0.91 | 2.88 | 0.01 | 0 | 0 |
| 3.35 | 1.00 | 0.60 | 3.07 | 0.04 | 0 | 0 |
| 3.45 | 0.88 | 0.36 | 2.67 | 0.29 | 0 | 0.01 |
| 3.55 | 0.85 | 0.22 | 2.09 | 1.14 | 0 | 0.14 |
| 3.65 | 0.83 | 0.15 | 1.42 | 2.86 | 0.01 | 0.70 |
| 3.75 | 0.84 | 0.09 | 0.87 | 5.65 | 0.03 | 1.53 |
| 3.85 | 0.98 | 0.07 | 0.56 | 8.04 | 0.18 | 2.55 |
| 3.95 | 1.43 | 0.04 | 0.48 | 8.43 | 0.44 | 2.90 |
| 4.05 | 1.32 | 0.04 | 0.51 | 6.50 | 1.08 | 1.93 |
| 4.15 | 0.83 | 0.09 | 0.61 | 4.87 | 1.99 | 1.24 |
| 4.25 | 0.92 | 0.19 | 0.74 | 3.27 | 2.80 | 1.08 |
| 4.35 | 1.13 | 0.35 | 0.87 | 1.81 | 3.09 | 2.15 |
| 4.45 | 1.39 | 0.55 | 0.85 | 0.86 | 2.70 | 4.05 |
| 4.55 | 1.48 | 0.83 | 0.91 | 0.39 | 1.94 | 5.58 |
| 4.65 | 1.49 | 1.07 | 0.87 | 0.09 | 1.01 | 5.61 |
| 4.75 | 1.39 | 1.17 | 0.92 | 0.01 | 0.46 | 4.63 |
| 4.85 | 1.28 | 1.14 | 1.03 | 0 | 0.23 | 2.82 |
| 4.95 | 1.20 | 0.96 | 1.17 | 0 | 0.08 | 1.53 |
| 5.05 | 1.15 | 0.72 | 1.16 | 0.01 | 0.04 | 0.75 |
| 5.15 | 1.11 | 0.46 | 1.00 | 0.10 | 0.01 | 0.27 |
| 5.25 | 1.07 | 0.40 | 0.78 | 0.47 | 0.01 | 0.08 |
| 5.35 | 0.96 | 0.54 | 0.52 | 1.27 | 0.04 | 0.04 |
| 5.45 | 0.85 | 0.78 | 0.36 | 2.23 | 0.10 | 0.02 |
| 5.55 | 0.78 | 1.04 | 0.32 | 2.57 | 0.21 | 0.04 |
| 5.65 | 0.77 | 1.20 | 0.36 | 2.21 | 0.32 | 0.09 |
| 5.75 | 0.76 | 1.19 | 0.53 | 1.33 | 0.51 | 0.21 |
| 5.85 | 0.79 | 1.25 | 0.82 | 0.68 | 0.58 | 0.41 |
| 5.95 | 0.79 | 1.35 | 1.17 | 0.30 | 0.60 | 0.65 |

At 350 K:

| r (Å) | F–F | F–Rb | F–Xe | Rb–Rb | Rb–Xe | Xe–Xe |
| --- | --- | --- | --- | --- | --- | --- |
| 1.85 | 0 | 0 | 0.15 | 0 | 0 | 0 |
| 1.95 | 0 | 0 | 7.23 | 0 | 0 | 0 |
| 2.05 | 0 | 0 | 6.90 | 0 | 0 | 0 |
| 2.15 | 0 | 0 | 0.45 | 0 | 0 | 0 |
| 2.25 | 0 | 0 | 0 | 0 | 0 | 0 |
| 2.35 | 0 | 0 | 0 | 0 | 0 | 0 |
| 2.45 | 0.04 | 0.20 | 0 | 0 | 0 | 0 |
| 2.55 | 0.16 | 1.43 | 0 | 0 | 0 | 0 |
| 2.65 | 0.46 | 3.76 | 0 | 0 | 0 | 0 |
| 2.75 | 0.96 | 5.29 | 0.05 | 0 | 0 | 0 |
| 2.85 | 1.43 | 4.68 | 0.22 | 0 | 0 | 0 |
| 2.95 | 1.65 | 3.16 | 0.53 | 0 | 0 | 0 |
| 3.05 | 1.63 | 2.10 | 1.19 | 0 | 0 | 0 |
| 3.15 | 1.52 | 1.33 | 1.78 | 0 | 0 | 0 |
| 3.25 | 1.24 | 0.88 | 2.45 | 0.01 | 0 | 0 |
| 3.35 | 1.14 | 0.62 | 2.70 | 0.07 | 0 | 0 |
| 3.45 | 1.02 | 0.37 | 2.48 | 0.36 | 0 | 0.03 |
| 3.55 | 1.01 | 0.28 | 2.16 | 1.30 | 0.01 | 0.25 |
| 3.65 | 0.90 | 0.21 | 1.63 | 2.96 | 0.01 | 0.84 |
| 3.75 | 0.87 | 0.13 | 1.21 | 5.72 | 0.04 | 1.70 |
| 3.85 | 0.94 | 0.09 | 0.87 | 7.95 | 0.16 | 2.63 |
| 3.95 | 1.44 | 0.06 | 0.74 | 8.17 | 0.42 | 2.46 |
| 4.05 | 1.36 | 0.08 | 0.66 | 6.86 | 1.02 | 1.76 |
| 4.15 | 0.93 | 0.11 | 0.70 | 4.94 | 1.66 | 1.44 |
| 4.25 | 0.94 | 0.19 | 0.74 | 3.34 | 2.42 | 1.33 |
| 4.35 | 1.07 | 0.31 | 0.76 | 1.90 | 2.95 | 2.11 |
| 4.45 | 1.22 | 0.51 | 0.80 | 0.90 | 2.69 | 3.32 |
| 4.55 | 1.33 | 0.72 | 0.78 | 0.34 | 2.05 | 4.34 |
| 4.65 | 1.35 | 0.95 | 0.83 | 0.13 | 1.28 | 4.62 |
| 4.75 | 1.33 | 1.10 | 0.85 | 0.04 | 0.77 | 4.29 |
| 4.85 | 1.29 | 1.11 | 0.98 | 0.01 | 0.36 | 3.42 |
| 4.95 | 1.27 | 0.98 | 1.01 | 0.01 | 0.17 | 2.30 |
| 5.05 | 1.22 | 0.78 | 1.06 | 0.03 | 0.07 | 1.47 |
| 5.15 | 1.19 | 0.59 | 0.95 | 0.18 | 0.03 | 0.80 |
| 5.25 | 1.11 | 0.53 | 0.82 | 0.59 | 0.01 | 0.37 |
| 5.35 | 0.96 | 0.64 | 0.65 | 1.34 | 0.03 | 0.14 |
| 5.45 | 0.85 | 0.82 | 0.52 | 2.18 | 0.07 | 0.06 |
| 5.55 | 0.77 | 1.09 | 0.44 | 2.54 | 0.13 | 0.04 |
| 5.65 | 0.74 | 1.25 | 0.46 | 2.03 | 0.27 | 0.06 |
| 5.75 | 0.76 | 1.19 | 0.60 | 1.30 | 0.37 | 0.08 |
| 5.85 | 0.78 | 1.24 | 0.86 | 0.79 | 0.51 | 0.23 |
| 5.95 | 0.77 | 1.32 | 1.18 | 0.36 | 0.56 | 0.40 |

At 400 K:

| r (Å) | F–F | F–Rb | F–Xe | Rb–Rb | Rb–Xe | Xe–Xe |
| --- | --- | --- | --- | --- | --- | --- |
| 1.85 | 0 | 0 | 0.26 | 0 | 0 | 0 |
| 1.95 | 0 | 0 | 7.21 | 0 | 0 | 0 |
| 2.05 | 0 | 0 | 7.06 | 0 | 0 | 0 |
| 2.15 | 0 | 0 | 0.46 | 0 | 0 | 0 |
| 2.25 | 0 | 0 | 0 | 0 | 0 | 0 |
| 2.35 | 0.01 | 0.01 | 0 | 0 | 0 | 0 |
| 2.45 | 0.05 | 0.39 | 0 | 0 | 0 | 0 |
| 2.55 | 0.22 | 1.72 | 0 | 0 | 0 | 0 |
| 2.65 | 0.50 | 3.79 | 0.01 | 0 | 0 | 0 |
| 2.75 | 0.89 | 4.84 | 0.07 | 0 | 0 | 0 |
| 2.85 | 1.25 | 4.41 | 0.27 | 0 | 0 | 0 |
| 2.95 | 1.50 | 3.25 | 0.66 | 0 | 0 | 0 |
| 3.05 | 1.51 | 2.03 | 1.22 | 0 | 0 | 0 |
| 3.15 | 1.42 | 1.36 | 1.75 | 0 | 0 | 0 |
| 3.25 | 1.31 | 0.87 | 2.13 | 0.04 | 0 | 0 |
| 3.35 | 1.18 | 0.62 | 2.33 | 0.13 | 0 | 0 |
| 3.45 | 1.11 | 0.42 | 2.29 | 0.66 | 0 | 0.08 |
| 3.55 | 1.03 | 0.31 | 1.99 | 1.35 | 0 | 0.35 |
| 3.65 | 0.92 | 0.23 | 1.71 | 3.07 | 0.02 | 0.92 |
| 3.75 | 0.90 | 0.21 | 1.31 | 5.35 | 0.10 | 1.48 |
| 3.85 | 1.04 | 0.15 | 1.14 | 7.11 | 0.27 | 2.07 |
| 3.95 | 1.52 | 0.15 | 0.94 | 7.89 | 0.61 | 2.26 |
| 4.05 | 1.39 | 0.15 | 0.77 | 6.85 | 1.18 | 1.85 |
| 4.15 | 1.04 | 0.19 | 0.70 | 4.71 | 1.64 | 1.68 |
| 4.25 | 1.01 | 0.28 | 0.69 | 3.66 | 2.22 | 1.66 |
| 4.35 | 1.07 | 0.37 | 0.70 | 2.24 | 2.32 | 2.31 |
| 4.45 | 1.15 | 0.51 | 0.73 | 1.38 | 2.29 | 3.10 |
| 4.55 | 1.25 | 0.66 | 0.69 | 0.54 | 1.97 | 3.85 |
| 4.65 | 1.26 | 0.84 | 0.80 | 0.28 | 1.52 | 4.08 |
| 4.75 | 1.26 | 0.95 | 0.88 | 0.11 | 0.94 | 3.90 |
| 4.85 | 1.19 | 1.00 | 0.95 | 0.04 | 0.58 | 3.27 |
| 4.95 | 1.22 | 0.92 | 1.01 | 0.02 | 0.33 | 2.49 |
| 5.05 | 1.20 | 0.79 | 0.99 | 0.08 | 0.18 | 1.75 |
| 5.15 | 1.17 | 0.67 | 0.94 | 0.24 | 0.05 | 1.22 |
| 5.25 | 1.13 | 0.64 | 0.82 | 0.67 | 0.07 | 0.73 |
| 5.35 | 1.04 | 0.72 | 0.73 | 1.41 | 0.04 | 0.34 |
| 5.45 | 0.93 | 0.88 | 0.61 | 2.07 | 0.08 | 0.22 |
| 5.55 | 0.82 | 1.06 | 0.59 | 2.23 | 0.14 | 0.13 |
| 5.65 | 0.77 | 1.19 | 0.62 | 1.90 | 0.22 | 0.09 |
| 5.75 | 0.76 | 1.29 | 0.76 | 1.42 | 0.31 | 0.12 |
| 5.85 | 0.74 | 1.28 | 0.96 | 0.88 | 0.40 | 0.20 |
| 5.95 | 0.75 | 1.34 | 1.18 | 0.48 | 0.50 | 0.34 |

At 450 K:

| r (Å) | F–F | F–Rb | F–Xe | Rb–Rb | Rb–Xe | Xe–Xe |
| --- | --- | --- | --- | --- | --- | --- |
| 1.85 | 0 | 0 | 0.17 | 0 | 0 | 0 |
| 1.95 | 0 | 0 | 7.50 | 0 | 0 | 0 |
| 2.05 | 0 | 0 | 7.06 | 0 | 0 | 0 |
| 2.15 | 0 | 0 | 0.43 | 0 | 0 | 0 |
| 2.25 | 0 | 0 | 0 | 0 | 0 | 0 |
| 2.35 | 0.01 | 0.03 | 0 | 0 | 0 | 0 |
| 2.45 | 0.06 | 0.43 | 0 | 0 | 0 | 0 |
| 2.55 | 0.21 | 1.86 | 0 | 0 | 0 | 0 |
| 2.65 | 0.57 | 3.61 | 0.02 | 0 | 0 | 0 |
| 2.75 | 0.93 | 4.73 | 0.09 | 0 | 0 | 0 |
| 2.85 | 1.25 | 4.05 | 0.30 | 0 | 0 | 0 |
| 2.95 | 1.34 | 3.16 | 0.71 | 0 | 0 | 0 |
| 3.05 | 1.42 | 2.14 | 1.25 | 0 | 0 | 0 |
| 3.15 | 1.41 | 1.43 | 1.68 | 0 | 0 | 0 |
| 3.25 | 1.28 | 0.99 | 2.16 | 0.05 | 0 | 0 |
| 3.35 | 1.22 | 0.64 | 2.15 | 0.28 | 0 | 0.01 |
| 3.45 | 1.07 | 0.45 | 2.18 | 0.80 | 0 | 0.06 |
| 3.55 | 1.08 | 0.35 | 1.93 | 1.58 | 0.02 | 0.35 |
| 3.65 | 0.98 | 0.28 | 1.68 | 3.05 | 0.03 | 0.67 |
| 3.75 | 0.92 | 0.23 | 1.36 | 5.06 | 0.16 | 1.40 |
| 3.85 | 0.98 | 0.18 | 1.15 | 6.57 | 0.37 | 1.86 |
| 3.95 | 1.54 | 0.21 | 0.94 | 7.15 | 0.65 | 2.18 |
| 4.05 | 1.46 | 0.21 | 0.83 | 6.50 | 0.96 | 1.72 |
| 4.15 | 1.06 | 0.25 | 0.74 | 5.09 | 1.58 | 1.80 |
| 4.25 | 1.01 | 0.27 | 0.70 | 3.93 | 2.01 | 1.78 |
| 4.35 | 1.12 | 0.39 | 0.67 | 2.50 | 2.21 | 2.49 |
| 4.45 | 1.16 | 0.50 | 0.74 | 1.59 | 2.20 | 3.38 |
| 4.55 | 1.21 | 0.66 | 0.74 | 0.87 | 1.97 | 3.90 |
| 4.65 | 1.22 | 0.77 | 0.84 | 0.40 | 1.51 | 3.93 |
| 4.75 | 1.20 | 0.88 | 0.86 | 0.15 | 0.99 | 3.72 |
| 4.85 | 1.17 | 0.87 | 0.94 | 0.07 | 0.73 | 3.23 |
| 4.95 | 1.17 | 0.88 | 0.95 | 0.04 | 0.44 | 2.46 |
| 5.05 | 1.20 | 0.80 | 0.97 | 0.12 | 0.25 | 1.84 |
| 5.15 | 1.17 | 0.75 | 0.92 | 0.26 | 0.11 | 1.26 |
| 5.25 | 1.13 | 0.74 | 0.87 | 0.69 | 0.08 | 0.88 |
| 5.35 | 1.03 | 0.76 | 0.77 | 1.33 | 0.06 | 0.48 |
| 5.45 | 0.94 | 0.90 | 0.66 | 1.88 | 0.07 | 0.26 |
| 5.55 | 0.88 | 1.07 | 0.65 | 2.04 | 0.12 | 0.16 |
| 5.65 | 0.81 | 1.17 | 0.65 | 1.89 | 0.19 | 0.12 |
| 5.75 | 0.78 | 1.22 | 0.77 | 1.51 | 0.31 | 0.11 |
| 5.85 | 0.74 | 1.19 | 0.92 | 0.97 | 0.37 | 0.20 |
| 5.95 | 0.75 | 1.27 | 1.15 | 0.66 | 0.47 | 0.36 |

At 500 K:

| r (Å) | F–F | F–Rb | F–Xe | Rb–Rb | Rb–Xe | Xe–Xe |
| --- | --- | --- | --- | --- | --- | --- |
| 1.85 | 0 | 0 | 0.45 | 0 | 0 | 0 |
| 1.95 | 0 | 0 | 7.22 | 0 | 0 | 0 |
| 2.05 | 0 | 0 | 7.06 | 0 | 0 | 0 |
| 2.15 | 0 | 0 | 0.83 | 0 | 0 | 0 |
| 2.25 | 0 | 0.01 | 0.02 | 0 | 0 | 0 |
| 2.35 | 0.05 | 0.08 | 0 | 0 | 0 | 0 |
| 2.45 | 0.08 | 0.56 | 0 | 0 | 0 | 0 |
| 2.55 | 0.26 | 2.16 | 0 | 0 | 0 | 0 |
| 2.65 | 0.53 | 3.72 | 0.04 | 0 | 0 | 0 |
| 2.75 | 0.78 | 4.46 | 0.16 | 0 | 0 | 0 |
| 2.85 | 1.03 | 4.06 | 0.39 | 0 | 0 | 0 |
| 2.95 | 1.17 | 3.05 | 0.74 | 0 | 0 | 0 |
| 3.05 | 1.22 | 2.08 | 1.14 | 0 | 0 | 0 |
| 3.15 | 1.20 | 1.41 | 1.51 | 0.02 | 0 | 0 |
| 3.25 | 1.24 | 0.99 | 1.79 | 0.11 | 0 | 0 |
| 3.35 | 1.28 | 0.68 | 1.95 | 0.25 | 0 | 0.01 |
| 3.45 | 1.21 | 0.51 | 1.79 | 0.96 | 0.01 | 0.07 |
| 3.55 | 1.21 | 0.36 | 1.77 | 2.04 | 0.06 | 0.33 |
| 3.65 | 1.12 | 0.30 | 1.65 | 3.48 | 0.11 | 1.04 |
| 3.75 | 1.08 | 0.25 | 1.41 | 4.97 | 0.19 | 1.54 |
| 3.85 | 1.20 | 0.27 | 1.22 | 6.38 | 0.43 | 1.89 |
| 3.95 | 1.62 | 0.24 | 1.07 | 7.07 | 0.63 | 1.91 |
| 4.05 | 1.54 | 0.27 | 0.98 | 6.30 | 1.08 | 1.72 |
| 4.15 | 1.13 | 0.28 | 0.91 | 5.18 | 1.45 | 1.99 |
| 4.25 | 1.05 | 0.37 | 0.81 | 3.80 | 1.79 | 1.99 |
| 4.35 | 1.07 | 0.44 | 0.80 | 2.67 | 1.85 | 2.13 |
| 4.45 | 1.06 | 0.49 | 0.73 | 1.72 | 1.93 | 2.51 |
| 4.55 | 1.05 | 0.57 | 0.75 | 0.98 | 1.82 | 3.07 |
| 4.65 | 1.07 | 0.72 | 0.75 | 0.54 | 1.42 | 2.83 |
| 4.75 | 1.09 | 0.81 | 0.81 | 0.26 | 1.17 | 3.08 |
| 4.85 | 1.11 | 0.83 | 0.81 | 0.16 | 0.91 | 2.79 |
| 4.95 | 1.12 | 0.81 | 0.84 | 0.09 | 0.62 | 2.42 |
| 5.05 | 1.17 | 0.83 | 0.84 | 0.18 | 0.41 | 2.10 |
| 5.15 | 1.15 | 0.77 | 0.88 | 0.37 | 0.27 | 1.69 |
| 5.25 | 1.11 | 0.82 | 0.80 | 0.88 | 0.21 | 1.45 |
| 5.35 | 1.09 | 0.84 | 0.83 | 1.36 | 0.13 | 1.03 |
| 5.45 | 1.00 | 0.99 | 0.85 | 1.72 | 0.10 | 0.78 |
| 5.55 | 0.92 | 1.11 | 0.86 | 1.92 | 0.15 | 0.57 |
| 5.65 | 0.81 | 1.19 | 0.87 | 1.88 | 0.16 | 0.42 |
| 5.75 | 0.79 | 1.26 | 0.96 | 1.57 | 0.23 | 0.30 |
| 5.85 | 0.76 | 1.36 | 1.01 | 1.05 | 0.33 | 0.26 |
| 5.95 | 0.79 | 1.33 | 1.18 | 0.76 | 0.40 | 0.25 |

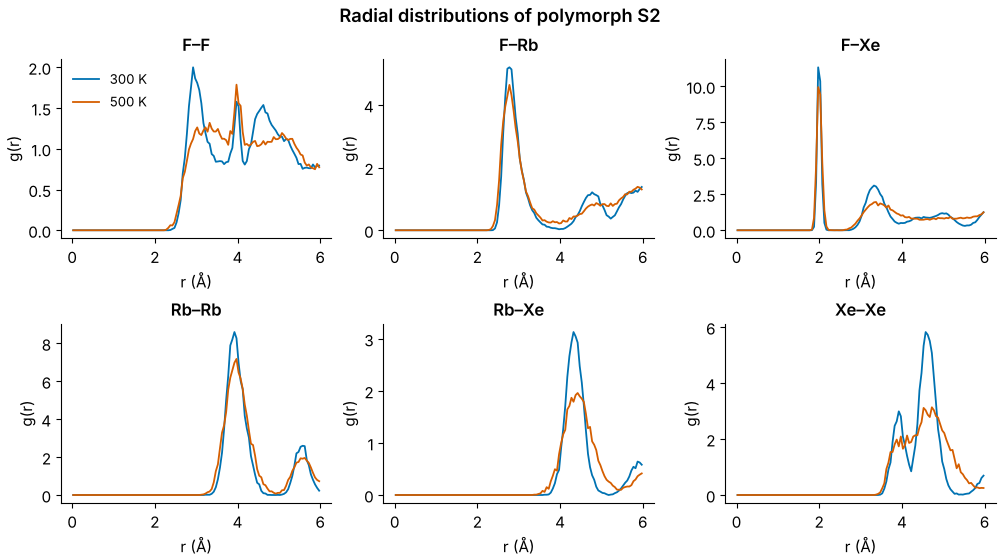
The radial distribution of each pair of elements in polymorph S2, at 300 and 500 K.

The number of neighbours is the integral of 4πr²ρ g(r) out to the minimum after the first peak, on the finer steps. A peak under 0.8 doesn't count, and a pair is left out unless g(r), smoothed, then falls to under 1 and under 0.6 of the peak within the range gathered.

| T (K) | Pair | Peak (Å) | Height | Minimum (Å) | Of the second round the first | Of the first round the second |
| --- | --- | --- | --- | --- | --- | --- |
| 300 | F–F | 2.93 | 2.0 | 3.70 | 4.44 | 4.44 |
| 350 | F–F | 3.03 | 1.7 | 3.75 | 4.63 | 4.63 |
| 300 | F–Rb | 2.78 | 5.2 | 4.00 | 2.33 | 7.00 |
| 350 | F–Rb | 2.78 | 5.3 | 4.00 | 2.32 | 6.97 |
| 400 | F–Rb | 2.73 | 4.9 | 3.95 | 2.30 | 6.91 |
| 450 | F–Rb | 2.73 | 4.7 | 3.90 | 2.28 | 6.83 |
| 500 | F–Rb | 2.78 | 4.6 | 4.00 | 2.29 | 6.86 |
| 300 | F–Xe | 1.98 | 11.3 | 2.35 | 0.67 | 2.00 |
| 350 | F–Xe | 1.98 | 10.7 | 2.40 | 0.67 | 2.00 |
| 400 | F–Xe | 1.98 | 10.2 | 2.40 | 0.67 | 2.00 |
| 450 | F–Xe | 1.98 | 11.1 | 2.40 | 0.67 | 2.00 |
| 500 | F–Xe | 1.98 | 9.9 | 2.50 | 0.67 | 2.00 |
| 300 | Rb–Rb | 3.93 | 8.6 | 4.95 | 8.00 | 8.00 |
| 350 | Rb–Rb | 3.88 | 8.3 | 4.95 | 8.00 | 8.00 |
| 400 | Rb–Rb | 3.93 | 7.9 | 4.95 | 8.00 | 8.00 |
| 450 | Rb–Rb | 3.98 | 7.2 | 4.95 | 8.00 | 8.00 |
| 500 | Rb–Rb | 3.98 | 7.2 | 4.95 | 7.99 | 7.99 |
| 300 | Rb–Xe | 4.33 | 3.1 | 5.20 | 3.50 | 3.50 |
| 350 | Rb–Xe | 4.33 | 3.0 | 5.30 | 3.50 | 3.50 |
| 400 | Rb–Xe | 4.28 | 2.4 | 5.35 | 3.51 | 3.51 |
| 450 | Rb–Xe | 4.38 | 2.3 | 5.40 | 3.51 | 3.51 |
| 500 | Rb–Xe | 4.42 | 2.0 | 5.45 | 3.51 | 3.51 |

### Vibrational spectra

Each element's spectrum is the power of the Fourier transform of its velocities, in overlapping windows of 4 ps, with the frequencies corrected for the time step. For comparison the 720 harmonic modes of the same box were found at 0 K by finite displacements, up to 17.1 THz, and none is imaginary beyond 0.3i THz. The difference between the two is from expansion and anharmonic motion.

The spectrum of F in 1/THz, smoothed by a Gaussian of σ = 0.15 THz, up to 19.6 THz and without the empty rows:

| THz | Harmonic | 300 K | 350 K | 400 K | 450 K | 500 K |
| --- | --- | --- | --- | --- | --- | --- |
| 0.12 | 0.003 | 0.002 | 0.004 | 0.008 | 0.008 | 0.014 |
| 0.38 | 0.001 | 0.009 | 0.014 | 0.023 | 0.024 | 0.036 |
| 0.62 | 0.009 | 0.024 | 0.033 | 0.046 | 0.049 | 0.066 |
| 0.88 | 0.018 | 0.047 | 0.060 | 0.075 | 0.082 | 0.096 |
| 1.12 | 0.038 | 0.075 | 0.090 | 0.101 | 0.109 | 0.117 |
| 1.38 | 0.070 | 0.095 | 0.109 | 0.112 | 0.116 | 0.121 |
| 1.62 | 0.073 | 0.106 | 0.114 | 0.110 | 0.112 | 0.116 |
| 1.88 | 0.089 | 0.103 | 0.113 | 0.107 | 0.106 | 0.108 |
| 2.12 | 0.104 | 0.099 | 0.109 | 0.104 | 0.101 | 0.098 |
| 2.38 | 0.102 | 0.099 | 0.105 | 0.100 | 0.100 | 0.093 |
| 2.62 | 0.111 | 0.103 | 0.101 | 0.097 | 0.098 | 0.092 |
| 2.88 | 0.124 | 0.108 | 0.098 | 0.098 | 0.095 | 0.092 |
| 3.12 | 0.148 | 0.108 | 0.095 | 0.098 | 0.096 | 0.090 |
| 3.38 | 0.136 | 0.104 | 0.092 | 0.097 | 0.098 | 0.086 |
| 3.62 | 0.148 | 0.097 | 0.090 | 0.096 | 0.099 | 0.086 |
| 3.88 | 0.069 | 0.096 | 0.092 | 0.097 | 0.102 | 0.089 |
| 4.12 | 0.062 | 0.101 | 0.094 | 0.094 | 0.102 | 0.090 |
| 4.38 | 0.111 | 0.102 | 0.089 | 0.087 | 0.098 | 0.087 |
| 4.62 | 0.131 | 0.093 | 0.083 | 0.082 | 0.092 | 0.084 |
| 4.88 | 0.100 | 0.088 | 0.081 | 0.083 | 0.087 | 0.082 |
| 5.12 | 0.089 | 0.086 | 0.081 | 0.084 | 0.083 | 0.081 |
| 5.38 | 0.079 | 0.083 | 0.078 | 0.081 | 0.079 | 0.076 |
| 5.62 | 0.100 | 0.079 | 0.075 | 0.075 | 0.077 | 0.074 |
| 5.88 | 0.114 | 0.081 | 0.080 | 0.079 | 0.087 | 0.084 |
| 6.12 | 0.080 | 0.101 | 0.105 | 0.108 | 0.120 | 0.117 |
| 6.38 | 0.126 | 0.140 | 0.144 | 0.153 | 0.164 | 0.162 |
| 6.62 | 0.196 | 0.165 | 0.168 | 0.175 | 0.178 | 0.179 |
| 6.88 | 0.196 | 0.156 | 0.160 | 0.164 | 0.159 | 0.161 |
| 7.12 | 0.184 | 0.142 | 0.143 | 0.144 | 0.138 | 0.133 |
| 7.38 | 0.116 | 0.133 | 0.126 | 0.117 | 0.116 | 0.102 |
| 7.62 | 0.157 | 0.103 | 0.089 | 0.080 | 0.082 | 0.068 |
| 7.88 | 0.090 | 0.061 | 0.053 | 0.050 | 0.050 | 0.043 |
| 8.12 | 0.029 | 0.033 | 0.032 | 0.033 | 0.031 | 0.030 |
| 8.38 | 0.007 | 0.019 | 0.021 | 0.023 | 0.022 | 0.022 |
| 8.62 | 0.000 | 0.013 | 0.014 | 0.016 | 0.016 | 0.017 |
| 8.88 | 0.000 | 0.010 | 0.010 | 0.011 | 0.012 | 0.013 |
| 9.12 | 0.000 | 0.007 | 0.008 | 0.008 | 0.009 | 0.010 |
| 9.38 | 0.000 | 0.006 | 0.006 | 0.006 | 0.007 | 0.008 |
| 9.62 | 0.000 | 0.004 | 0.004 | 0.005 | 0.006 | 0.006 |
| 9.88 | 0.000 | 0.003 | 0.004 | 0.004 | 0.005 | 0.005 |
| 10.12 | 0.000 | 0.003 | 0.003 | 0.004 | 0.004 | 0.004 |
| 10.38 | 0.000 | 0.002 | 0.002 | 0.003 | 0.003 | 0.004 |
| 10.62 | 0.000 | 0.002 | 0.002 | 0.003 | 0.003 | 0.003 |
| 10.88 | 0.000 | 0.002 | 0.002 | 0.002 | 0.002 | 0.003 |
| 11.12 | 0.000 | 0.002 | 0.002 | 0.002 | 0.002 | 0.003 |
| 11.38 | 0.000 | 0.002 | 0.002 | 0.002 | 0.002 | 0.002 |
| 11.62 | 0.000 | 0.002 | 0.002 | 0.002 | 0.002 | 0.002 |
| 11.88 | 0.000 | 0.002 | 0.002 | 0.002 | 0.002 | 0.002 |
| 12.12 | 0.000 | 0.001 | 0.002 | 0.002 | 0.002 | 0.002 |
| 12.38 | 0.000 | 0.002 | 0.002 | 0.002 | 0.002 | 0.002 |
| 12.62 | 0.000 | 0.002 | 0.002 | 0.002 | 0.002 | 0.003 |
| 12.88 | 0.000 | 0.002 | 0.002 | 0.002 | 0.002 | 0.003 |
| 13.12 | 0.000 | 0.002 | 0.002 | 0.003 | 0.003 | 0.004 |
| 13.38 | 0.000 | 0.002 | 0.003 | 0.003 | 0.003 | 0.005 |
| 13.62 | 0.000 | 0.003 | 0.004 | 0.004 | 0.004 | 0.007 |
| 13.88 | 0.000 | 0.006 | 0.006 | 0.007 | 0.007 | 0.010 |
| 14.12 | 0.008 | 0.014 | 0.013 | 0.014 | 0.013 | 0.018 |
| 14.38 | 0.020 | 0.031 | 0.028 | 0.031 | 0.030 | 0.040 |
| 14.62 | 0.032 | 0.067 | 0.069 | 0.076 | 0.070 | 0.093 |
| 14.88 | 0.035 | 0.162 | 0.172 | 0.160 | 0.144 | 0.162 |
| 15.12 | 0.185 | 0.219 | 0.220 | 0.190 | 0.172 | 0.171 |
| 15.38 | 0.253 | 0.163 | 0.153 | 0.136 | 0.118 | 0.116 |
| 15.62 | 0.123 | 0.092 | 0.089 | 0.082 | 0.065 | 0.069 |
| 15.88 | 0.068 | 0.049 | 0.056 | 0.048 | 0.039 | 0.044 |
| 16.12 | 0.031 | 0.022 | 0.029 | 0.024 | 0.023 | 0.026 |
| 16.38 | 0.005 | 0.016 | 0.017 | 0.014 | 0.015 | 0.015 |
| 16.62 | 0.010 | 0.013 | 0.015 | 0.012 | 0.012 | 0.011 |
| 16.88 | 0.007 | 0.009 | 0.011 | 0.009 | 0.009 | 0.008 |
| 17.12 | 0.009 | 0.005 | 0.006 | 0.004 | 0.005 | 0.004 |
| 17.38 | 0.001 | 0.002 | 0.002 | 0.002 | 0.002 | 0.002 |
| 17.62 | 0.000 | 0.001 | 0.001 | 0.001 | 0.001 | 0.002 |
| 17.88 | 0.000 | 0.001 | 0.001 | 0.001 | 0.001 | 0.001 |
| 18.12 | 0.000 | 0.001 | 0.001 | 0.001 | 0.001 | 0.001 |
| 18.38 | 0.000 | 0.000 | 0.001 | 0.001 | 0.001 | 0.001 |
| 18.62 | 0.000 | 0.000 | 0.000 | 0.000 | 0.000 | 0.001 |

The spectrum of Rb in 1/THz, smoothed by a Gaussian of σ = 0.15 THz, up to 19.6 THz and without the empty rows:

| THz | Harmonic | 300 K | 350 K | 400 K | 450 K | 500 K |
| --- | --- | --- | --- | --- | --- | --- |
| 0.12 | 0.013 | 0.003 | 0.004 | 0.005 | 0.008 | 0.010 |
| 0.38 | 0.003 | 0.013 | 0.017 | 0.020 | 0.029 | 0.034 |
| 0.62 | 0.025 | 0.035 | 0.041 | 0.049 | 0.063 | 0.076 |
| 0.88 | 0.042 | 0.079 | 0.087 | 0.097 | 0.118 | 0.135 |
| 1.12 | 0.093 | 0.148 | 0.158 | 0.165 | 0.194 | 0.207 |
| 1.38 | 0.169 | 0.244 | 0.239 | 0.258 | 0.292 | 0.286 |
| 1.62 | 0.248 | 0.354 | 0.330 | 0.365 | 0.384 | 0.367 |
| 1.88 | 0.403 | 0.422 | 0.418 | 0.437 | 0.427 | 0.420 |
| 2.12 | 0.473 | 0.458 | 0.470 | 0.452 | 0.413 | 0.429 |
| 2.38 | 0.512 | 0.445 | 0.452 | 0.422 | 0.391 | 0.393 |
| 2.62 | 0.414 | 0.382 | 0.401 | 0.375 | 0.371 | 0.350 |
| 2.88 | 0.371 | 0.344 | 0.346 | 0.333 | 0.330 | 0.311 |
| 3.12 | 0.367 | 0.308 | 0.282 | 0.278 | 0.270 | 0.244 |
| 3.38 | 0.295 | 0.230 | 0.210 | 0.198 | 0.188 | 0.174 |
| 3.62 | 0.187 | 0.135 | 0.132 | 0.126 | 0.115 | 0.120 |
| 3.88 | 0.081 | 0.073 | 0.076 | 0.079 | 0.073 | 0.078 |
| 4.12 | 0.028 | 0.047 | 0.049 | 0.049 | 0.049 | 0.053 |
| 4.38 | 0.035 | 0.036 | 0.036 | 0.035 | 0.036 | 0.039 |
| 4.62 | 0.034 | 0.030 | 0.029 | 0.029 | 0.030 | 0.032 |
| 4.88 | 0.025 | 0.027 | 0.027 | 0.027 | 0.027 | 0.028 |
| 5.12 | 0.031 | 0.025 | 0.026 | 0.025 | 0.023 | 0.025 |
| 5.38 | 0.025 | 0.021 | 0.022 | 0.022 | 0.020 | 0.021 |
| 5.62 | 0.025 | 0.018 | 0.019 | 0.018 | 0.017 | 0.018 |
| 5.88 | 0.019 | 0.015 | 0.016 | 0.015 | 0.015 | 0.016 |
| 6.12 | 0.009 | 0.013 | 0.014 | 0.013 | 0.014 | 0.015 |
| 6.38 | 0.009 | 0.011 | 0.012 | 0.012 | 0.012 | 0.013 |
| 6.62 | 0.008 | 0.009 | 0.011 | 0.011 | 0.011 | 0.012 |
| 6.88 | 0.006 | 0.009 | 0.009 | 0.010 | 0.010 | 0.011 |
| 7.12 | 0.007 | 0.009 | 0.009 | 0.010 | 0.009 | 0.011 |
| 7.38 | 0.007 | 0.009 | 0.009 | 0.009 | 0.009 | 0.010 |
| 7.62 | 0.009 | 0.008 | 0.009 | 0.008 | 0.008 | 0.009 |
| 7.88 | 0.009 | 0.007 | 0.007 | 0.007 | 0.007 | 0.007 |
| 8.12 | 0.005 | 0.005 | 0.006 | 0.006 | 0.005 | 0.006 |
| 8.38 | 0.001 | 0.003 | 0.004 | 0.004 | 0.004 | 0.004 |
| 8.62 | 0.000 | 0.003 | 0.003 | 0.003 | 0.003 | 0.004 |
| 8.88 | 0.000 | 0.002 | 0.002 | 0.002 | 0.003 | 0.003 |
| 9.12 | 0.000 | 0.002 | 0.002 | 0.002 | 0.002 | 0.002 |
| 9.38 | 0.000 | 0.001 | 0.002 | 0.002 | 0.002 | 0.002 |
| 9.62 | 0.000 | 0.001 | 0.001 | 0.001 | 0.001 | 0.002 |
| 9.88 | 0.000 | 0.001 | 0.001 | 0.001 | 0.001 | 0.001 |
| 10.12 | 0.000 | 0.001 | 0.001 | 0.001 | 0.001 | 0.001 |
| 10.38 | 0.000 | 0.001 | 0.001 | 0.001 | 0.001 | 0.001 |
| 10.62 | 0.000 | 0.001 | 0.001 | 0.001 | 0.001 | 0.001 |
| 10.88 | 0.000 | 0.001 | 0.001 | 0.001 | 0.001 | 0.001 |
| 11.12 | 0.000 | 0.000 | 0.001 | 0.001 | 0.001 | 0.001 |
| 11.38 | 0.000 | 0.000 | 0.000 | 0.001 | 0.001 | 0.001 |
| 11.62 | 0.000 | 0.000 | 0.000 | 0.000 | 0.000 | 0.001 |
| 11.88 | 0.000 | 0.000 | 0.000 | 0.000 | 0.000 | 0.001 |

The spectrum of Xe in 1/THz, smoothed by a Gaussian of σ = 0.15 THz, up to 19.6 THz and without the empty rows:

| THz | Harmonic | 300 K | 350 K | 400 K | 450 K | 500 K |
| --- | --- | --- | --- | --- | --- | --- |
| 0.12 | 0.020 | 0.010 | 0.018 | 0.031 | 0.035 | 0.061 |
| 0.38 | 0.006 | 0.050 | 0.076 | 0.110 | 0.119 | 0.172 |
| 0.62 | 0.063 | 0.142 | 0.180 | 0.233 | 0.254 | 0.339 |
| 0.88 | 0.143 | 0.301 | 0.345 | 0.400 | 0.439 | 0.495 |
| 1.12 | 0.313 | 0.485 | 0.529 | 0.531 | 0.568 | 0.548 |
| 1.38 | 0.560 | 0.570 | 0.573 | 0.525 | 0.528 | 0.464 |
| 1.62 | 0.582 | 0.513 | 0.474 | 0.424 | 0.403 | 0.336 |
| 1.88 | 0.529 | 0.382 | 0.346 | 0.308 | 0.282 | 0.229 |
| 2.12 | 0.367 | 0.258 | 0.229 | 0.206 | 0.188 | 0.152 |
| 2.38 | 0.295 | 0.156 | 0.137 | 0.129 | 0.121 | 0.107 |
| 2.62 | 0.193 | 0.088 | 0.081 | 0.082 | 0.078 | 0.076 |
| 2.88 | 0.070 | 0.056 | 0.053 | 0.055 | 0.053 | 0.053 |
| 3.12 | 0.038 | 0.039 | 0.037 | 0.038 | 0.036 | 0.038 |
| 3.38 | 0.021 | 0.028 | 0.025 | 0.027 | 0.025 | 0.028 |
| 3.62 | 0.017 | 0.020 | 0.018 | 0.020 | 0.019 | 0.021 |
| 3.88 | 0.005 | 0.015 | 0.014 | 0.016 | 0.015 | 0.016 |
| 4.12 | 0.003 | 0.011 | 0.011 | 0.013 | 0.013 | 0.014 |
| 4.38 | 0.004 | 0.009 | 0.009 | 0.011 | 0.011 | 0.012 |
| 4.62 | 0.004 | 0.008 | 0.008 | 0.009 | 0.010 | 0.011 |
| 4.88 | 0.002 | 0.007 | 0.007 | 0.008 | 0.009 | 0.010 |
| 5.12 | 0.001 | 0.007 | 0.007 | 0.008 | 0.009 | 0.011 |
| 5.38 | 0.000 | 0.007 | 0.008 | 0.009 | 0.009 | 0.012 |
| 5.62 | 0.001 | 0.009 | 0.010 | 0.011 | 0.012 | 0.015 |
| 5.88 | 0.002 | 0.016 | 0.018 | 0.020 | 0.023 | 0.025 |
| 6.12 | 0.012 | 0.036 | 0.041 | 0.045 | 0.053 | 0.053 |
| 6.38 | 0.054 | 0.071 | 0.074 | 0.079 | 0.087 | 0.086 |
| 6.62 | 0.092 | 0.089 | 0.089 | 0.091 | 0.094 | 0.094 |
| 6.88 | 0.089 | 0.077 | 0.077 | 0.076 | 0.074 | 0.075 |
| 7.12 | 0.075 | 0.058 | 0.057 | 0.055 | 0.052 | 0.051 |
| 7.38 | 0.042 | 0.045 | 0.041 | 0.036 | 0.035 | 0.031 |
| 7.62 | 0.047 | 0.029 | 0.024 | 0.019 | 0.020 | 0.016 |
| 7.88 | 0.021 | 0.013 | 0.010 | 0.009 | 0.009 | 0.008 |
| 8.12 | 0.004 | 0.005 | 0.004 | 0.005 | 0.004 | 0.005 |
| 8.38 | 0.001 | 0.002 | 0.002 | 0.003 | 0.003 | 0.003 |
| 8.62 | 0.000 | 0.002 | 0.002 | 0.002 | 0.002 | 0.002 |
| 8.88 | 0.000 | 0.001 | 0.001 | 0.001 | 0.001 | 0.002 |
| 9.12 | 0.000 | 0.001 | 0.001 | 0.001 | 0.001 | 0.001 |
| 9.38 | 0.000 | 0.001 | 0.001 | 0.001 | 0.001 | 0.001 |
| 9.62 | 0.000 | 0.001 | 0.001 | 0.001 | 0.001 | 0.001 |
| 9.88 | 0.000 | 0.001 | 0.001 | 0.001 | 0.001 | 0.001 |
| 10.12 | 0.000 | 0.001 | 0.001 | 0.001 | 0.001 | 0.001 |
| 10.38 | 0.000 | 0.001 | 0.000 | 0.001 | 0.001 | 0.001 |
| 10.62 | 0.000 | 0.001 | 0.000 | 0.001 | 0.001 | 0.001 |
| 10.88 | 0.000 | 0.000 | 0.000 | 0.000 | 0.001 | 0.001 |
| 11.12 | 0.000 | 0.000 | 0.000 | 0.001 | 0.001 | 0.001 |
| 11.38 | 0.000 | 0.001 | 0.000 | 0.001 | 0.001 | 0.001 |
| 11.62 | 0.000 | 0.001 | 0.000 | 0.001 | 0.001 | 0.001 |
| 11.88 | 0.000 | 0.001 | 0.001 | 0.001 | 0.001 | 0.001 |
| 12.12 | 0.000 | 0.001 | 0.001 | 0.001 | 0.001 | 0.001 |
| 12.38 | 0.000 | 0.001 | 0.001 | 0.001 | 0.001 | 0.001 |
| 12.62 | 0.000 | 0.001 | 0.001 | 0.001 | 0.001 | 0.001 |
| 12.88 | 0.000 | 0.001 | 0.001 | 0.001 | 0.001 | 0.001 |
| 13.12 | 0.000 | 0.001 | 0.001 | 0.001 | 0.001 | 0.001 |
| 13.38 | 0.000 | 0.001 | 0.001 | 0.001 | 0.001 | 0.002 |
| 13.62 | 0.000 | 0.001 | 0.002 | 0.002 | 0.002 | 0.002 |
| 13.88 | 0.000 | 0.003 | 0.003 | 0.003 | 0.003 | 0.004 |
| 14.12 | 0.007 | 0.010 | 0.008 | 0.008 | 0.007 | 0.007 |
| 14.38 | 0.018 | 0.023 | 0.017 | 0.018 | 0.017 | 0.014 |
| 14.62 | 0.029 | 0.029 | 0.027 | 0.030 | 0.028 | 0.024 |
| 14.88 | 0.022 | 0.035 | 0.035 | 0.040 | 0.035 | 0.034 |
| 15.12 | 0.037 | 0.052 | 0.044 | 0.048 | 0.039 | 0.042 |
| 15.38 | 0.051 | 0.062 | 0.052 | 0.051 | 0.041 | 0.045 |
| 15.62 | 0.047 | 0.056 | 0.054 | 0.048 | 0.036 | 0.041 |
| 15.88 | 0.045 | 0.037 | 0.041 | 0.033 | 0.027 | 0.030 |
| 16.12 | 0.022 | 0.017 | 0.021 | 0.016 | 0.016 | 0.017 |
| 16.38 | 0.003 | 0.012 | 0.012 | 0.009 | 0.010 | 0.010 |
| 16.62 | 0.007 | 0.010 | 0.011 | 0.008 | 0.009 | 0.008 |
| 16.88 | 0.005 | 0.007 | 0.008 | 0.006 | 0.007 | 0.006 |
| 17.12 | 0.008 | 0.003 | 0.004 | 0.003 | 0.003 | 0.003 |
| 17.38 | 0.001 | 0.001 | 0.001 | 0.001 | 0.001 | 0.001 |
| 17.62 | 0.000 | 0.000 | 0.001 | 0.001 | 0.001 | 0.001 |
| 17.88 | 0.000 | 0.000 | 0.000 | 0.000 | 0.000 | 0.001 |

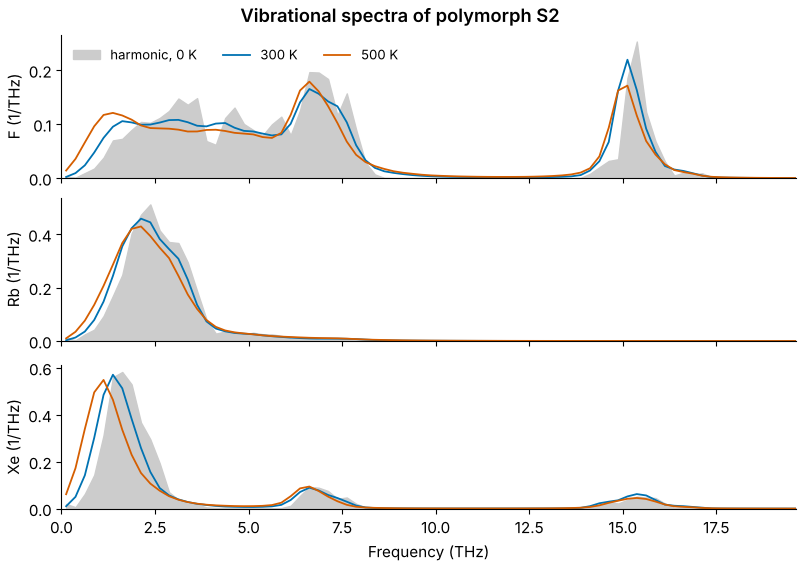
Each element's vibrational spectrum in polymorph S2, from its velocities at 300 and 500 K, over the harmonic spectrum of the same box at 0 K (grey). Each curve has an area of 1.

Each element's mean frequency is the first moment of its spectrum before smoothing, from 0.2 THz to a quarter above the highest harmonic mode. Broad tails count in it, so it can rise while the peaks fall. The table has it in THz, with the error from the scatter between parts of the run, and its change from the harmonic one.

| Element | Harmonic | 300 K | 350 K | 400 K | 450 K | 500 K |
| --- | --- | --- | --- | --- | --- | --- |
| F | 6.91 | 7.03 ± 0.06 (+1.7%) | 7.02 ± 0.05 (+1.5%) | 6.78 ± 0.07 (−1.9%) | 6.54 ± 0.05 (−5.4%) | 6.67 ± 0.04 (−3.5%) |
| Rb | 2.66 | 2.58 ± 0.01 (−3.0%) | 2.58 ± 0.01 (−3.0%) | 2.56 ± 0.02 (−4.0%) | 2.50 ± 0.01 (−6.0%) | 2.51 ± 0.01 (−5.8%) |
| Xe | 3.38 | 3.49 ± 0.04 (+3.3%) | 3.37 ± 0.07 (−0.1%) | 3.29 ± 0.03 (−2.7%) | 3.12 ± 0.09 (−7.6%) | 3.10 ± 0.04 (−8.2%) |

## NMR shieldings of RbXeF3, polymorph S2

A magnetic field drives currents in the electrons, whose own field at a nucleus is −σB. The shielding tensor σ has principal values σ₁₁ ≤ σ₂₂ ≤ σ₃₃. Their mean is the isotropic shielding, which places a line under fast spinning. The span σ₃₃ − σ₁₁ and the skew, 3(mean − σ₂₂)/span, give the shape of a powder's line at rest. A spectrum shows shifts and not shieldings, δ = σ(reference) − σ, so each reference here is calculated too.

VASP finds the currents by linear response with gauge-including projectors (GIPAW), at a cutoff of 600 eV and with scalar relativity. It has that response neither for hybrids nor with the kinetic-energy density, so the functional is r²SCAN-L, the form of r²SCAN that takes the density's Laplacian in its place, on the structures as r²SCAN+rVV10 relaxed them. Its gaps are too narrow, which tends to stretch the differences between sites. The k-meshes are moved off Γ, which makes them converge faster, and each crystal is run on two. Their difference is the error bar, which leaves out the functional's error, vibrations and spin–orbit coupling. That last omission matters at and beside Xe.

VASP lists each atom's tensor without and with the field of the sample's own magnetisation. The first is used here, and that field is added for a sphere from the valence electrons' susceptibility, since spherical cores add nothing to another nucleus's isotropic shielding. VASP has two approximations to that susceptibility, and this is the one called vGv, whereas its own second column takes pGv. The tensors are then averaged over the crystal's symmetry, of which VASP may use only a part.

Polymorph S2 has the space group Pmmn and 20 atoms in its cell. Rb has a softer PAW file than is usual for shieldings, and ± leaves out any error from that.

For reference, XeF2 and RbF are relaxed in the same way and put through the same calculation. They made up the lowest mixture of competing phases at 0 K in the learned potential of the structure search. DFT may favour another mixture, so a sample that split could hold other phases, with other spectra.

### RbXeF3, polymorph S2

Within 0.02 Å its space group is Pmmn, and its cell of 20 atoms has these vectors in Å, which fix x, y and z: a₁ = (3.9044, 0.0000, 0.0000); a₂ = (0.0000, 6.8792, 0.0000); a₃ = (0.0000, 0.0000, 15.3377). Each atom's number in VASP's tables for this cell (a supercell has its own), its site and its fractional coordinates are:

```
  1 F1    0.00000 0.70692 0.42927
  2 F2    0.50000 0.79408 0.28750
  3 F3    0.00000 0.74889 0.89535
  4 F2    0.00000 0.70592 0.71250
  5 F2    0.00000 0.29408 0.71250
  6 F3    0.00000 0.25111 0.89535
  7 F1    0.00000 0.29308 0.42927
  8 F2    0.50000 0.20592 0.28750
  9 F1    0.50000 0.79308 0.57073
 10 F3    0.50000 0.75111 0.10465
 11 F3    0.50000 0.24889 0.10465
 12 F1    0.50000 0.20692 0.57073
 13 Rb1   0.50000 0.50000 0.83130
 14 Rb2   0.50000 0.00000 0.95769
 15 Rb2   0.00000 0.50000 0.04231
 16 Rb1   0.00000 0.00000 0.16870
 17 Xe1   0.00000 0.00000 0.43040
 18 Xe2   0.50000 0.50000 0.27929
 19 Xe2   0.00000 0.00000 0.72071
 20 Xe1   0.50000 0.50000 0.56960
```

| Site | Atoms in the cell | Neighbours (within 1.2 times either atom's nearest, as they are or scaled by covalent radii, with no atom but hydrogen between; a cation among anions lists only those) |
| --- | --- | --- |
| F1 | 4 | 1 Xe at 2.02 Å |
| F2 | 4 | 1 Xe at 2.03 Å; 1 F at 2.82 Å; 2 Rb at 3.02 Å |
| F3 | 4 | 5 Rb at 2.78–2.83 Å; 1 F at 2.82 Å; 1 Xe at 3.19 Å |
| Rb1 | 2 | 8 F at 2.78–3.02 Å |
| Rb2 | 2 | 6 F at 2.78–2.83 Å |
| Xe1 | 2 | 2 F at 2.02 Å |
| Xe2 | 2 | 2 F at 2.03 Å; 2 F at 3.19 Å |

The main mesh makes the crystal repeat after at least 30.7 Å, with 90 k-points. On it r²SCAN-L's least direct gap is 1.55 eV. VASP's susceptibility, in 10⁻⁶ cm³ per mole of cells, and its tensors, in ppm, are:

```
Approximate magnetic susceptibility, vGv (10^-6 cm^3/mole)
     1       -191.883153          0.000000          0.000000
     2          0.000000       -275.382544          0.000000
     3          0.000000          0.000000       -191.676991

CSA tensor (J. Mason, Solid State Nucl. Magn. Reson. 2, 285 (1993))
  for chemical shielding  (including the isotropic core contribution)
  BDIR labels direction of applied magnetic field (i.e. B0)
  For BDIR==1, B0 along x-axis, etc.
  Induced field listed along cartesian directions for each BDIR
 ------------------------------------------------------------------------------------------
                 EXCLUDING G=0 CONTRIBUTION              INCLUDING G=0 CONTRIBUTION
 ------------------------------------------------------------------------------------------
  ion  BDIR            X           Y           Z                X           Y           Z
          (   iso_shield        span        skew ) (   iso_shield        span        skew )
 ------------------------------------------------------------------------------------------
    1     1     243.2028     -0.0000      0.0000         252.0558     -0.0000      0.0000
          2       0.0000    401.2913      2.7804           0.0000    413.0475      2.7804
          3       0.0000     -0.3753    247.0238           0.0000     -0.3753    255.9178
          (     297.1726    158.0980      0.9518 ) (     307.0070    161.0009      0.9521 )
    2     1     125.0514      0.0000     -0.0000         133.9045      0.0000     -0.0000
          2      -0.0000    397.9909     47.7162          -0.0000    409.7470     47.7162
          3      -0.0000      5.6217    230.7242          -0.0000      5.6217    239.6181
          (     251.2555    277.0886      0.2672 ) (     261.0899    279.9251      0.2739 )
    3     1     180.8287     -0.0000      0.0000         189.6818     -0.0000      0.0000
          2       0.0000    152.0851    -27.3327           0.0000    163.8413    -27.3327
          3      -0.0000      5.4099    210.9206          -0.0000      5.4099    219.8146
          (     181.2781     62.7871      0.0215 ) (     191.1125     60.1133      0.0714 )
    4     1     125.0514      0.0000     -0.0000         133.9045      0.0000     -0.0000
          2       0.0000    397.9909     47.7162           0.0000    409.7470     47.7162
          3      -0.0000      5.6217    230.7242          -0.0000      5.6217    239.6181
          (     251.2555    277.0886      0.2672 ) (     261.0899    279.9251      0.2739 )
    5     1     125.0514      0.0000      0.0000         133.9045      0.0000      0.0000
          2       0.0000    397.9909    -47.7162           0.0000    409.7470    -47.7162
          3       0.0000     -5.6217    230.7242           0.0000     -5.6217    239.6181
          (     251.2555    277.0886      0.2672 ) (     261.0899    279.9251      0.2739 )
    6     1     180.8287     -0.0000     -0.0000         189.6818     -0.0000     -0.0000
          2       0.0000    152.0851     27.3327           0.0000    163.8413     27.3327
          3       0.0000     -5.4099    210.9206           0.0000     -5.4099    219.8146
          (     181.2781     62.7871      0.0215 ) (     191.1125     60.1133      0.0714 )
    7     1     243.2028     -0.0000      0.0000         252.0558     -0.0000      0.0000
          2       0.0000    401.2913     -2.7804           0.0000    413.0475     -2.7804
          3       0.0000      0.3753    247.0238           0.0000      0.3753    255.9178
          (     297.1726    158.0980      0.9518 ) (     307.0070    161.0009      0.9521 )
    8     1     125.0514      0.0000      0.0000         133.9045      0.0000      0.0000
          2       0.0000    397.9909    -47.7162           0.0000    409.7470    -47.7162
          3       0.0000     -5.6217    230.7242           0.0000     -5.6217    239.6181
          (     251.2555    277.0886      0.2672 ) (     261.0899    279.9251      0.2739 )
    9     1     243.2028      0.0000      0.0000         252.0558      0.0000      0.0000
          2      -0.0000    401.2913      2.7804          -0.0000    413.0475      2.7804
          3       0.0000     -0.3753    247.0238           0.0000     -0.3753    255.9178
          (     297.1726    158.0980      0.9518 ) (     307.0070    161.0009      0.9521 )
   10     1     180.8287     -0.0000      0.0000         189.6818     -0.0000      0.0000
          2      -0.0000    152.0851    -27.3327          -0.0000    163.8413    -27.3327
          3       0.0000      5.4099    210.9206           0.0000      5.4099    219.8146
          (     181.2781     62.7871      0.0215 ) (     191.1125     60.1133      0.0714 )
   11     1     180.8287     -0.0000     -0.0000         189.6818     -0.0000     -0.0000
          2      -0.0000    152.0851     27.3327          -0.0000    163.8413     27.3327
          3      -0.0000     -5.4099    210.9206          -0.0000     -5.4099    219.8146
          (     181.2781     62.7871      0.0215 ) (     191.1125     60.1133      0.0714 )
   12     1     243.2028      0.0000      0.0000         252.0558      0.0000      0.0000
          2      -0.0000    401.2913     -2.7804          -0.0000    413.0475     -2.7804
          3       0.0000      0.3753    247.0238           0.0000      0.3753    255.9178
          (     297.1726    158.0980      0.9518 ) (     307.0070    161.0009      0.9521 )
   13     1    3217.8766      0.0000      0.0000        3226.7297      0.0000      0.0000
          2       0.0000   3166.5582      0.0000           0.0000   3178.3144      0.0000
          3       0.0000      0.0000   3141.5115           0.0000      0.0000   3150.4054
          (    3175.3154     76.3652      0.3440 ) (    3185.1498     76.3243      0.2687 )
   14     1    3163.6808      0.0000      0.0000        3172.5339      0.0000      0.0000
          2       0.0000   3124.3482      0.0000           0.0000   3136.1044      0.0000
          3       0.0000      0.0000   3126.7262           0.0000      0.0000   3135.6201
          (    3138.2517     39.3326      0.8791 ) (    3148.0861     36.9138      0.9738 )
   15     1    3163.6808      0.0000      0.0000        3172.5339      0.0000      0.0000
          2       0.0000   3124.3482      0.0000           0.0000   3136.1044      0.0000
          3       0.0000      0.0000   3126.7262           0.0000      0.0000   3135.6201
          (    3138.2517     39.3326      0.8791 ) (    3148.0861     36.9138      0.9738 )
   16     1    3217.8766      0.0000      0.0000        3226.7297      0.0000      0.0000
          2       0.0000   3166.5582      0.0000           0.0000   3178.3144      0.0000
          3       0.0000      0.0000   3141.5115           0.0000      0.0000   3150.4054
          (    3175.3154     76.3652      0.3440 ) (    3185.1498     76.3243      0.2687 )
   17     1    -421.3135      0.0000      0.0000        -412.4604      0.0000      0.0000
          2       0.0000   5497.1679      0.0000           0.0000   5508.9240      0.0000
          3       0.0000      0.0000   -341.5900           0.0000      0.0000   -332.6961
          (    1578.0881   5918.4813      0.9731 ) (    1587.9225   5921.3844      0.9731 )
   18     1    -285.8738      0.0000      0.0000        -277.0208      0.0000      0.0000
          2       0.0000   5489.3099      0.0000           0.0000   5501.0661      0.0000
          3       0.0000      0.0000     51.7765           0.0000      0.0000     60.6704
          (    1751.7375   5775.1838      0.8831 ) (    1761.5719   5778.0869      0.8831 )
   19     1    -285.8738      0.0000      0.0000        -277.0208      0.0000      0.0000
          2       0.0000   5489.3099      0.0000           0.0000   5501.0661      0.0000
          3       0.0000      0.0000     51.7765           0.0000      0.0000     60.6704
          (    1751.7375   5775.1838      0.8831 ) (    1761.5719   5778.0869      0.8831 )
   20     1    -421.3135      0.0000      0.0000        -412.4604      0.0000      0.0000
          2       0.0000   5497.1679      0.0000           0.0000   5508.9240      0.0000
          3       0.0000      0.0000   -341.5900           0.0000      0.0000   -332.6961
          (    1578.0881   5918.4813      0.9731 ) (    1587.9225   5921.3844      0.9731 )
```

The susceptibility's mean is -219.6. For a cell of 412.0 Å³ that is -0.885×10⁻⁶ by volume, so the sample's own field adds −(8π/3) × (-0.885) = 7.42 ppm. Atom 1's tensor without that term has the diagonal 243.20, 401.29, 247.02, whose mean is 297.17. With the term, and averaged over like atoms, F1 has 304.59 ppm. Like atoms differ by at most 0.00 ppm before they are averaged.

| Site | σ₁₁ | σ₂₂ | σ₃₃ | Isotropic |
| --- | --- | --- | --- | --- |
| F1 | 249.7 | 253.5 | 410.6 | 304.6 |
| F2 | 131.5 | 233.1 | 411.4 | 258.7 |
| F3 | 159.3 | 187.3 | 219.5 | 188.7 |
| Rb1 | 3148.0 | 3175.9 | 3224.4 | 3182.7 |
| Rb2 | 3133.2 | 3133.6 | 3170.2 | 3145.7 |
| Xe1 | -414.8 | -335.1 | 5506.5 | 1585.5 |
| Xe2 | -279.4 | 58.2 | 5498.6 | 1759.2 |

The coarser mesh makes the crystal repeat after at least 23.4 Å, with 48 k-points. On it r²SCAN-L's least direct gap is 1.57 eV. VASP's susceptibility, in 10⁻⁶ cm³ per mole of cells, and its tensors, in ppm, are:

```
Approximate magnetic susceptibility, vGv (10^-6 cm^3/mole)
     1       -193.979847          0.000000          0.000000
     2          0.000000       -275.057147          0.000000
     3          0.000000          0.000000       -190.355129

CSA tensor (J. Mason, Solid State Nucl. Magn. Reson. 2, 285 (1993))
  for chemical shielding  (including the isotropic core contribution)
  BDIR labels direction of applied magnetic field (i.e. B0)
  For BDIR==1, B0 along x-axis, etc.
  Induced field listed along cartesian directions for each BDIR
 ------------------------------------------------------------------------------------------
                 EXCLUDING G=0 CONTRIBUTION              INCLUDING G=0 CONTRIBUTION
 ------------------------------------------------------------------------------------------
  ion  BDIR            X           Y           Z                X           Y           Z
          (   iso_shield        span        skew ) (   iso_shield        span        skew )
 ------------------------------------------------------------------------------------------
    1     1     243.1194      0.0000      0.0000         252.0567      0.0000      0.0000
          2       0.0000    401.3391      2.7709           0.0000    413.0834      2.7709
          3       0.0000     -0.3756    247.0128           0.0000     -0.3756    255.8583
          (     297.1571    158.2290      0.9509 ) (     306.9995    161.0358      0.9529 )
    2     1     125.0482     -0.0000     -0.0000         133.9856     -0.0000     -0.0000
          2       0.0000    398.0246     47.7098           0.0000    409.7689     47.7098
          3       0.0000      5.5965    230.8026           0.0000      5.5965    239.6481
          (     251.2918    277.1218      0.2667 ) (     261.1342    279.8614      0.2740 )
    3     1     181.0819      0.0000      0.0000         190.0193      0.0000      0.0000
          2      -0.0000    152.1041    -27.3462          -0.0000    163.8485    -27.3462
          3       0.0000      5.4177    210.8893           0.0000      5.4177    219.7347
          (     181.3584     62.7419      0.0132 ) (     191.2009     60.0344      0.0590 )
    4     1     125.0482      0.0000     -0.0000         133.9856      0.0000     -0.0000
          2       0.0000    398.0246     47.7098           0.0000    409.7689     47.7098
          3       0.0000      5.5965    230.8026           0.0000      5.5965    239.6481
          (     251.2918    277.1218      0.2667 ) (     261.1342    279.8614      0.2740 )
    5     1     125.0482      0.0000      0.0000         133.9856      0.0000      0.0000
          2       0.0000    398.0246    -47.7098           0.0000    409.7689    -47.7098
          3       0.0000     -5.5965    230.8026           0.0000     -5.5965    239.6481
          (     251.2918    277.1218      0.2667 ) (     261.1342    279.8614      0.2740 )
    6     1     181.0819      0.0000     -0.0000         190.0193      0.0000     -0.0000
          2      -0.0000    152.1041     27.3462          -0.0000    163.8485     27.3462
          3       0.0000     -5.4177    210.8893           0.0000     -5.4177    219.7347
          (     181.3584     62.7419      0.0132 ) (     191.2009     60.0344      0.0590 )
    7     1     243.1194      0.0000      0.0000         252.0567      0.0000      0.0000
          2       0.0000    401.3391     -2.7709           0.0000    413.0834     -2.7709
          3      -0.0000      0.3756    247.0128          -0.0000      0.3756    255.8583
          (     297.1571    158.2290      0.9509 ) (     306.9995    161.0358      0.9529 )
    8     1     125.0482     -0.0000      0.0000         133.9856     -0.0000      0.0000
          2       0.0000    398.0246    -47.7098           0.0000    409.7689    -47.7098
          3       0.0000     -5.5965    230.8026           0.0000     -5.5965    239.6481
          (     251.2918    277.1218      0.2667 ) (     261.1342    279.8614      0.2740 )
    9     1     243.1194     -0.0000      0.0000         252.0567     -0.0000      0.0000
          2       0.0000    401.3391      2.7709           0.0000    413.0834      2.7709
          3       0.0000     -0.3756    247.0128           0.0000     -0.3756    255.8583
          (     297.1571    158.2290      0.9509 ) (     306.9995    161.0358      0.9529 )
   10     1     181.0819      0.0000      0.0000         190.0193      0.0000      0.0000
          2       0.0000    152.1041    -27.3462           0.0000    163.8485    -27.3462
          3       0.0000      5.4177    210.8893           0.0000      5.4177    219.7347
          (     181.3584     62.7419      0.0132 ) (     191.2009     60.0344      0.0590 )
   11     1     181.0819      0.0000     -0.0000         190.0193      0.0000     -0.0000
          2       0.0000    152.1041     27.3462           0.0000    163.8485     27.3462
          3       0.0000     -5.4177    210.8893           0.0000     -5.4177    219.7347
          (     181.3584     62.7419      0.0132 ) (     191.2009     60.0344      0.0590 )
   12     1     243.1194     -0.0000      0.0000         252.0567     -0.0000      0.0000
          2       0.0000    401.3391     -2.7709           0.0000    413.0834     -2.7709
          3      -0.0000      0.3756    247.0128          -0.0000      0.3756    255.8583
          (     297.1571    158.2290      0.9509 ) (     306.9995    161.0358      0.9529 )
   13     1    3217.8039      0.0000      0.0000        3226.7413      0.0000      0.0000
          2       0.0000   3166.4971      0.0000           0.0000   3178.2414      0.0000
          3       0.0000      0.0000   3141.3672           0.0000      0.0000   3150.2127
          (    3175.2227     76.4367      0.3425 ) (    3185.0651     76.5286      0.2675 )
   14     1    3163.9346      0.0000      0.0000        3172.8720      0.0000      0.0000
          2       0.0000   3124.3651      0.0000           0.0000   3136.1095      0.0000
          3       0.0000      0.0000   3126.7278           0.0000      0.0000   3135.5732
          (    3138.3425     39.5695      0.8806 ) (    3148.1849     37.2987      0.9712 )
   15     1    3163.9346      0.0000      0.0000        3172.8720      0.0000      0.0000
          2       0.0000   3124.3651      0.0000           0.0000   3136.1095      0.0000
          3       0.0000      0.0000   3126.7278           0.0000      0.0000   3135.5732
          (    3138.3425     39.5695      0.8806 ) (    3148.1849     37.2987      0.9712 )
   16     1    3217.8039      0.0000      0.0000        3226.7413      0.0000      0.0000
          2       0.0000   3166.4971      0.0000           0.0000   3178.2414      0.0000
          3       0.0000      0.0000   3141.3672           0.0000      0.0000   3150.2127
          (    3175.2227     76.4367      0.3425 ) (    3185.0651     76.5286      0.2675 )
   17     1    -422.0987      0.0000      0.0000        -413.1614      0.0000      0.0000
          2       0.0000   5497.3637      0.0000           0.0000   5509.1081      0.0000
          3       0.0000      0.0000   -341.6564           0.0000      0.0000   -332.8109
          (    1577.8695   5919.4624      0.9728 ) (    1587.7119   5922.2694      0.9729 )
   18     1    -286.3070      0.0000      0.0000        -277.3696      0.0000      0.0000
          2       0.0000   5489.4078      0.0000           0.0000   5501.1522      0.0000
          3       0.0000      0.0000     51.8757           0.0000      0.0000     60.7212
          (    1751.6588   5775.7148      0.8829 ) (    1761.5012   5778.5218      0.8830 )
   19     1    -286.3070      0.0000      0.0000        -277.3696      0.0000      0.0000
          2       0.0000   5489.4078      0.0000           0.0000   5501.1522      0.0000
          3       0.0000      0.0000     51.8757           0.0000      0.0000     60.7212
          (    1751.6588   5775.7148      0.8829 ) (    1761.5012   5778.5218      0.8830 )
   20     1    -422.0987      0.0000      0.0000        -413.1614      0.0000      0.0000
          2       0.0000   5497.3637      0.0000           0.0000   5509.1081      0.0000
          3       0.0000      0.0000   -341.6564           0.0000      0.0000   -332.8109
          (    1577.8695   5919.4624      0.9728 ) (    1587.7119   5922.2694      0.9729 )
```

The susceptibility's mean is -219.8. For a cell of 412.0 Å³ that is -0.886×10⁻⁶ by volume, so the sample's own field adds −(8π/3) × (-0.886) = 7.42 ppm. Atom 1's tensor without that term has the diagonal 243.12, 401.34, 247.01, whose mean is 297.16. With the term, and averaged over like atoms, F1 has 304.58 ppm. Like atoms differ by at most 0.00 ppm before they are averaged.

| Site | σ₁₁ | σ₂₂ | σ₃₃ | Isotropic |
| --- | --- | --- | --- | --- |
| F1 | 249.7 | 253.4 | 410.6 | 304.6 |
| F2 | 131.6 | 233.2 | 411.4 | 258.7 |
| F3 | 159.3 | 187.6 | 219.4 | 188.8 |
| Rb1 | 3147.8 | 3175.8 | 3224.4 | 3182.6 |
| Rb2 | 3133.2 | 3133.7 | 3170.5 | 3145.8 |
| Xe1 | -415.5 | -335.2 | 5506.7 | 1585.3 |
| Xe2 | -279.8 | 58.3 | 5498.7 | 1759.1 |

| Site | Atoms | Isotropic shielding (ppm) | Span (ppm) | Skew |
| --- | --- | --- | --- | --- |
| F1 | 4 | 304.6 ± <0.1 | 160.9 ± <0.1 | +0.95 |
| F2 | 4 | 258.7 ± <0.1 | 279.8 ± <0.1 | +0.27 |
| F3 | 4 | 188.7 ± 0.1 | 60.1 ± 0.1 | +0.07 |
| Rb1 | 2 | 3182.7 ± 0.1 | 76.4 ± 0.2 | +0.27 |
| Rb2 | 2 | 3145.7 ± 0.1 | 37.0 ± 0.4 | +0.98 |
| Xe1 | 2 | 1585.5 ± 0.2 | 5921.3 ± 0.9 | +0.97 |
| Xe2 | 2 | 1759.2 ± 0.1 | 5778.0 ± 0.4 | +0.88 |

### XeF2, a competing phase

Within 0.02 Å its space group is I4/mmm, and its cell of 3 atoms has these vectors in Å, which fix x, y and z: a₁ = (-4.1541, 0.0000, 0.0000); a₂ = (0.0000, 4.1541, 0.0000); a₃ = (2.0770, -2.0770, -3.5135). Each atom's number in VASP's tables for this cell (a supercell has its own), its site and its fractional coordinates are:

```
  1 F1    0.28716 0.28716 0.57432
  2 F1    0.71284 0.71284 0.42568
  3 Xe1   0.00000 0.00000 0.00000
```

| Site | Atoms in the cell | Neighbours (within 1.2 times either atom's nearest, as they are or scaled by covalent radii, with no atom but hydrogen between; a cation among anions lists only those) |
| --- | --- | --- |
| F1 | 2 | 1 Xe at 2.02 Å |
| Xe1 | 1 | 2 F at 2.02 Å |

The main mesh makes the crystal repeat after at least 35.1 Å, with 810 k-points. On it r²SCAN-L's least direct gap is 2.90 eV. VASP's susceptibility, in 10⁻⁶ cm³ per mole of cells, and its tensors, in ppm, are:

```
Approximate magnetic susceptibility, vGv (10^-6 cm^3/mole)
     1        -20.991315          0.000000          0.000000
     2          0.000000        -20.991315         -0.000000
     3          0.000000         -0.000000        -42.773125

CSA tensor (J. Mason, Solid State Nucl. Magn. Reson. 2, 285 (1993))
  for chemical shielding  (including the isotropic core contribution)
  BDIR labels direction of applied magnetic field (i.e. B0)
  For BDIR==1, B0 along x-axis, etc.
  Induced field listed along cartesian directions for each BDIR
 ------------------------------------------------------------------------------------------
                 EXCLUDING G=0 CONTRIBUTION              INCLUDING G=0 CONTRIBUTION
 ------------------------------------------------------------------------------------------
  ion  BDIR            X           Y           Z                X           Y           Z
          (   iso_shield        span        skew ) (   iso_shield        span        skew )
 ------------------------------------------------------------------------------------------
    1     1     250.5435      0.0000     -0.0000         257.8590      0.0000     -0.0000
          2      -0.0000    250.5435      0.0000          -0.0000    257.8590      0.0000
          3      -0.0000      0.0000    403.7902          -0.0000      0.0000    416.2493
          (     301.6257    153.2468      1.0000 ) (     310.6558    158.3903      1.0000 )
    2     1     250.5435      0.0000     -0.0000         257.8590      0.0000     -0.0000
          2      -0.0000    250.5435      0.0000          -0.0000    257.8590      0.0000
          3      -0.0000      0.0000    403.7902          -0.0000      0.0000    416.2493
          (     301.6257    153.2468      1.0000 ) (     310.6558    158.3903      1.0000 )
    3     1    -433.6342      0.0000      0.0000        -426.3187      0.0000      0.0000
          2       0.0000   -433.6342      0.0000           0.0000   -426.3187      0.0000
          3       0.0000     -0.0000   5561.2365           0.0000     -0.0000   5573.6956
          (    1564.6560   5994.8707      1.0000 ) (    1573.6861   6000.0143      1.0000 )
```

The susceptibility's mean is -28.3. For a cell of 60.6 Å³ that is -0.774×10⁻⁶ by volume, so the sample's own field adds −(8π/3) × (-0.774) = 6.48 ppm. Atom 1's tensor without that term has the diagonal 250.54, 250.54, 403.79, whose mean is 301.63. With the term, and averaged over like atoms, F1 has 308.11 ppm. Like atoms differ by at most 0.00 ppm before they are averaged.

| Site | σ₁₁ | σ₂₂ | σ₃₃ | Isotropic |
| --- | --- | --- | --- | --- |
| F1 | 255.4 | 255.4 | 413.6 | 308.1 |
| Xe1 | -428.8 | -428.8 | 5571.1 | 1571.1 |

The coarser mesh makes the crystal repeat after at least 24.9 Å, with 288 k-points. On it r²SCAN-L's least direct gap is 2.96 eV. VASP's susceptibility, in 10⁻⁶ cm³ per mole of cells, and its tensors, in ppm, are:

```
Approximate magnetic susceptibility, vGv (10^-6 cm^3/mole)
     1        -21.118302          0.000000          0.000000
     2          0.000000        -21.118302         -0.000000
     3          0.000000         -0.000000        -42.842773

CSA tensor (J. Mason, Solid State Nucl. Magn. Reson. 2, 285 (1993))
  for chemical shielding  (including the isotropic core contribution)
  BDIR labels direction of applied magnetic field (i.e. B0)
  For BDIR==1, B0 along x-axis, etc.
  Induced field listed along cartesian directions for each BDIR
 ------------------------------------------------------------------------------------------
                 EXCLUDING G=0 CONTRIBUTION              INCLUDING G=0 CONTRIBUTION
 ------------------------------------------------------------------------------------------
  ion  BDIR            X           Y           Z                X           Y           Z
          (   iso_shield        span        skew ) (   iso_shield        span        skew )
 ------------------------------------------------------------------------------------------
    1     1     250.4945      0.0000     -0.0000         257.8538      0.0000     -0.0000
          2      -0.0000    250.4945     -0.0000          -0.0000    257.8538     -0.0000
          3      -0.0000      0.0000    403.8215          -0.0000      0.0000    416.3131
          (     301.6035    153.3270      1.0000 ) (     310.6736    158.4594      1.0000 )
    2     1     250.4945      0.0000     -0.0000         257.8538      0.0000     -0.0000
          2      -0.0000    250.4945     -0.0000          -0.0000    257.8538     -0.0000
          3      -0.0000      0.0000    403.8215          -0.0000      0.0000    416.3131
          (     301.6035    153.3270      1.0000 ) (     310.6736    158.4594      1.0000 )
    3     1    -433.2666      0.0000      0.0000        -425.9074      0.0000      0.0000
          2       0.0000   -433.2666      0.0000           0.0000   -425.9074      0.0000
          3       0.0000      0.0000   5561.3944          -0.0000      0.0000   5573.8860
          (    1564.9537   5994.6610      1.0000 ) (    1574.0238   5999.7934      1.0000 )
```

The susceptibility's mean is -28.4. For a cell of 60.6 Å³ that is -0.777×10⁻⁶ by volume, so the sample's own field adds −(8π/3) × (-0.777) = 6.51 ppm. Atom 1's tensor without that term has the diagonal 250.49, 250.49, 403.82, whose mean is 301.60. With the term, and averaged over like atoms, F1 has 308.11 ppm. Like atoms differ by at most 0.00 ppm before they are averaged.

| Site | σ₁₁ | σ₂₂ | σ₃₃ | Isotropic |
| --- | --- | --- | --- | --- |
| F1 | 255.3 | 255.3 | 413.7 | 308.1 |
| Xe1 | -428.4 | -428.4 | 5571.2 | 1571.5 |

| Site | Atoms | Isotropic shielding (ppm) | Span (ppm) | Skew |
| --- | --- | --- | --- | --- |
| F1 | 2 | 308.1 ± <0.1 | 158.2 ± 0.1 | +1.00 |
| Xe1 | 1 | 1571.1 ± 0.3 | 5999.9 ± 0.2 | +1.00 |

### RbF, a competing phase

Within 0.02 Å its space group is Fm-3m, and its cell of 2 atoms has these vectors in Å, which fix x, y and z: a₁ = (0.0000, 2.7977, 2.7977); a₂ = (2.7977, 0.0000, 2.7977); a₃ = (2.7977, 2.7977, 0.0000). Each atom's number in VASP's tables for this cell (a supercell has its own), its site and its fractional coordinates are:

```
  1 F1    0.50000 0.50000 0.50000
  2 Rb1   0.00000 0.00000 0.00000
```

| Site | Atoms in the cell | Neighbours (within 1.2 times either atom's nearest, as they are or scaled by covalent radii, with no atom but hydrogen between; a cation among anions lists only those) |
| --- | --- | --- |
| F1 | 1 | 6 Rb at 2.80 Å |
| Rb1 | 1 | 6 F at 2.80 Å |

The main mesh makes the crystal repeat after at least 28 Å, with 500 k-points. On it r²SCAN-L's least direct gap is 6.38 eV. VASP's susceptibility, in 10⁻⁶ cm³ per mole of cells, and its tensors, in ppm, are:

```
Approximate magnetic susceptibility, vGv (10^-6 cm^3/mole)
     1        -26.770998          0.000000         -0.000000
     2         -0.000000        -26.770998          0.000000
     3          0.000000          0.000000        -26.770998

CSA tensor (J. Mason, Solid State Nucl. Magn. Reson. 2, 285 (1993))
  for chemical shielding  (including the isotropic core contribution)
  BDIR labels direction of applied magnetic field (i.e. B0)
  For BDIR==1, B0 along x-axis, etc.
  Induced field listed along cartesian directions for each BDIR
 ------------------------------------------------------------------------------------------
                 EXCLUDING G=0 CONTRIBUTION              INCLUDING G=0 CONTRIBUTION
 ------------------------------------------------------------------------------------------
  ion  BDIR            X           Y           Z                X           Y           Z
          (   iso_shield        span        skew ) (   iso_shield        span        skew )
 ------------------------------------------------------------------------------------------
    1     1     223.2255      0.0000      0.0000         233.9710      0.0000      0.0000
          2       0.0000    223.2255     -0.0000           0.0000    233.9710     -0.0000
          3      -0.0000     -0.0000    223.2255          -0.0000     -0.0000    233.9710
          (     223.2255      0.0000      0.0000 ) (     233.9710      0.0000      0.0000 )
    2     1    3138.8527     -0.0000      0.0000        3149.5983     -0.0000      0.0000
          2       0.0000   3138.8527     -0.0000           0.0000   3149.5983     -0.0000
          3       0.0000     -0.0000   3138.8527           0.0000     -0.0000   3149.5983
          (    3138.8527      0.0000      0.0000 ) (    3149.5983      0.0000      0.0000 )
```

The susceptibility's mean is -26.8. For a cell of 43.8 Å³ that is -1.015×10⁻⁶ by volume, so the sample's own field adds −(8π/3) × (-1.015) = 8.50 ppm. Atom 1's tensor without that term has the diagonal 223.23, 223.23, 223.23, whose mean is 223.23. With the term, and averaged over like atoms, F1 has 231.73 ppm. Like atoms differ by at most 0.00 ppm before they are averaged.

| Site | σ₁₁ | σ₂₂ | σ₃₃ | Isotropic |
| --- | --- | --- | --- | --- |
| F1 | 231.7 | 231.7 | 231.7 | 231.7 |
| Rb1 | 3147.4 | 3147.4 | 3147.4 | 3147.4 |

The coarser mesh makes the crystal repeat after at least 22.4 Å, with 256 k-points. On it r²SCAN-L's least direct gap is 6.55 eV. VASP's susceptibility, in 10⁻⁶ cm³ per mole of cells, and its tensors, in ppm, are:

```
Approximate magnetic susceptibility, vGv (10^-6 cm^3/mole)
     1        -26.937537         -0.000000          0.000000
     2         -0.000000        -26.937537         -0.000000
     3          0.000000         -0.000000        -26.937537

CSA tensor (J. Mason, Solid State Nucl. Magn. Reson. 2, 285 (1993))
  for chemical shielding  (including the isotropic core contribution)
  BDIR labels direction of applied magnetic field (i.e. B0)
  For BDIR==1, B0 along x-axis, etc.
  Induced field listed along cartesian directions for each BDIR
 ------------------------------------------------------------------------------------------
                 EXCLUDING G=0 CONTRIBUTION              INCLUDING G=0 CONTRIBUTION
 ------------------------------------------------------------------------------------------
  ion  BDIR            X           Y           Z                X           Y           Z
          (   iso_shield        span        skew ) (   iso_shield        span        skew )
 ------------------------------------------------------------------------------------------
    1     1     223.3560      0.0000      0.0000         234.1868      0.0000      0.0000
          2      -0.0000    223.3560      0.0000          -0.0000    234.1868      0.0000
          3      -0.0000      0.0000    223.3560          -0.0000     -0.0000    234.1868
          (     223.3560      0.0000      0.0000 ) (     234.1868      0.0000      0.0000 )
    2     1    3139.0011     -0.0000      0.0000        3149.8318     -0.0000      0.0000
          2      -0.0000   3139.0011      0.0000          -0.0000   3149.8318      0.0000
          3      -0.0000     -0.0000   3139.0011          -0.0000     -0.0000   3149.8318
          (    3139.0011      0.0000      0.0000 ) (    3149.8318      0.0000      0.0000 )
```

The susceptibility's mean is -26.9. For a cell of 43.8 Å³ that is -1.021×10⁻⁶ by volume, so the sample's own field adds −(8π/3) × (-1.021) = 8.56 ppm. Atom 1's tensor without that term has the diagonal 223.36, 223.36, 223.36, whose mean is 223.36. With the term, and averaged over like atoms, F1 has 231.91 ppm. Like atoms differ by at most 0.00 ppm before they are averaged.

| Site | σ₁₁ | σ₂₂ | σ₃₃ | Isotropic |
| --- | --- | --- | --- | --- |
| F1 | 231.9 | 231.9 | 231.9 | 231.9 |
| Rb1 | 3147.6 | 3147.6 | 3147.6 | 3147.6 |

| Site | Atoms | Isotropic shielding (ppm) | Span (ppm) | Skew |
| --- | --- | --- | --- | --- |
| F1 | 1 | 231.7 ± 0.2 | 0.0 ± <0.1 | none |
| Rb1 | 1 | 3147.4 ± 0.2 | 0.0 ± <0.1 | none |

### Shifts

F's mean shielding in XeF2 is 308.1 ppm, so F1 has a shift of 308.1 − (304.6) = +3.5 ppm. The others follow in the same way.

| Element | Reference | Its mean shielding (ppm) |
| --- | --- | --- |
| F | XeF2 | 308.1 |
| Rb | RbF | 3147.4 |
| Xe | XeF2 | 1571.1 |

| Phase | Site | Reference | Shift (ppm) |
| --- | --- | --- | --- |
| S2 | F1 | XeF2 | +3.5 ± <0.1 |
| S2 | F2 | XeF2 | +49.4 ± <0.1 |
| S2 | F3 | XeF2 | +119.4 ± 0.1 |
| RbF | F1 | XeF2 | +76.4 ± 0.2 |
| S2 | Rb1 | RbF | -35.4 ± 0.3 |
| S2 | Rb2 | RbF | +1.7 ± 0.1 |
| S2 | Xe1 | XeF2 | -14.4 ± 0.5 |
| S2 | Xe2 | XeF2 | -188.0 ± 0.4 |

### Pictures

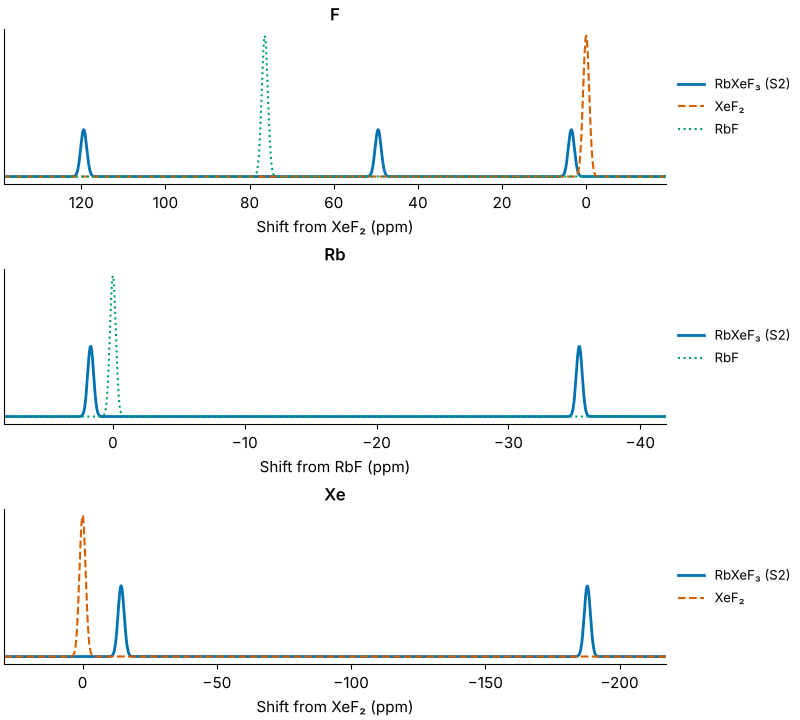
The isotropic NMR lines of RbXeF3 (S2) and of its competing phases, as fast spinning would leave them, in r²SCAN-L. Areas follow the numbers of atoms. The widths are only for drawing, and quadrupolar shifts and broadening are left out.

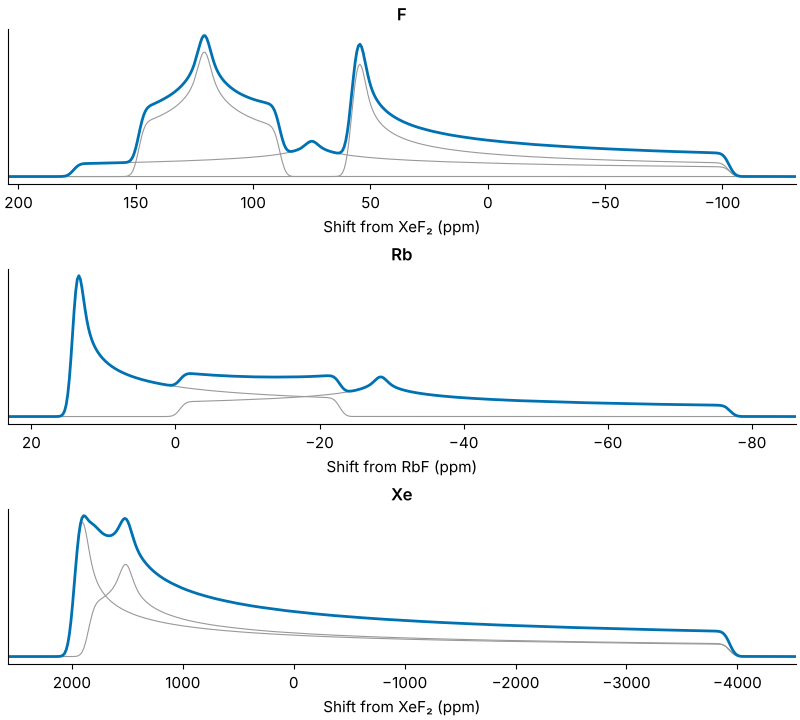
The lines of a powder of RbXeF3 (S2) at rest, from the shieldings' anisotropy alone. Thick lines are the sums, and thin ones single sites. Quadrupolar and dipolar broadening are left out.


Each is the whole time from the start to the converged result. Like runs can differ several times over from one machine to another.

```
```

## Core-level photoemission of RbXeF3, polymorph S2

A core electron's binding energy is the cost of taking it out, and has two parts. The first is the depth of its level in the ground state, which follows the electrostatic potential at the atom. The second is the energy that the other electrons gain as they screen the hole. The second's change between crystals can outweigh the first's, so both are calculated. What the hole adds to the depth is E(hole) − E(ground) + the level in that supercell + the images' correction, or in a metal less the Fermi level in place of that correction. Softer PAW files move the zero of all levels, so a supercell's level differs from that in the crystal's own cell.

The depths come from the crystal's own cell, in r²SCAN at a cutoff of 500 eV, on the structure that r²SCAN+rVV10 relaxed. They are repeated in LAK, a meta-GGA of another design, for an error bar. A level includes exchange and correlation, and feels the potential over its own shell, so its shifts differ from shell to shell, and from those of the electrostatic potential at the core. The holes are made one at a time in supercells, in the same functional at 450 eV with the atoms held, and with softer PAW files for the atoms that only screen. They are made on sites that are picked to differ in depth and in neighbours, and each other site takes the screening of the one that is most like it in both.

Every energy with a hole holds a constant of that atom's PAW file, so the sums below aren't binding energies, and only their differences between crystals or sites have meaning. Each crystal's energies are counted from its own valence top, or from its Fermi level if it has no gap. A spectrometer counts from the Fermi level, whose place in a gap depends on the sample, so a measurement would shift all of one insulator's lines together, and their spacings are the safer test. Spin–orbit partners, multiplets and satellites aren't calculated.

Polymorph S2 has the space group Pmmn and 20 atoms in its cell.

For reference, XeF2 and RbF are relaxed in the same way and put through the same calculation. They made up the lowest mixture of competing phases at 0 K in the learned potential of the structure search. DFT may favour another mixture, so a sample that split could hold other phases, with other spectra.

### RbXeF3, polymorph S2

Within 0.02 Å its space group is Pmmn, and its cell of 20 atoms has these vectors in Å, which fix x, y and z: a₁ = (3.9044, 0.0000, 0.0000); a₂ = (0.0000, 6.8792, 0.0000); a₃ = (0.0000, 0.0000, 15.3377). Each atom's number in VASP's tables for this cell (a supercell has its own), its site and its fractional coordinates are:

(This output is printed above, under “NMR shieldings of RbXeF3, polymorph S2”.)

(This table is printed above, under “NMR shieldings of RbXeF3, polymorph S2”.)

The ground state in r²SCAN, on a 6×4×2 mesh, where the highest filled level is at -0.5386 and the lowest empty one at 1.2731 eV. Its core levels, by atom, are:

```
       N       E                     dE             d eps       ncg     rms          rms(c)
DAV:  16    -0.226622534276E+03   -0.17029E-05   -0.19634E-06  2904   0.124E-02
   1 F= -.22662253E+03 E0= -.22662253E+03  d E =-.183135E-26

the core state eigenenergies are
   1-  1s   -669.9205
   2-  1s   -669.9156
   3-  1s   -665.9331
   4-  1s   -669.9156
   5-  1s   -669.9156
   6-  1s   -665.9331
   7-  1s   -669.9205
   8-  1s   -669.9156
   9-  1s   -669.9205
  10-  1s   -665.9331
  11-  1s   -665.9331
  12-  1s   -669.9205
  13-  1s -15106.5817  2s  -2028.6563  2p  -1802.3445  3s   -302.5354  3p   -228.6705
       3d   -106.0915
  14-  1s -15106.0758  2s  -2028.1528  2p  -1801.8406  3s   -302.0377  3p   -228.1730
       3d   -105.5940
  15-  1s -15106.0758  2s  -2028.1528  2p  -1801.8406  3s   -302.0377  3p   -228.1730
       3d   -105.5940
  16-  1s -15106.5817  2s  -2028.6563  2p  -1802.3445  3s   -302.5354  3p   -228.6705
       3d   -106.0915
  17-  1s -34492.0715  2s  -5393.9492  2p  -4846.3029  3s  -1113.1478  3p   -935.0962
       3d   -671.3469  4s   -204.0121  4p   -147.0405  4d    -63.3621
  18-  1s -34492.1646  2s  -5394.0381  2p  -4846.3925  3s  -1113.2280  3p   -935.1765
       3d   -671.4281  4s   -204.0776  4p   -147.1045  4d    -63.4223
  19-  1s -34492.1646  2s  -5394.0381  2p  -4846.3925  3s  -1113.2280  3p   -935.1765
       3d   -671.4281  4s   -204.0776  4p   -147.1045  4d    -63.4223
  20-  1s -34492.0715  2s  -5393.9492  2p  -4846.3029  3s  -1113.1478  3p   -935.0962
       3d   -671.3469  4s   -204.0121  4p   -147.0405  4d    -63.3621
```

The ground state in LAK, on a 6×4×2 mesh, where the highest filled level is at -0.5498 and the lowest empty one at 1.4367 eV. Its core levels, by atom, are:

```
       N       E                     dE             d eps       ncg     rms          rms(c)
DAV:  16     0.167085143348E+03    0.15466E-05   -0.49124E-06  3216   0.155E-02
   1 F= 0.16708514E+03 E0= 0.16708514E+03  d E =-.528940E-27

the core state eigenenergies are
   1-  1s   -670.8978
   2-  1s   -670.9023
   3-  1s   -666.9343
   4-  1s   -670.9023
   5-  1s   -670.9023
   6-  1s   -666.9343
   7-  1s   -670.8978
   8-  1s   -670.9023
   9-  1s   -670.8978
  10-  1s   -666.9343
  11-  1s   -666.9343
  12-  1s   -670.8978
  13-  1s -15122.4422  2s  -2036.8956  2p  -1811.4684  3s   -306.3611  3p   -232.2570
       3d   -109.1184
  14-  1s -15121.9085  2s  -2036.3661  2p  -1810.9384  3s   -305.8406  3p   -231.7367
       3d   -108.5983
  15-  1s -15121.9085  2s  -2036.3661  2p  -1810.9384  3s   -305.8406  3p   -231.7367
       3d   -108.5983
  16-  1s -15122.4422  2s  -2036.8956  2p  -1811.4684  3s   -306.3611  3p   -232.2570
       3d   -109.1184
  17-  1s -34517.0914  2s  -5408.3045  2p  -4861.7919  3s  -1118.9333  3p   -941.0637
       3d   -678.1028  4s   -207.0075  4p   -149.9258  4d    -65.7576
  18-  1s -34517.2042  2s  -5408.4131  2p  -4861.9011  3s  -1119.0331  3p   -941.1635
       3d   -678.2035  4s   -207.0925  4p   -150.0096  4d    -65.8381
  19-  1s -34517.2042  2s  -5408.4131  2p  -4861.9011  3s  -1119.0331  3p   -941.1635
       3d   -678.2035  4s   -207.0925  4p   -150.0096  4d    -65.8381
  20-  1s -34517.0914  2s  -5408.3045  2p  -4861.7919  3s  -1118.9333  3p   -941.0637
       3d   -678.1028  4s   -207.0075  4p   -149.9258  4d    -65.7576
```

A level's depth is the highest filled level less its own energy:

| Site | Shell | Depth in r²SCAN (eV) | Depth in LAK (eV) |
| --- | --- | --- | --- |
| F1 | 1s | 669.382 | 670.348 |
| F2 | 1s | 669.377 | 670.352 |
| F3 | 1s | 665.394 | 666.385 |
| Rb1 | 3d | 105.553 | 108.569 |
| Rb2 | 3d | 105.055 | 108.048 |
| Xe1 | 3d | 670.808 | 677.553 |
| Xe2 | 3d | 670.889 | 677.654 |

Its holes are made in a supercell of 80 atoms, in which a hole's images lie at least 10.4 Å away. The electron leaves the cell, whose charge a uniform background cancels.

The charge's images are screened by the electrons' permittivity, which r²SCAN gives, for independent particles and at zero frequency, as:

```
  frequency dependent      REAL DIELECTRIC FUNCTION (independent particle, no local field effects) density-density
     E(ev)        X           Y           Z          XY          YZ          ZX
  --------------------------------------------------------------------------------------------------------------
    0.000000    2.352846    4.002527    2.505474    0.000000    0.000000    0.000000
```

With it, Ewald's sum for a point charge in this supercell gives 0.551 eV, which the images have taken off the hole's energy and is added back.

The hole in F1 gave nothing, since it ran out of time.

The hole in F2 gave nothing, since the electrons didn't settle.

A hole in F3's 1s shell, on a 2×2×2 mesh. The settings with the hole are below, and then the last cycles without it and with it.

```
ENCUT = 450
LREAL = Auto
NBANDS = 300
ISMEAR = 0
SIGMA = 0.03
METAGGA = R2SCAN
ICORELEVEL = 2
CLNT = 1
CLN = 1
CLL = 0
CLZ = 1
NELECT = 576.0

       N       E                     dE             d eps       ncg     rms          rms(c)
DAV:   9    -0.868723942017E+03    0.97316E-04   -0.38587E-04  4350   0.652E-02    0.191E-02
DAV:  10    -0.868723911227E+03    0.30791E-04   -0.19143E-04  3270   0.336E-02
   1 F= -.86872391E+03 E0= -.86872391E+03  d E =-.397469E-15
the core state eigenenergies are
   1-  1s   -667.8951

       N       E                     dE             d eps       ncg     rms          rms(c)
DAV:  16    -0.104647544040E+04    0.14354E-03   -0.80955E-04  4800   0.102E-01    0.435E-02
DAV:  17    -0.104647538907E+04    0.51330E-04   -0.23278E-04  4005   0.514E-02
   1 F= -.10464754E+04 E0= -.10464754E+04  d E =-.352159E-12
```

VASP's list of core levels for the supercell without the hole has it at -667.8951 eV. So the hole adds (-1046.475) − (-868.724) + (-667.895) + 0.551 = -845.095 eV to the level's depth.

A hole in Rb1's 3d shell, on a 2×2×2 mesh. The settings with the hole are below, and then the last cycles without it and with it.

```
ENCUT = 450
LREAL = Auto
NBANDS = 301
ISMEAR = 0
SIGMA = 0.03
NELECT = 578.0
METAGGA = R2SCAN
ICORELEVEL = 2
CLNT = 2
CLN = 3
CLL = 2
CLZ = 1

       N       E                     dE             d eps       ncg     rms          rms(c)
DAV:   9    -0.871083489423E+03    0.38204E-03   -0.10321E-03  3970   0.142E-01    0.558E-02
DAV:  10    -0.871083486333E+03    0.30904E-05   -0.53633E-04  3392   0.453E-02
   1 F= -.87108349E+03 E0= -.87108349E+03  d E =-.987261E-20
the core state eigenenergies are
  49-  1s -15108.2132  2s  -2030.2877  2p  -1803.9759  3s   -304.1666  3p   -230.3017
       3d   -107.7226

       N       E                     dE             d eps       ncg     rms          rms(c)
DAV:  26    -0.973427202910E+03   -0.58322E-04   -0.10127E-03  3624   0.683E-02    0.113E-01
DAV:  27    -0.973427159505E+03    0.43405E-04   -0.58664E-05  2018   0.173E-02
   1 F= -.97342716E+03 E0= -.97342716E+03  d E =-.316420E-12
```

VASP's list of core levels for the supercell without the hole has it at -107.7226 eV. So the hole adds (-973.427) − (-871.083) + (-107.723) + 0.551 = -209.515 eV to the level's depth.

A hole in Rb2's 3d shell, on a 2×2×2 mesh. The settings with the hole are below, and then the last cycles without it and with it.

```
ENCUT = 450
LREAL = Auto
NBANDS = 301
ISMEAR = 0
SIGMA = 0.03
NELECT = 578.0
METAGGA = R2SCAN
ICORELEVEL = 2
CLNT = 2
CLN = 3
CLL = 2
CLZ = 1

       N       E                     dE             d eps       ncg     rms          rms(c)
DAV:  12    -0.871092717538E+03    0.80609E-04   -0.15705E-03  3944   0.113E-01    0.136E-01
DAV:  13    -0.871092672834E+03    0.44704E-04   -0.30167E-04  3056   0.377E-02
   1 F= -.87109267E+03 E0= -.87109267E+03  d E =-.256153E-20
the core state eigenenergies are
  49-  1s -15107.7095  2s  -2029.7876  2p  -1803.4753  3s   -303.6742  3p   -229.8095
       3d   -107.2305

       N       E                     dE             d eps       ncg     rms          rms(c)
DAV:  15    -0.973969674454E+03    0.29617E-03   -0.97768E-04  3880   0.107E-01    0.344E-01
DAV:  16    -0.973969648102E+03    0.26352E-04   -0.73568E-04  3568   0.595E-02
   1 F= -.97396965E+03 E0= -.97396965E+03  d E =-.145467E-24
```

VASP's list of core levels for the supercell without the hole has it at -107.2305 eV. So the hole adds (-973.970) − (-871.093) + (-107.231) + 0.551 = -209.556 eV to the level's depth.

A hole in Xe1's 3d shell, on a 2×2×2 mesh. The hole pulls an empty level down to the valence top or below it, and the gap, which is negative if an empty level of one spin lies under a filled one of the other, goes from 1.82 to 0.01 eV. Electrons flow into that level, and the charge may spread. The settings with the hole are below, and then the last cycles without it and with it.

```
ENCUT = 450
LREAL = Auto
NBANDS = 300
ISMEAR = 0
SIGMA = 0.03
METAGGA = R2SCAN
ICORELEVEL = 2
CLNT = 3
CLN = 3
CLL = 2
CLZ = 1
NELECT = 576.0

       N       E                     dE             d eps       ncg     rms          rms(c)
DAV:   9    -0.868757688811E+03    0.98086E-04   -0.36587E-04  2984   0.627E-02    0.189E-02
DAV:  10    -0.868757653310E+03    0.35501E-04   -0.20971E-04  2408   0.352E-02
   1 F= -.86875765E+03 E0= -.86875765E+03  d E =-.393923E-15
the core state eigenenergies are
  65-  1s -34493.7993  2s  -5395.6780  2p  -4848.0316  3s  -1114.8781  3p   -936.8265
       3d   -673.0771  4s   -205.7450  4p   -148.7736  4d    -65.0961

       N       E                     dE             d eps       ncg     rms          rms(c)
DAV:  54    -0.862298709283E+03   -0.30195E-03   -0.78818E-05  2288   0.258E-02    0.111E-01
DAV:  55    -0.862298746513E+03   -0.37230E-04   -0.20274E-05  1908   0.118E-02
   1 F= -.86229875E+03 E0= -.86228864E+03  d E =-.202144E-01
```

VASP's list of core levels for the supercell without the hole has it at -673.0771 eV. So the hole adds (-862.289) − (-868.758) + (-673.077) + 0.551 = -666.057 eV to the level's depth.

A hole in Xe2's 3d shell, on a 2×2×2 mesh. The hole pulls an empty level down to the valence top or below it, and the gap, which is negative if an empty level of one spin lies under a filled one of the other, goes from 1.82 to 0.01 eV. Electrons flow into that level, and the charge may spread. The settings with the hole are below, and then the last cycles without it and with it.

```
ENCUT = 450
LREAL = Auto
NBANDS = 300
ISMEAR = 0
SIGMA = 0.03
METAGGA = R2SCAN
ICORELEVEL = 2
CLNT = 3
CLN = 3
CLL = 2
CLZ = 1
NELECT = 576.0

       N       E                     dE             d eps       ncg     rms          rms(c)
DAV:   8    -0.868757761908E+03    0.23306E-03   -0.44810E-04  3376   0.739E-02    0.279E-02
DAV:   9    -0.868757683328E+03    0.78581E-04   -0.41694E-04  3056   0.626E-02
   1 F= -.86875768E+03 E0= -.86875768E+03  d E =-.408719E-15
the core state eigenenergies are
  65-  1s -34493.8860  2s  -5395.7608  2p  -4848.1150  3s  -1114.9526  3p   -936.9011
       3d   -673.1525  4s   -205.8054  4p   -148.8327  4d    -65.1517

       N       E                     dE             d eps       ncg     rms          rms(c)
DAV:  93    -0.862315771964E+03   -0.13752E-03   -0.39009E-04  2704   0.322E-02    0.770E-01
DAV:  94    -0.862315780134E+03   -0.81694E-05   -0.96834E-06  1872   0.688E-03
   1 F= -.86231578E+03 E0= -.86230767E+03  d E =-.162265E-01
```

VASP's list of core levels for the supercell without the hole has it at -673.1525 eV. So the hole adds (-862.308) − (-868.758) + (-673.153) + 0.551 = -666.151 eV to the level's depth.

A site of F has no hole and is too unlike any that has, so F's line isn't given.

| Site | Depth (eV) | Hole taken from | What it adds (eV) | Sum (eV) |
| --- | --- | --- | --- | --- |
| Rb1 | 105.553 | Rb1 | -209.515 | -103.962 |
| Rb2 | 105.055 | Rb2 | -209.556 | -104.501 |
| Xe1 | 670.808 | Xe1 | -666.057 | 4.752 |
| Xe2 | 670.889 | Xe2 | -666.151 | 4.738 |

### XeF2, a competing phase

Within 0.02 Å its space group is I4/mmm, and its cell of 3 atoms has these vectors in Å, which fix x, y and z: a₁ = (-4.1541, 0.0000, 0.0000); a₂ = (0.0000, 4.1541, 0.0000); a₃ = (2.0770, -2.0770, -3.5135). Each atom's number in VASP's tables for this cell (a supercell has its own), its site and its fractional coordinates are:

```
  1 F1    0.28716 0.28716 0.57432
  2 F1    0.71284 0.71284 0.42568
  3 Xe1   0.00000 0.00000 0.00000
```

| Site | Atoms in the cell | Neighbours (within 1.2 times either atom's nearest, as they are or scaled by covalent radii, with no atom but hydrogen between; a cation among anions lists only those) |
| --- | --- | --- |
| F1 | 2 | 1 Xe at 2.02 Å |
| Xe1 | 1 | 2 F at 2.02 Å |

The ground state in r²SCAN, on a 7×7×7 mesh, where the highest filled level is at -1.6013 and the lowest empty one at 1.5117 eV. Its core levels, by atom, are:

```
       N       E                     dE             d eps       ncg     rms          rms(c)
DAV:  10    -0.318146681755E+02   -0.15891E-06   -0.23589E-08   900   0.208E-03
   1 F= -.31814668E+02 E0= -.31814668E+02  d E =-.559715E-28

the core state eigenenergies are
   1-  1s   -669.5673
   2-  1s   -669.5673
   3-  1s -34491.7506  2s  -5393.6261  2p  -4845.9801  3s  -1112.8205  3p   -934.7690
       3d   -671.0201  4s   -203.6777  4p   -146.7052  4d    -63.0248
```

The ground state in LAK, on a 7×7×7 mesh, where the highest filled level is at -1.5254 and the lowest empty one at 1.6839 eV. Its core levels, by atom, are:

```
       N       E                     dE             d eps       ncg     rms          rms(c)
DAV:  10     0.313890425917E+02    0.51453E-06   -0.11762E-07   924   0.920E-03
   1 F= 0.31389043E+02 E0= 0.31389043E+02  d E =-.799210E-19

the core state eigenenergies are
   1-  1s   -670.5221
   2-  1s   -670.5221
   3-  1s -34516.7591  2s  -5407.9696  2p  -4861.4574  3s  -1118.5937  3p   -940.7241
       3d   -677.7637  4s   -206.6597  4p   -149.5772  4d    -65.4065
```

A level's depth is the highest filled level less its own energy:

| Site | Shell | Depth in r²SCAN (eV) | Depth in LAK (eV) |
| --- | --- | --- | --- |
| F1 | 1s | 667.966 | 668.997 |
| Xe1 | 3d | 669.419 | 676.238 |

Its holes are made in a supercell of 36 atoms, in which a hole's images lie at least 9.2 Å away. The electron leaves the cell, whose charge a uniform background cancels.

The charge's images are screened by the electrons' permittivity, which r²SCAN gives, for independent particles and at zero frequency, as:

```
  frequency dependent      REAL DIELECTRIC FUNCTION (independent particle, no local field effects) density-density
     E(ev)        X           Y           Z          XY          YZ          ZX
  --------------------------------------------------------------------------------------------------------------
    0.000000    2.323794    2.323794    5.016766    0.000000    0.000000   -0.000000
```

With it, Ewald's sum for a point charge in this supercell gives 0.754 eV, which the images have taken off the hole's energy and is added back.

A hole in F1's 1s shell, on a 2×2×2 mesh. The settings with the hole are below, and then the last cycles without it and with it.

```
ENCUT = 450
LREAL = Auto
NBANDS = 140
ISMEAR = 0
SIGMA = 0.03
METAGGA = R2SCAN
ICORELEVEL = 2
CLNT = 1
CLN = 1
CLL = 0
CLZ = 1
NELECT = 264.0

       N       E                     dE             d eps       ncg     rms          rms(c)
DAV:   7    -0.381320236508E+03   -0.14753E-03   -0.37886E-04  2700   0.700E-02    0.330E-02
DAV:   8    -0.381320244756E+03   -0.82481E-05   -0.17755E-05  1408   0.235E-02
   1 F= -.38132024E+03 E0= -.38132024E+03  d E =-.177939E-15
the core state eigenenergies are
   1-  1s   -670.1461

       N       E                     dE             d eps       ncg     rms          rms(c)
DAV:  13    -0.557777076287E+03    0.55743E-04   -0.89031E-04  2792   0.133E-01    0.430E-02
DAV:  14    -0.557777068634E+03    0.76530E-05   -0.17178E-04  1936   0.480E-02
   1 F= -.55777707E+03 E0= -.55777707E+03  d E =-.665046E-14
```

VASP's list of core levels for the supercell without the hole has it at -670.1461 eV. So the hole adds (-557.777) − (-381.320) + (-670.146) + 0.754 = -845.849 eV to the level's depth.

A hole in Xe1's 3d shell, on a 2×2×2 mesh. The hole pulls an empty level down to the valence top or below it, and the gap, which is negative if an empty level of one spin lies under a filled one of the other, goes from 3.07 to 0.03 eV. Electrons flow into that level, and the charge may spread. The settings with the hole are below, and then the last cycles without it and with it.

```
ENCUT = 450
LREAL = Auto
NBANDS = 140
ISMEAR = 0
SIGMA = 0.03
METAGGA = R2SCAN
ICORELEVEL = 2
CLNT = 2
CLN = 3
CLL = 2
CLZ = 1
NELECT = 264.0

       N       E                     dE             d eps       ncg     rms          rms(c)
DAV:   7    -0.381332724865E+03   -0.11937E-03   -0.18184E-04  2000   0.395E-02    0.346E-02
DAV:   8    -0.381332714080E+03    0.10785E-04   -0.60036E-05  1480   0.298E-02
   1 F= -.38133271E+03 E0= -.38133271E+03  d E =-.100213E-10
the core state eigenenergies are
  25-  1s -34492.0596  2s  -5393.9359  2p  -4846.2898  3s  -1113.1314  3p   -935.0799
       3d   -671.3309  4s   -203.9904  4p   -147.0182  4d    -63.3384

       N       E                     dE             d eps       ncg     rms          rms(c)
DAV:  22    -0.376141397157E+03   -0.11326E-03   -0.67001E-05  1768   0.268E-02    0.174E-02
DAV:  23    -0.376141390713E+03    0.64437E-05   -0.69599E-06  1376   0.911E-03
   1 F= -.37614139E+03 E0= -.37613688E+03  d E =-.902759E-02
```

VASP's list of core levels for the supercell without the hole has it at -671.3309 eV. So the hole adds (-376.137) − (-381.333) + (-671.331) + 0.754 = -665.382 eV to the level's depth.

| Site | Depth (eV) | Hole taken from | What it adds (eV) | Sum (eV) |
| --- | --- | --- | --- | --- |
| F1 | 667.966 | F1 | -845.849 | -177.883 |
| Xe1 | 669.419 | Xe1 | -665.382 | 4.037 |

### RbF, a competing phase

Within 0.02 Å its space group is Fm-3m, and its cell of 2 atoms has these vectors in Å, which fix x, y and z: a₁ = (0.0000, 2.7977, 2.7977); a₂ = (2.7977, 0.0000, 2.7977); a₃ = (2.7977, 2.7977, 0.0000). Each atom's number in VASP's tables for this cell (a supercell has its own), its site and its fractional coordinates are:

```
  1 F1    0.50000 0.50000 0.50000
  2 Rb1   0.00000 0.00000 0.00000
```

| Site | Atoms in the cell | Neighbours (within 1.2 times either atom's nearest, as they are or scaled by covalent radii, with no atom but hydrogen between; a cation among anions lists only those) |
| --- | --- | --- |
| F1 | 1 | 6 Rb at 2.80 Å |
| Rb1 | 1 | 6 F at 2.80 Å |

The ground state in r²SCAN, on a 7×7×7 mesh, where the highest filled level is at -1.4888 and the lowest empty one at 4.9827 eV. Its core levels, by atom, are:

```
       N       E                     dE             d eps       ncg     rms          rms(c)
DAV:   7    -0.250123040499E+02    0.36777E-06   -0.26041E-06  1088   0.112E-02
   1 F= -.25012304E+02 E0= -.25012304E+02  d E =-.269703E-27

the core state eigenenergies are
   1-  1s   -666.8191
   2-  1s -15106.9376  2s  -2029.0168  2p  -1802.7044  3s   -302.9044  3p   -229.0398
       3d   -106.4609
```

The ground state in LAK, on a 7×7×7 mesh, where the highest filled level is at -1.5498 and the lowest empty one at 4.6423 eV. Its core levels, by atom, are:

```
       N       E                     dE             d eps       ncg     rms          rms(c)
DAV:  21     0.102137666915E+02   -0.37726E-06   -0.86444E-09   400   0.954E-04
   1 F= 0.10213767E+02 E0= 0.10213767E+02  d E =-.604730E-13

the core state eigenenergies are
   1-  1s   -667.8848
   2-  1s -15122.8177  2s  -2037.2770  2p  -1811.8490  3s   -306.7533  3p   -232.6495
       3d   -109.5112
```

A level's depth is the highest filled level less its own energy:

| Site | Shell | Depth in r²SCAN (eV) | Depth in LAK (eV) |
| --- | --- | --- | --- |
| F1 | 1s | 665.330 | 666.335 |
| Rb1 | 3d | 104.972 | 107.961 |

Its holes are made in a supercell of 26 atoms, in which a hole's images lie at least 8.8 Å away. The electron leaves the cell, whose charge a uniform background cancels.

The charge's images are screened by the electrons' permittivity, which r²SCAN gives, for independent particles and at zero frequency, as:

```
  frequency dependent      REAL DIELECTRIC FUNCTION (independent particle, no local field effects) density-density
     E(ev)        X           Y           Z          XY          YZ          ZX
  --------------------------------------------------------------------------------------------------------------
    0.000000    2.240371    2.240371    2.240371    0.000000   -0.000000    0.000000
```

With it, Ewald's sum for a point charge in this supercell gives 1.119 eV, which the images have taken off the hole's energy and is added back.

A hole in F1's 1s shell, on a 2×2×2 mesh. The settings with the hole are below, and then the last cycles without it and with it.

```
ENCUT = 450
LREAL = Auto
NBANDS = 99
ISMEAR = 0
SIGMA = 0.03
METAGGA = R2SCAN
ICORELEVEL = 2
CLNT = 1
CLN = 1
CLL = 0
CLZ = 1
NELECT = 182.0

       N       E                     dE             d eps       ncg     rms          rms(c)
DAV:   6    -0.294832646321E+03    0.92558E-04   -0.12360E-03   832   0.103E-01    0.228E-02
DAV:   7    -0.294832636374E+03    0.99462E-05   -0.20861E-04   764   0.481E-02
   1 F= -.29483264E+03 E0= -.29483264E+03  d E =-.353356E-16
the core state eigenenergies are
   1-  1s   -670.6828

       N       E                     dE             d eps       ncg     rms          rms(c)
DAV:  11    -0.469999519926E+03    0.64855E-04   -0.24015E-04   832   0.624E-02    0.449E-02
DAV:  12    -0.469999522909E+03   -0.29835E-05   -0.15950E-04   664   0.410E-02
   1 F= -.46999952E+03 E0= -.46999952E+03  d E =-.121758E-30
```

VASP's list of core levels for the supercell without the hole has it at -670.6828 eV. So the hole adds (-470.000) − (-294.833) + (-670.683) + 1.119 = -844.731 eV to the level's depth.

A hole in Rb1's 3d shell, on a 2×2×2 mesh. The settings with the hole are below, and then the last cycles without it and with it.

```
ENCUT = 450
LREAL = Auto
NBANDS = 100
ISMEAR = 0
SIGMA = 0.03
NELECT = 184.0
METAGGA = R2SCAN
ICORELEVEL = 2
CLNT = 2
CLN = 3
CLL = 2
CLZ = 1

       N       E                     dE             d eps       ncg     rms          rms(c)
DAV:   7    -0.297199734833E+03    0.33496E-06   -0.36041E-04   948   0.699E-02    0.944E-02
DAV:   8    -0.297199735667E+03   -0.83376E-06   -0.10986E-04   688   0.650E-02
   1 F= -.29719974E+03 E0= -.29719974E+03  d E =-.418035E-19
the core state eigenenergies are
  14-  1s -15110.3197  2s  -2032.3973  2p  -1806.0851  3s   -306.2823  3p   -232.4176
       3d   -109.8386

       N       E                     dE             d eps       ncg     rms          rms(c)
DAV:  11    -0.397806043438E+03    0.60518E-04   -0.29029E-04   920   0.536E-02    0.243E-01
DAV:  12    -0.397806042434E+03    0.10042E-05   -0.15941E-04   904   0.447E-02
   1 F= -.39780604E+03 E0= -.39780604E+03  d E =-.142567E-12
```

VASP's list of core levels for the supercell without the hole has it at -109.8386 eV. So the hole adds (-397.806) − (-297.200) + (-109.839) + 1.119 = -209.326 eV to the level's depth.

| Site | Depth (eV) | Hole taken from | What it adds (eV) | Sum (eV) |
| --- | --- | --- | --- | --- |
| F1 | 665.330 | F1 | -844.731 | -179.401 |
| Rb1 | 104.972 | Rb1 | -209.326 | -104.354 |

### Shifts

The mean of Rb's sums in RbF, weighted by atoms, is -104.354 eV. So Rb1's line lies at -103.962 − (-104.354) = +0.39 eV from it. The column without the hole is the same difference of the depths alone, and the error bar is how much that changes in LAK.

| Element | Reference | Mean of its sums (eV) |
| --- | --- | --- |
| Rb | RbF | -104.354 |
| Xe | XeF2 | 4.037 |

| Line | Phase | Site | Atoms | Reference | Shift (eV) | That shell's level, without the hole (eV) | Own hole |
| --- | --- | --- | --- | --- | --- | --- | --- |
| Rb 3d | S2 | Rb1 | 2 | RbF | +0.39 ± 0.03 | +0.58 | yes |
| Rb 3d | S2 | Rb2 | 2 | RbF | -0.15 ± <0.01 | +0.08 | yes |
| Xe 3d | S2 | Xe1 | 2 | XeF2 | +0.71 ± 0.28 | +1.39 | yes |
| Xe 3d | S2 | Xe2 | 2 | XeF2 | +0.70 ± 0.26 | +1.47 | yes |

Where a hole closes the gap in one of two crystals that are compared, that crystal's correction for images is added to the ± of that line's shifts and spacings, and where it does in both, the difference between their corrections is.

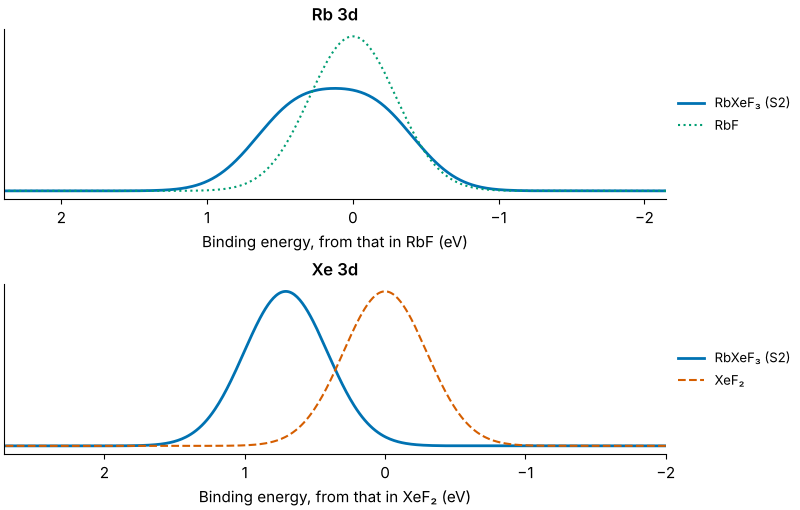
The core-level photoemission lines of RbXeF3 (S2) and of its competing phases, with a core hole, in r²SCAN. Each crystal's energies are counted from its own valence top, or Fermi level if it has no gap, so unless both are metals, an offset between two crystals' lines includes the difference between those zeros. Each panel's zero is the mean line of the phase that its axis names. Lines are drawn 0.7 eV wide, without spin–orbit partners or satellites.


Each is the whole time from the start to the converged result. Like runs can differ several times over from one machine to another.

```
```

## X-ray absorption at the K edges of RbXeF3, polymorph S2

At a K edge an X-ray lifts a 1s electron into the empty states that have p character at the same atom. The edge's place follows the atom's charge, and its shape the neighbours' arrangement, so it is a fingerprint of the site that needs no long-range order. An electron-loss spectrum at small angles has the same shape.

The hole pulls those states down, so it is put in. For each absorbing site a supercell is converged in r²SCAN at a cutoff of 450 eV, with the atoms held and one electron taken from that atom's 1s shell. With that density held, many more bands are found on a mesh at least as fine, and VASP sums the dipole transitions into the imaginary permittivity ε₂. It prints that multiplied by the factor CH_AMPLIFICATION, and the cross-section is σ = ωε₂V/c, with V the supercell's volume.

A transition's energy is the cost of making the hole, plus the empty level's own energy, which in a metal is counted from the Fermi level. That holds a constant of the absorber's PAW file, so only differences between crystals have meaning. The absorbing atom can have a fuller PAW file than the others, with its hole or without, so one supercell's energy and count of electrons can differ from one absorbing element to the next. The holes are made on sites that are picked to differ in the ground state's core levels and in neighbours, and each stands for the sites that are most like it in both. Quadrupole transitions, spin–orbit coupling, vibrations, multiplets and the hole's lifetime are left out.

Polymorph S2 has the space group Pmmn and 20 atoms in its cell.

For reference, XeF2 and RbF are relaxed in the same way and put through the same calculation. They made up the lowest mixture of competing phases at 0 K in the learned potential of the structure search. DFT may favour another mixture, so a sample that split could hold other phases, with other spectra.

### RbXeF3, polymorph S2

Within 0.02 Å its space group is Pmmn, and its cell of 20 atoms has these vectors in Å, which fix x, y and z: a₁ = (3.9044, 0.0000, 0.0000); a₂ = (0.0000, 6.8792, 0.0000); a₃ = (0.0000, 0.0000, 15.3377). Each atom's number in VASP's tables for this cell (a supercell has its own), its site and its fractional coordinates are:

(This output is printed above, under “NMR shieldings of RbXeF3, polymorph S2”.)

(This table is printed above, under “NMR shieldings of RbXeF3, polymorph S2”.)

Its holes are made in a supercell of 80 atoms, in which a hole's images lie at least 10.4 Å away. The electron leaves the cell, whose charge a uniform background cancels.

With this electronic permittivity, from r²SCAN for independent particles, the images' energy is 0.551 eV.

(This output is printed above, under “Core-level photoemission of RbXeF3, polymorph S2”.)

The K edge of F1 gave nothing, since it ran out of time.

The K edge of F2 gave nothing, since the electrons didn't settle.

A hole in F3's 1s shell, on a 2×2×2 mesh. The settings with the hole are below, and then the last cycles without it and with it.

(This output is printed above, under “Core-level photoemission of RbXeF3, polymorph S2”.)

The transitions use 1260 bands on a 3×3×2 mesh, and are amplified 20000 times. These are VASP's rows round the strongest, with the energy in eV on its own scale and ε₂ along xx, yy and zz, cut of the off-diagonal columns, which aren't used:

```
    667.740612551961      0.001268853830      0.000870086581      0.043941295603
    667.763410340599      0.010459650283      0.001037727703      0.026202731729
    667.786208129238      0.058006340339      0.003441067663      0.029487359571
    667.809005917877      0.217877659678      0.011236336250      0.075238249888
    667.831803706515      0.560785250952      0.025298026175      0.163390380158
    667.854601495154      1.007591851735      0.038267956963      0.244294779154
    667.877399283792      1.302443527006      0.039607602598      0.256640872869
    667.900197072431      1.275791288402      0.031053441679      0.223604999555
    667.922994861069      1.034256461234      0.026041753319      0.235328663225
    667.945792649708      0.773215564700      0.031585428190      0.312423047834
    667.968590438347      0.558952255201      0.041613120735      0.373665333203
    667.991388226985      0.375445146504      0.046049833115      0.351097524963
    668.014186015624      0.222010665590      0.039328053760      0.256492500014
```

In the strongest row the mean of xx, yy and zz is 0.533, so before any further broadening σ = 667.9 eV × (0.533/20000) × 1648 Å³/(ħc = 1973.3 eV Å) = 1.49 Mb, as 1 Å² is 100 Mb. The table's scale differs from the bands' by a constant, and on theirs that row is at 4.49 eV.

With the PAW file's arbitrary constant, the hole changes the energy by (-1046.475) − (-868.724) = -177.751 eV, and the lowest empty level is at -0.775 eV. So on the scale with that constant, which isn't the photon's energy, the transitions begin at -178.526 eV. Another site of F has no edge and is too unlike any that has, so the powder's isn't given.

A hole in Rb1's 1s shell, on a 2×2×2 mesh. The settings with the hole are below, and then the last cycles without it and with it.

```
ENCUT = 450
LREAL = Auto
NBANDS = 301
ISMEAR = 0
SIGMA = 0.03
NELECT = 578.0
METAGGA = R2SCAN
ICORELEVEL = 2
CLNT = 2
CLN = 1
CLL = 0
CLZ = 1

       N       E                     dE             d eps       ncg     rms          rms(c)
DAV:   9    -0.871083509444E+03    0.30289E-03   -0.88002E-04  4515   0.141E-01    0.173E-01
DAV:  10    -0.871083497535E+03    0.11909E-04   -0.36322E-04  3525   0.382E-02
   1 F= -.87108350E+03 E0= -.87108350E+03  d E =-.777449E-17
the core state eigenenergies are
  49-  1s -15108.2133  2s  -2030.2877  2p  -1803.9759  3s   -304.1666  3p   -230.3017
       3d   -107.7225

       N       E                     dE             d eps       ncg     rms          rms(c)
DAV:  18    -0.600019367875E+03    0.25338E-03   -0.85711E-04  4440   0.131E-01    0.411E-01
DAV:  19    -0.600019400231E+03   -0.32356E-04   -0.55525E-04  3600   0.482E-02
   1 F= -.60001940E+03 E0= -.60001940E+03  d E =-.194984E-37
```

The transitions use 1260 bands on a 3×3×2 mesh, and are amplified 9e+06 times. These are VASP's rows round the strongest, with the energy in eV on its own scale and ε₂ along xx, yy and zz, cut of the off-diagonal columns, which aren't used:

```
  15038.448857821884      0.018727172161      0.106293329066      0.880492700237
  15038.473599364625      0.008710573812      0.074777368771      0.889783420550
  15038.498340907363      0.004465229264      0.134586180695      0.697003642124
  15038.523082450101      0.005158019259      0.297475218460      0.501758494045
  15038.547823992842      0.008159236706      0.477898055179      0.422820552199
  15038.572565535580      0.009383804972      0.528451841885      0.514194965692
  15038.597307078318      0.007175654965      0.401708254671      0.668344836401
  15038.622048621059      0.003809744668      0.211609377907      0.645588227447
  15038.646790163797      0.001528520895      0.079555154060      0.439825044546
  15038.671531706535      0.000621239146      0.025618948710      0.299450339633
  15038.696273249276      0.000652142095      0.014994298523      0.329930274684
  15038.721014792014      0.001283765208      0.016186994425      0.418058095384
  15038.745756334753      0.002485355228      0.015510320856      0.488588190055
```

In the strongest row the mean of xx, yy and zz is 0.359, so before any further broadening σ = 15038.6 eV × (0.359/9e+06) × 1648 Å³/(ħc = 1973.3 eV Å) = 0.0501 Mb, as 1 Å² is 100 Mb. The table's scale differs from the bands' by a constant, and on theirs that row is at 5.31 eV.

With the PAW file's arbitrary constant, the hole changes the energy by (-600.019) − (-871.083) = 271.064 eV, and the lowest empty level is at -0.630 eV. So on the scale with that constant, which isn't the photon's energy, the transitions begin at 270.434 eV. This site stands for Rb1.

A hole in Rb2's 1s shell, on a 2×2×2 mesh. The settings with the hole are below, and then the last cycles without it and with it.

```
ENCUT = 450
LREAL = Auto
NBANDS = 301
ISMEAR = 0
SIGMA = 0.03
NELECT = 578.0
METAGGA = R2SCAN
ICORELEVEL = 2
CLNT = 2
CLN = 1
CLL = 0
CLZ = 1

       N       E                     dE             d eps       ncg     rms          rms(c)
DAV:  11    -0.871092659221E+03   -0.12796E-03   -0.54856E-04  3945   0.697E-02    0.225E-01
DAV:  12    -0.871092647102E+03    0.12118E-04   -0.15473E-04  2520   0.262E-02
   1 F= -.87109265E+03 E0= -.87109265E+03  d E =-.384409E-17
the core state eigenenergies are
  49-  1s -15107.7125  2s  -2029.7901  2p  -1803.4779  3s   -303.6760  3p   -229.8112
       3d   -107.2322

       N       E                     dE             d eps       ncg     rms          rms(c)
DAV:   4    -0.600577225145E+03   -0.51916E-04   -0.51859E-06  2145   0.406E-03    0.439E-02
DAV:   5    -0.600577224071E+03    0.10739E-05   -0.11716E-06  2160   0.181E-03
   1 F= -.60057722E+03 E0= -.60057722E+03  d E =-.587925E-13
```

The transitions use 1260 bands on a 3×3×2 mesh, and are amplified 9e+06 times. These are VASP's rows round the strongest, with the energy in eV on its own scale and ε₂ along xx, yy and zz, cut of the off-diagonal columns, which aren't used:

```
  15037.182892274392      0.000835554313      0.000001398004      0.038403724788
  15037.207623599792      0.008664183952      0.000011972728      0.114585130874
  15037.232354925194      0.057984537526      0.000064909893      0.257751414465
  15037.257086250595      0.250768714873      0.000226313658      0.504245784023
  15037.281817575997      0.699756142913      0.000516219126      0.862303821426
  15037.306548901397      1.254729736920      0.000780345054      1.150285898513
  15037.331280226799      1.437564732553      0.000784132142      1.101862364492
  15037.356011552200      1.046072402650      0.000523743648      0.732681338359
  15037.380742877600      0.480861880651      0.000273260842      0.332282116283
  15037.405474203002      0.139399244728      0.000364859676      0.103464145552
  15037.430205528402      0.026828881794      0.001131461341      0.029614310918
  15037.454936853805      0.006782474336      0.002563461987      0.024594920215
  15037.479668179205      0.006350079580      0.003688029827      0.037466014755
```

In the strongest row the mean of xx, yy and zz is 0.847, so before any further broadening σ = 15037.3 eV × (0.847/9e+06) × 1648 Å³/(ħc = 1973.3 eV Å) = 0.118 Mb, as 1 Å² is 100 Mb. The table's scale differs from the bands' by a constant, and on theirs that row is at 4.05 eV.

With the PAW file's arbitrary constant, the hole changes the energy by (-600.577) − (-871.093) = 270.515 eV, and the lowest empty level is at -0.298 eV. So on the scale with that constant, which isn't the photon's energy, the transitions begin at 270.217 eV. This site stands for Rb2.

A hole in Xe1's 1s shell, on a 2×2×2 mesh. The hole pulls an empty level down to the valence top or below it, and the gap, which is negative if an empty level of one spin lies under a filled one of the other, goes from 1.82 to 0.01 eV. Electrons flow into that level, and the charge may spread. The settings with the hole are below, and then the last cycles without it and with it.

```
ENCUT = 450
LREAL = Auto
NBANDS = 300
ISMEAR = 0
SIGMA = 0.03
METAGGA = R2SCAN
ICORELEVEL = 2
CLNT = 3
CLN = 1
CLL = 0
CLZ = 1
NELECT = 576.0

       N       E                     dE             d eps       ncg     rms          rms(c)
DAV:   8    -0.868757754349E+03    0.21414E-03   -0.46629E-04  3495   0.748E-02    0.273E-02
DAV:   9    -0.868757686415E+03    0.67934E-04   -0.41190E-04  3135   0.584E-02
   1 F= -.86875769E+03 E0= -.86875769E+03  d E =-.453113E-15
the core state eigenenergies are
  65-  1s -34493.7987  2s  -5395.6775  2p  -4848.0311  3s  -1114.8777  3p   -936.8262
       3d   -673.0767  4s   -205.7449  4p   -148.7736  4d    -65.0962

       N       E                     dE             d eps       ncg     rms          rms(c)
DAV:  92    -0.280619647376E+03   -0.56758E-03   -0.78312E-04  3135   0.607E-02    0.238E-01
DAV:  93    -0.280619667399E+03   -0.20023E-04   -0.20306E-04  2595   0.369E-02
   1 F= -.28061967E+03 E0= -.28060974E+03  d E =-.198494E-01
```

The transitions use 1260 bands on a 3×3×2 mesh, and are amplified 5e+07 times. These are VASP's rows round the strongest, with the energy in eV on its own scale and ε₂ along xx, yy and zz, cut of the off-diagonal columns, which aren't used:

```
  34361.657338214820      0.000000328896      0.004039974881      0.000000990708
  34361.682089541180      0.000000959269      0.050339999089      0.000003663122
  34361.706840867533      0.000002036308      0.438227807645      0.000009358815
  34361.731592193893      0.000003464536      2.481560833633      0.000016025718
  34361.756343520246      0.000005646244      8.929409430735      0.000017876907
  34361.781094846607      0.000009373262     20.244539513529      0.000012758983
  34361.805846172960      0.000012901308     28.796758763572      0.000005821050
  34361.830597499320      0.000012140509     25.619203400762      0.000001755191
  34361.855348825673      0.000007228325     14.213868782532      0.000000387003
  34361.880100152033      0.000002660274      4.904212937606      0.000000072401
  34361.904851478386      0.000000601272      1.049544658125      0.000000011738
  34361.929602804747      0.000000083307      0.138991732341      0.000000001430
  34361.954354131107      0.000000007072      0.011367264598      0.000000000115
```

In the strongest row the mean of xx, yy and zz is 9.6, so before any further broadening σ = 34361.8 eV × (9.6/5e+07) × 1648 Å³/(ħc = 1973.3 eV Å) = 0.551 Mb, as 1 Å² is 100 Mb. The table's scale differs from the bands' by a constant, and on theirs that row is at -2.42 eV.

With the PAW file's arbitrary constant, the hole changes the energy by (-280.610) − (-868.758) = 588.148 eV, and the lowest empty level is at -2.429 eV. So on the scale with that constant, which isn't the photon's energy, the transitions begin at 585.719 eV. This site stands for Xe1, Xe2.

The K edge of Xe2 gave nothing, since the electrons didn't settle.

### XeF2, a competing phase

Within 0.02 Å its space group is I4/mmm, and its cell of 3 atoms has these vectors in Å, which fix x, y and z: a₁ = (-4.1541, 0.0000, 0.0000); a₂ = (0.0000, 4.1541, 0.0000); a₃ = (2.0770, -2.0770, -3.5135). Each atom's number in VASP's tables for this cell (a supercell has its own), its site and its fractional coordinates are:

```
  1 F1    0.28716 0.28716 0.57432
  2 F1    0.71284 0.71284 0.42568
  3 Xe1   0.00000 0.00000 0.00000
```

| Site | Atoms in the cell | Neighbours (within 1.2 times either atom's nearest, as they are or scaled by covalent radii, with no atom but hydrogen between; a cation among anions lists only those) |
| --- | --- | --- |
| F1 | 2 | 1 Xe at 2.02 Å |
| Xe1 | 1 | 2 F at 2.02 Å |

Its holes are made in a supercell of 36 atoms, in which a hole's images lie at least 9.2 Å away. The electron leaves the cell, whose charge a uniform background cancels.

With this electronic permittivity, from r²SCAN for independent particles, the images' energy is 0.754 eV.

(This output is printed above, under “Core-level photoemission of RbXeF3, polymorph S2”.)

A hole in F1's 1s shell, on a 2×2×2 mesh. The settings with the hole are below, and then the last cycles without it and with it.

(This output is printed above, under “Core-level photoemission of RbXeF3, polymorph S2”.)

The transitions use 544 bands on a 3×3×3 mesh, and are amplified 20000 times. These are VASP's rows round the strongest, with the energy in eV on its own scale and ε₂ along xx, yy and zz, cut of the off-diagonal columns, which aren't used:

```
    662.079364823660      0.000000158167      0.000000161942      0.017169711144
    662.102048707455      0.000001461302      0.000001478905      0.157881823992
    662.124732591250      0.000009093259      0.000009120763      0.977521551134
    662.147416475045      0.000038143298      0.000038020189      4.077064590196
    662.170100358840      0.000107915791      0.000107185188     11.457972243922
    662.192784242635      0.000205985242      0.000204403797     21.698460382455
    662.215468126430      0.000265246736      0.000263647064     27.685263134589
    662.238152010224      0.000230342607      0.000229901665     23.791915474792
    662.260835894019      0.000134816352      0.000135434523     13.764808633943
    662.283519777814      0.000053137328      0.000053847938      5.358204475534
    662.306203661609      0.000014090597      0.000014433560      1.402448599829
    662.328887545404      0.000002511201      0.000002605006      0.246636281353
    662.351571429199      0.000000300466      0.000000316169      0.029120367273
```

In the strongest row the mean of xx, yy and zz is 9.23, so before any further broadening σ = 662.2 eV × (9.23/20000) × 728 Å³/(ħc = 1973.3 eV Å) = 11.3 Mb, as 1 Å² is 100 Mb. The table's scale differs from the bands' by a constant, and on theirs that row is at -1.17 eV.

With the PAW file's arbitrary constant, the hole changes the energy by (-557.777) − (-381.320) = -176.457 eV, and the lowest empty level is at -1.179 eV. So on the scale with that constant, which isn't the photon's energy, the transitions begin at -177.636 eV. This site stands for F1.

A hole in Xe1's 1s shell, on a 2×2×2 mesh. The hole pulls an empty level down to the valence top or below it, and the gap, which is negative if an empty level of one spin lies under a filled one of the other, goes from 3.07 to 0.02 eV. Electrons flow into that level, and the charge may spread. The settings with the hole are below, and then the last cycles without it and with it.

```
ENCUT = 450
LREAL = Auto
NBANDS = 140
ISMEAR = 0
SIGMA = 0.03
METAGGA = R2SCAN
ICORELEVEL = 2
CLNT = 2
CLN = 1
CLL = 0
CLZ = 1
NELECT = 264.0

       N       E                     dE             d eps       ncg     rms          rms(c)
DAV:   7    -0.381332724867E+03   -0.11937E-03   -0.18184E-04  2000   0.395E-02    0.346E-02
DAV:   8    -0.381332714081E+03    0.10786E-04   -0.60036E-05  1480   0.298E-02
   1 F= -.38133271E+03 E0= -.38133271E+03  d E =-.100213E-10
the core state eigenenergies are
  25-  1s -34492.0596  2s  -5393.9359  2p  -4846.2898  3s  -1113.1314  3p   -935.0799
       3d   -671.3309  4s   -203.9904  4p   -147.0182  4d    -63.3384

       N       E                     dE             d eps       ncg     rms          rms(c)
DAV:  24     0.205623107300E+03   -0.29985E-03   -0.12227E-04  1864   0.391E-02    0.104E-01
DAV:  25     0.205623119985E+03    0.12685E-04   -0.22610E-05  1376   0.205E-02
   1 F= 0.20562312E+03 E0= 0.20562872E+03  d E =-.111926E-01
```

The transitions use 544 bands on a 3×3×3 mesh, and are amplified 5e+07 times. These are VASP's rows round the strongest, with the energy in eV on its own scale and ε₂ along xx, yy and zz, cut of the off-diagonal columns, which aren't used:

```
  34362.319244636885      0.009927138786      0.011749108407      0.026089146889
  34362.343985041269      0.013442003176      0.018187093250      0.129861214406
  34362.368725445653      0.014233459380      0.020561459958      0.924117860635
  34362.393465850037      0.014035385405      0.018051166243      5.183422295385
  34362.418206254413      0.012896725027      0.012979444757     19.166216970974
  34362.442946658797      0.009394559021      0.007601111185     45.238150220174
  34362.467687063181      0.005044710444      0.003627877242     67.572667643104
  34362.492427467565      0.002125985132      0.001532325236     63.557278455688
  34362.517167871949      0.000759290372      0.000590481437     37.489281508590
  34362.541908276333      0.000217569607      0.000181506462     13.819172507561
  34362.566648680709      0.000044120400      0.000038577594      3.174249568758
  34362.591389085093      0.000005830112      0.000005294624      0.453301537306
  34362.616129489477      0.000000484927      0.000000457852      0.040173689974
```

In the strongest row the mean of xx, yy and zz is 22.5, so before any further broadening σ = 34362.5 eV × (22.5/5e+07) × 728 Å³/(ħc = 1973.3 eV Å) = 0.571 Mb, as 1 Å² is 100 Mb. The table's scale differs from the bands' by a constant, and on theirs that row is at -1.76 eV.

With the PAW file's arbitrary constant, the hole changes the energy by (205.629) − (-381.333) = 586.961 eV, and the lowest empty level is at -1.773 eV. So on the scale with that constant, which isn't the photon's energy, the transitions begin at 585.189 eV. This site stands for Xe1.

### RbF, a competing phase

Within 0.02 Å its space group is Fm-3m, and its cell of 2 atoms has these vectors in Å, which fix x, y and z: a₁ = (0.0000, 2.7977, 2.7977); a₂ = (2.7977, 0.0000, 2.7977); a₃ = (2.7977, 2.7977, 0.0000). Each atom's number in VASP's tables for this cell (a supercell has its own), its site and its fractional coordinates are:

```
  1 F1    0.50000 0.50000 0.50000
  2 Rb1   0.00000 0.00000 0.00000
```

| Site | Atoms in the cell | Neighbours (within 1.2 times either atom's nearest, as they are or scaled by covalent radii, with no atom but hydrogen between; a cation among anions lists only those) |
| --- | --- | --- |
| F1 | 1 | 6 Rb at 2.80 Å |
| Rb1 | 1 | 6 F at 2.80 Å |

Its holes are made in a supercell of 26 atoms, in which a hole's images lie at least 8.8 Å away. The electron leaves the cell, whose charge a uniform background cancels.

With this electronic permittivity, from r²SCAN for independent particles, the images' energy is 1.119 eV.

(This output is printed above, under “Core-level photoemission of RbXeF3, polymorph S2”.)

A hole in F1's 1s shell, on a 2×2×2 mesh. The settings with the hole are below, and then the last cycles without it and with it.

(This output is printed above, under “Core-level photoemission of RbXeF3, polymorph S2”.)

The transitions use 416 bands on a 4×4×4 mesh, and are amplified 20000 times. These are VASP's rows round the strongest, with the energy in eV on its own scale and ε₂ along xx, yy and zz, cut of the off-diagonal columns, which aren't used:

```
    666.276533865356      1.099013520894      1.099013520894      1.099013520894
    666.299450735228      1.174638231085      1.174638231085      1.174638231085
    666.322367605099      1.300012314434      1.300012314434      1.300012314434
    666.345284474971      1.679112646495      1.679112646495      1.679112646495
    666.368201344842      2.155310442954      2.155310442954      2.155310442954
    666.391118214714      2.459819599479      2.459819599479      2.459819599479
    666.414035084585      2.538554194401      2.538554194401      2.538554194401
    666.436951954457      2.450121027404      2.450121027404      2.450121027404
    666.459868824328      2.246890130245      2.246890130245      2.246890130245
    666.482785694200      2.057872620416      2.057872620416      2.057872620416
    666.505702564071      2.024546376437      2.024546376437      2.024546376437
    666.528619433942      2.091346088205      2.091346088205      2.091346088205
    666.551536303814      2.057671591172      2.057671591172      2.057671591172
```

In the strongest row the mean of xx, yy and zz is 2.54, so before any further broadening σ = 666.4 eV × (2.54/20000) × 569 Å³/(ħc = 1973.3 eV Å) = 2.44 Mb, as 1 Å² is 100 Mb. The table's scale differs from the bands' by a constant, and on theirs that row is at 3.03 eV.

With the PAW file's arbitrary constant, the hole changes the energy by (-470.000) − (-294.833) = -175.167 eV, and the lowest empty level is at 1.168 eV. So on the scale with that constant, which isn't the photon's energy, the transitions begin at -173.999 eV. This site stands for F1.

A hole in Rb1's 1s shell, on a 2×2×2 mesh. The settings with the hole are below, and then the last cycles without it and with it.

```
ENCUT = 450
LREAL = Auto
NBANDS = 100
ISMEAR = 0
SIGMA = 0.03
NELECT = 184.0
METAGGA = R2SCAN
ICORELEVEL = 2
CLNT = 2
CLN = 1
CLL = 0
CLZ = 1

       N       E                     dE             d eps       ncg     rms          rms(c)
DAV:   7    -0.297199734834E+03    0.33513E-06   -0.36041E-04   948   0.699E-02    0.944E-02
DAV:   8    -0.297199735668E+03   -0.83454E-06   -0.10986E-04   688   0.650E-02
   1 F= -.29719974E+03 E0= -.29719974E+03  d E =-.418035E-19
the core state eigenenergies are
  14-  1s -15110.3197  2s  -2032.3973  2p  -1806.0851  3s   -306.2823  3p   -232.4176
       3d   -109.8386

       N       E                     dE             d eps       ncg     rms          rms(c)
DAV:  20    -0.243987425064E+02    0.59242E-04   -0.92589E-04   864   0.110E-01    0.153E-01
DAV:  21    -0.243987485970E+02   -0.60906E-05   -0.60541E-05   624   0.264E-02
   1 F= -.24398749E+02 E0= -.24398749E+02  d E =-.969595E-35
```

The transitions use 416 bands on a 4×4×4 mesh, and are amplified 9e+06 times. These are VASP's rows round the strongest, with the energy in eV on its own scale and ε₂ along xx, yy and zz, cut of the off-diagonal columns, which aren't used:

```
  15036.914828063660      0.449633357610      0.449633357610      0.449633357610
  15036.939569199307      0.464798141230      0.464798141230      0.464798141230
  15036.964310334952      0.614697405950      0.614697405950      0.614697405950
  15036.989051470597      0.966604607499      0.966604607499      0.966604607499
  15037.013792606243      1.442833837487      1.442833837487      1.442833837487
  15037.038533741888      1.861515337488      1.861515337488      1.861515337488
  15037.063274877533      2.062209250447      2.062209250447      2.062209250447
  15037.088016013180      1.943415916816      1.943415916816      1.943415916816
  15037.112757148825      1.597561164849      1.597561164849      1.597561164849
  15037.137498284472      1.271257336327      1.271257336327      1.271257336327
  15037.162239420117      1.071923889705      1.071923889705      1.071923889705
  15037.186980555762      0.955664423405      0.955664423405      0.955664423405
  15037.211721691408      0.892336777543      0.892336777543      0.892336777543
```

In the strongest row the mean of xx, yy and zz is 2.06, so before any further broadening σ = 15037.1 eV × (2.06/9e+06) × 569 Å³/(ħc = 1973.3 eV Å) = 0.0994 Mb, as 1 Å² is 100 Mb. The table's scale differs from the bands' by a constant, and on theirs that row is at 3.78 eV.

With the PAW file's arbitrary constant, the hole changes the energy by (-24.399) − (-297.200) = 272.801 eV, and the lowest empty level is at 1.227 eV. So on the scale with that constant, which isn't the photon's energy, the transitions begin at 274.028 eV. This site stands for Rb1.

### The spectra

Each is the mean over directions and sites, broadened by a Gaussian of 0.7 eV and a Lorentzian of 0.4 eV. Energies are counted from where the reference's curve first reaches half its greatest height. Two crystals' maxima need not be the same features. So the reference's whole curve is moved, in steps of 0.01 eV up to 4 either way, and scaled, until it fits the other best by least squares, leaving out the last 4 eV. The misfit is the root mean square of what is left, as a share of the curve's own, and the shift is given only where that is under 15%. Transitions are kept up to 20 eV above the lowest empty level, or until bands run out, so an edge with weak low states ends soon after its main peak. A charged cell's images would raise a tightly bound final state by their energy and lower a free one by as much, so they aren't corrected for. The error bar is the largest of the difference between two crystals' image energies, the fit's own uncertainty, taken as half the range of shifts whose misfit is within a tenth of the best, and the spectra's step of 0.05 eV. F's edge in RbXeF3 has no result. Xe's curve in S2 rests only on Xe1 (of 2 sites). No edge came from Xe2, which may differ. A hole on Xe closes or all but closes the gap in RbXeF3, XeF2, so its charge may spread there.

#### Rb

The curves' zero, the half height of RbF's, lies at 275.99 eV on the scale with the file's constant. The cross-sections are in Mb per atom.

| Energy (eV) | RbXeF3 (S2) | RbF |
| --- | --- | --- |
| -8.75 | 0 | 0 |
| -8.50 | 0 | 0 |
| -8.25 | 0 | 0 |
| -8.00 | 0 | 0 |
| -7.75 | 0 | 0 |
| -7.50 | 0 | 0 |
| -7.25 | 0 | 0 |
| -7.00 | 0 | 0 |
| -6.75 | 0.0000351 | 0 |
| -6.50 | 0.0000486 | 0 |
| -6.25 | 0.000077 | 0 |
| -6.00 | 0.000138 | 0 |
| -5.75 | 0.000241 | 0 |
| -5.50 | 0.000348 | 0 |
| -5.25 | 0.000386 | 0.000062 |
| -5.00 | 0.000338 | 0.000089 |
| -4.75 | 0.000267 | 0.000109 |
| -4.50 | 0.000228 | 0.000129 |
| -4.25 | 0.000222 | 0.000154 |
| -4.00 | 0.000241 | 0.000181 |
| -3.75 | 0.000276 | 0.00021 |
| -3.50 | 0.000329 | 0.000244 |
| -3.25 | 0.000404 | 0.000284 |
| -3.00 | 0.000514 | 0.00033 |
| -2.75 | 0.000697 | 0.000388 |
| -2.50 | 0.00105 | 0.000463 |
| -2.25 | 0.00179 | 0.000573 |
| -2.00 | 0.00325 | 0.000737 |
| -1.75 | 0.00544 | 0.000967 |
| -1.50 | 0.00725 | 0.00127 |
| -1.25 | 0.00741 | 0.0017 |
| -1.00 | 0.00646 | 0.00247 |
| -0.75 | 0.00593 | 0.00412 |
| -0.50 | 0.00678 | 0.00729 |
| -0.25 | 0.00929 | 0.0122 |
| +0.00 | 0.0131 | 0.0184 |
| +0.25 | 0.0171 | 0.0253 |
| +0.50 | 0.02 | 0.0308 |
| +0.75 | 0.0213 | 0.0313 |
| +1.00 | 0.0213 | 0.027 |
| +1.25 | 0.0204 | 0.0222 |
| +1.50 | 0.0188 | 0.0194 |
| +1.75 | 0.0171 | 0.0177 |
| +2.00 | 0.0162 | 0.0157 |
| +2.25 | 0.0159 | 0.0136 |
| +2.50 | 0.0156 | 0.0116 |
| +2.75 | 0.015 | 0.00971 |
| +3.00 | 0.014 | 0.0085 |
| +3.25 | 0.0132 | 0.00852 |
| +3.50 | 0.0128 | 0.00964 |
| +3.75 | 0.013 | 0.0107 |
| +4.00 | 0.0131 | 0.0102 |
| +4.25 | 0.0129 | 0.00843 |
| +4.50 | 0.0126 | 0.00647 |
| +4.75 | 0.0123 | 0.0053 |
| +5.00 | 0.0118 | 0.00518 |
| +5.25 | 0.0113 | 0.00612 |
| +5.50 | 0.011 | 0.00782 |
| +5.75 | 0.0111 | 0.00963 |
| +6.00 | 0.0116 | 0.011 |
| +6.25 | 0.0124 | 0.0118 |
| +6.50 | 0.0138 | 0.0123 |
| +6.75 | 0.0155 | 0.0128 |
| +7.00 | 0.0174 | 0.0136 |
| +7.25 | 0.019 | 0.0146 |
| +7.50 | 0.0204 | 0.0158 |
| +7.75 | 0.0216 | 0.0174 |
| +8.00 | 0.0229 | 0.0198 |
| +8.25 | 0.0244 | 0.0231 |
| +8.50 | 0.0255 | 0.0266 |
| +8.75 | 0.0258 | 0.0291 |
| +9.00 | 0.0256 | 0.0302 |
| +9.25 | 0.0255 | 0.0302 |
| +9.50 | 0.0257 | 0.0301 |
| +9.75 | 0.0258 | 0.0313 |
| +10.00 | 0.0254 | 0.034 |
| +10.25 | 0.0245 | 0.0361 |
| +10.50 | 0.0236 | 0.0359 |
| +10.75 | 0.0231 | 0.0336 |
| +11.00 | 0.023 | 0.0302 |
| +11.25 | 0.0229 | 0.0268 |
| +11.50 | 0.0225 | 0.024 |
| +11.75 | 0.0216 | 0.0218 |
| +12.00 | 0.0204 | 0.0197 |
| +12.25 | 0.0188 | 0.0176 |
| +12.50 | 0.0171 | 0.0156 |
| +12.75 | 0.0157 | 0.0139 |
| +13.00 | 0.0149 | 0.0128 |
| +13.25 |  | 0.012 |
| +13.50 |  | 0.0115 |
| +13.75 |  | 0.0115 |
| +14.00 |  | 0.0119 |
| +14.25 |  | 0.012 |
| +14.50 |  | 0.0116 |
| +14.75 |  | 0.0111 |
| +15.00 |  | 0.011 |
| +15.25 |  | 0.011 |
| +15.50 |  | 0.0109 |
| +15.75 |  | 0.0106 |
| +16.00 |  | 0.0102 |
| +16.25 |  | 0.00999 |
| +16.50 |  | 0.00997 |
| +16.75 |  | 0.0101 |

#### Xe

The curves' zero, the half height of XeF2's, lies at 584.74 eV on the scale with the file's constant. The cross-sections are in Mb per atom.

| Energy (eV) | RbXeF3 (S2) | XeF2 |
| --- | --- | --- |
| -2.55 | 0.000266 | 0.000393 |
| -2.30 | 0.000309 | 0.000469 |
| -2.05 | 0.000364 | 0.000571 |
| -1.80 | 0.000434 | 0.000711 |
| -1.55 | 0.000526 | 0.00091 |
| -1.30 | 0.000652 | 0.00121 |
| -1.05 | 0.00083 | 0.00169 |
| -0.80 | 0.0011 | 0.00258 |
| -0.55 | 0.00152 | 0.00449 |
| -0.30 | 0.00229 | 0.00926 |
| -0.05 | 0.0039 | 0.0201 |
| +0.20 | 0.00788 | 0.0362 |
| +0.45 | 0.0172 | 0.046 |
| +0.70 | 0.0321 | 0.0388 |
| +0.95 | 0.0429 | 0.0226 |
| +1.20 | 0.0383 | 0.0106 |
| +1.45 | 0.0233 | 0.00503 |
| +1.70 | 0.0112 | 0.00281 |
| +1.95 | 0.00524 | 0.00182 |
| +2.20 | 0.0029 | 0.00129 |
| +2.45 | 0.00192 | 0.000973 |
| +2.70 | 0.00151 | 0.000774 |
| +2.95 | 0.00139 | 0.000655 |
| +3.20 | 0.00136 | 0.000611 |
| +3.45 | 0.00128 | 0.000649 |
| +3.70 | 0.00111 | 0.000742 |
| +3.95 | 0.000896 | 0.000807 |
| +4.20 | 0.000666 | 0.000767 |
| +4.45 | 0.000475 | 0.000627 |
| +4.70 | 0.000355 | 0.000461 |
| +4.95 | 0.00029 | 0.00033 |
| +5.20 | 0.000254 | 0.000251 |
| +5.45 | 0.000231 | 0.000212 |
| +5.70 | 0.000217 | 0.000192 |
| +5.95 | 0.000208 | 0.000178 |
| +6.20 | 0.000204 | 0.000161 |
| +6.45 | 0.000203 | 0.000106 |
| +6.70 | 0.000201 | 0.0000854 |
| +6.95 | 0.000191 | 0.0000973 |
| +7.20 | 0.000177 | 0.000114 |
| +7.45 | 0.000242 | 0.000136 |
| +7.70 | 0.000332 | 0.000168 |
| +7.95 | 0.000447 | 0.000212 |
| +8.20 | 0.000607 | 0.00028 |
| +8.45 | 0.000847 | 0.000389 |
| +8.70 | 0.00119 | 0.000572 |
| +8.95 | 0.00163 | 0.000882 |
| +9.20 | 0.00221 | 0.00138 |
| +9.45 | 0.00291 | 0.0021 |
| +9.70 | 0.00371 | 0.00302 |
| +9.95 | 0.00454 | 0.00409 |
| +10.20 | 0.00541 | 0.00521 |
| +10.45 | 0.00637 | 0.00616 |
| +10.70 | 0.00729 | 0.00683 |
| +10.95 | 0.00774 | 0.0074 |
| +11.20 | 0.00752 | 0.00789 |
| +11.45 | 0.00705 | 0.00791 |
| +11.70 | 0.0067 | 0.00728 |
| +11.95 | 0.00633 | 0.0064 |
| +12.20 | 0.00587 | 0.00569 |
| +12.45 | 0.00546 | 0.00521 |
| +12.70 | 0.00516 | 0.00507 |
| +12.95 | 0.00494 | 0.00534 |
| +13.20 | 0.00478 | 0.00578 |
| +13.45 | 0.00464 | 0.00598 |
| +13.70 | 0.00459 | 0.00581 |
| +13.95 | 0.00476 | 0.00558 |
| +14.20 | 0.00516 | 0.0056 |
| +14.45 | 0.00586 | 0.00599 |
| +14.70 | 0.00698 | 0.0068 |
| +14.95 | 0.00816 | 0.0076 |
| +15.20 | 0.00852 | 0.00758 |
| +15.45 | 0.00779 | 0.00658 |
| +15.70 | 0.00665 | 0.00534 |
| +15.95 | 0.00574 | 0.0045 |
| +16.20 | 0.00523 | 0.00404 |
| +16.45 | 0.00503 | 0.00374 |
| +16.70 | 0.005 | 0.00366 |
| +16.95 | 0.00499 | 0.00385 |
| +17.20 | 0.00493 | 0.0043 |
| +17.45 | 0.00491 | 0.00494 |
| +17.70 | 0.00497 | 0.0056 |
| +17.95 | 0.00503 | 0.006 |
| +18.20 | 0.0051 | 0.00602 |
| +18.45 | 0.00515 | 0.0058 |
| +18.70 | 0.0051 | 0.00552 |
| +18.95 | 0.00493 | 0.00517 |
| +19.20 | 0.00472 | 0.00468 |
| +19.45 | 0.00467 |  |
| +19.70 | 0.00492 |  |

| Element | Phase | Fitted shift (eV) | The fit's uncertainty (eV) | Difference of image energies (eV) |
| --- | --- | --- | --- | --- |
| Xe | RbXeF3 (S2) | +0.53 | 0.03 | 0.20 |

| Element | Phase | Reference | Up to five most prominent maxima, in eV (height in Mb) | Misfit to the reference (%) | Shift that aligns them (eV) |
| --- | --- | --- | --- | --- | --- |
| Rb | RbXeF3 (S2) | RbF | -1.3 (0.00755), +0.9 (0.0214), +9.6 (0.0258) | 25.2 | shapes differ |
| Rb | RbF | RbF | +0.7 (0.0318), +3.8 (0.0107), +10.3 (0.0363) | the reference |  |
| Xe | RbXeF3 (S2) | XeF2 | +1.0 (0.0433), +11.0 (0.00775), +15.1 (0.00854) | 10.6 | +0.53 ± 0.20 |
| Xe | XeF2 | XeF2 | +0.5 (0.046), +11.4 (0.00799), +15.0 (0.00773), +18.1 (0.00605) | the reference |  |

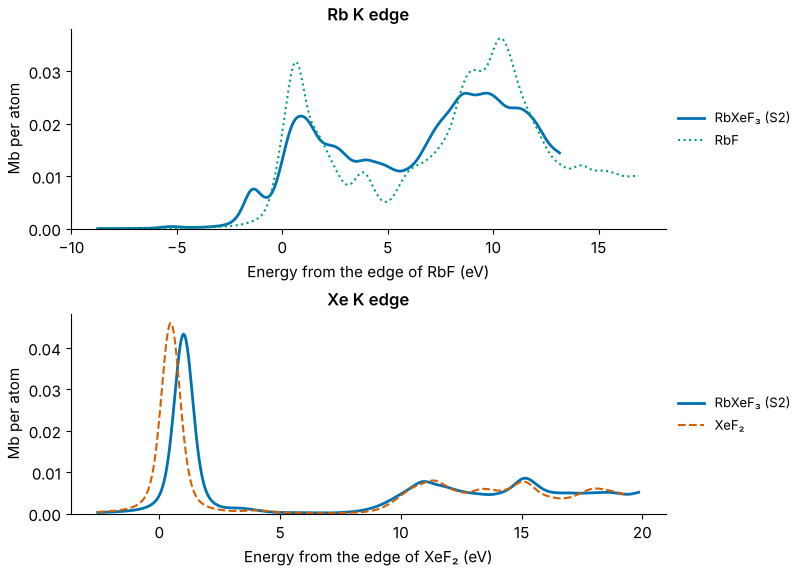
The K edges of a powder of RbXeF3 (S2) and of its competing phases, with a whole core hole, in r²SCAN. Lines are broadened by a Gaussian of 0.7 eV and a Lorentzian of 0.4 eV. The hole's lifetime isn't included, and would blur a heavy element's edge much more.

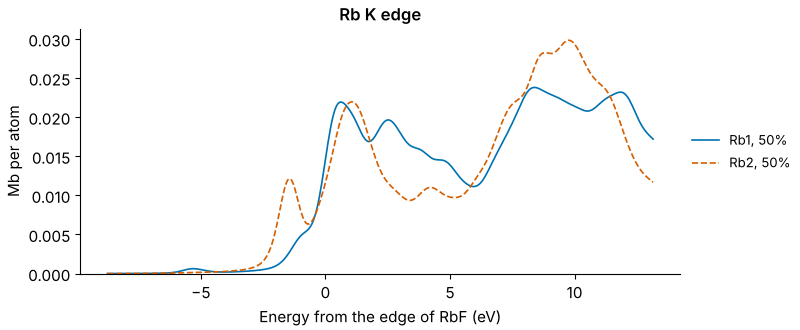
The K edges of single sites of RbXeF3 (S2), each with the share of the element's atoms that it stands for.


Each is the whole time from the start to the converged result. Like runs can differ several times over from one machine to another.

```
```

## Band edges against the vacuum of RbXeF₃, polymorph S2

### Set-up

The slabs are cut from polymorph S2, as DFT relaxed it. The slabs are those of the surface energies, with the same indices.

A crystal's levels have no zero of their own, so a slab ties them to the vacuum. A thin slab's own levels are moved by its faces and by confinement, so the crystal's edges are carried into it instead, by the potential at the cores of the atoms in its middle. The ionisation energy runs from the valence top to the vacuum, and the electron affinity from the conduction bottom. Both depend on the face, through its dipole.

### The crystal

In r²SCAN+rVV10 on a 6×4×2 mesh, VASP printed the potential at each atom's core, and the levels at the k-points of the two edges:

```
 average (electrostatic) potential at core
       1-122.2626       2-122.2611       3-118.2776       4-122.2611       5-122.2611
       6-118.2776       7-122.2626       8-122.2611       9-122.2626      10-118.2776
      11-118.2776      12-122.2626      13 -58.3184      14 -57.8268      15 -57.8268
      16 -58.3184      17 -63.2778      18 -63.3357      19 -63.3357      20 -63.2778

 k-point     1 :       0.0000    0.0000    0.0000
  band No.  band energies     occupation 
     74      -0.6965      2.00000
     75      -0.5732      2.00000
     76      -0.5563      2.00000
     77       1.3566      0.00000
     78       1.6709      0.00000
     79       2.0384      0.00000

 k-point    17 :       0.0000    0.2500    0.5000
  band No.  band energies     occupation 
     74      -0.7516      2.00000
     75      -0.6655      2.00000
     76      -0.6553      2.00000
     77       1.2530      0.00000
     78       1.5220      0.00000
     79       1.8147      0.00000
```

The highest filled level is −0.556 eV and the lowest empty one 1.253, on the crystal's own zero. The band structure of this state, which has more k-points and is given with its DFT results, found its top 0.000 eV above the mesh's, so at −0.556 eV, and a gap of 1.810.

### The (001) face

The slab has 20 atoms in 1 repeat of the crystal, and as cut is 13.2 Å thick. No thicker one was run in DFT.

This is VASP's electrostatic energy of an electron, averaged over planes, on the slab's own zero. Each pair is a height above the slab's middle in Å and the energy in eV.

```
−14.03 2.933; −13.53 2.933; −13.03 2.933; −12.53 2.933; −12.03 2.934; −11.53 2.934; −11.03 2.934; −10.53 2.934; −10.03 2.934; −9.53 2.933; −9.03 2.925; −8.53 2.882; −8.03 2.637; −7.53 1.304; −7.03 −3.258; −6.53 −8.813; −6.03 −2.303; −5.53 0.124; −5.03 −1.980; −4.53 −8.684; −4.03 −4.029; −3.53 0.539; −3.03 0.324; −2.53 −5.798; −2.03 −8.085; −1.53 −2.338; −1.03 −1.120; −0.53 −1.639; −0.03 −0.738; 0.47 −3.858; 0.97 −1.614; 1.47 −1.661; 1.97 −1.941; 2.47 −1.939; 2.97 −1.321; 3.47 −2.132; 3.97 −3.009; 4.47 −0.731; 4.97 −1.837; 5.47 −1.759; 5.97 −3.434; 6.47 −8.931; 6.97 −2.839; 7.47 1.938; 7.97 2.936; 8.47 3.106; 8.97 3.131; 9.47 3.133; 9.97 3.131; 10.47 3.129; 10.97 3.127; 11.47 3.126; 11.97 3.125; 12.47 3.124; 12.97 3.124; 13.47 3.124; 13.97 3.123
```

The vacuum level, read 1.5 Å from the cell's edge, is 2.933 eV below the slab and 3.124 above it. It changes by 0.001 eV over the next 0.7 Å inward.

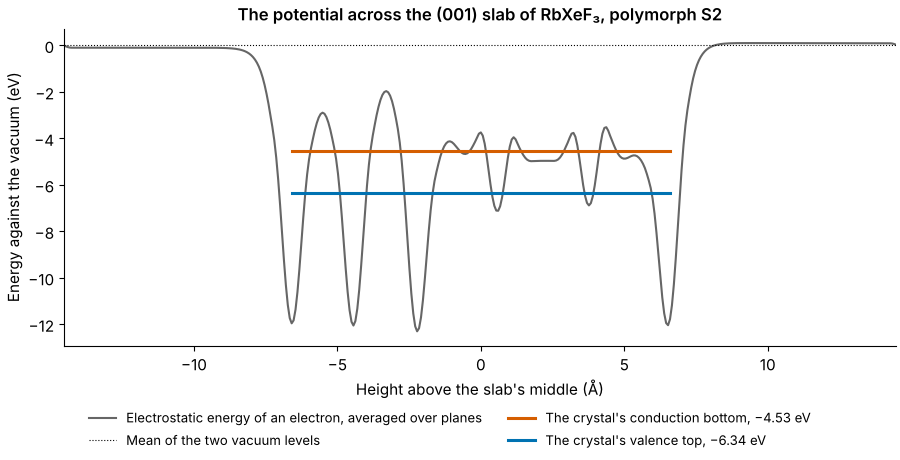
The potential across the (001) slab in r²SCAN+rVV10, with the crystal's band edges placed on it.

VASP printed the potential at each atom's core, and the levels at the k-points of the slab's highest filled one and its lowest empty one:

```
 average (electrostatic) potential at core
       1-124.9222       2-124.9222       3-125.0204       4-125.0204       5-125.0093
       6-125.0093       7-121.0349       8-121.0349       9-121.0142      10-121.0142
      11-124.7645      12-124.7645      13 -61.0764      14 -60.5784      15 -60.5532
      16 -60.9608      17 -66.1983      18 -65.9977      19 -66.0972      20 -66.1105

 k-point     1 :       0.0000    0.0000    0.0000
  band No.  band energies     occupation 
     74      -3.4419      2.00000
     75      -3.3266      2.00000
     76      -3.2950      2.00000
     77      -1.3147      0.00000
     78      -0.8616      0.00000
     79      -0.8401      0.00000

 k-point     4 :       0.0000    0.3333    0.0000
  band No.  band energies     occupation 
     74      -3.5296      2.00000
     75      -3.4757      2.00000
     76      -3.4510      2.00000
     77      -1.4606      0.00000
     78      -1.1672      0.00000
     79      -1.1336      0.00000
```

The potential at each atom's core, in eV, is compared with that at the same site of the crystal. The atoms marked as inner give the shift between the two zeros, and the others show how far the face's influence reaches.

| Atom | Height (Å) | In the slab | In the crystal | Shift | Inner |
| --- | --- | --- | --- | --- | --- |
| F 1 | −6.59 | −124.922 | −122.263 | −2.660 |  |
| F 2 | −6.59 | −124.922 | −122.263 | −2.660 |  |
| Xe 17 | −6.56 | −66.198 | −63.278 | −2.921 |  |
| Xe 18 | −4.46 | −65.998 | −63.278 | −2.720 |  |
| F 3 | −4.44 | −125.020 | −122.263 | −2.758 |  |
| F 4 | −4.44 | −125.020 | −122.263 | −2.758 |  |
| F 5 | −2.24 | −125.009 | −122.261 | −2.748 | yes |
| F 6 | −2.24 | −125.009 | −122.261 | −2.748 | yes |
| Xe 19 | −2.11 | −66.097 | −63.336 | −2.761 | yes |
| Rb 13 | −0.42 | −61.076 | −58.318 | −2.758 | yes |
| F 7 | 0.57 | −121.035 | −118.278 | −2.757 | yes |
| F 8 | 0.57 | −121.035 | −118.278 | −2.757 | yes |
| Rb 14 | 1.52 | −60.578 | −57.827 | −2.752 | yes |
| Rb 15 | 2.80 | −60.553 | −57.827 | −2.726 |  |
| F 9 | 3.78 | −121.014 | −118.278 | −2.737 |  |
| F 10 | 3.78 | −121.014 | −118.278 | −2.737 |  |
| Rb 16 | 4.80 | −60.961 | −58.318 | −2.642 |  |
| Xe 20 | 6.36 | −66.111 | −63.336 | −2.775 |  |
| F 11 | 6.55 | −124.764 | −122.261 | −2.503 |  |
| F 12 | 6.55 | −124.764 | −122.261 | −2.503 |  |

The 7 inner atoms' mean shift is −2.755 eV, with a scatter of 0.005 about a slope that, if it went on, would drop 0.00 eV from the middle to a side.

So the crystal's valence top lies at −0.556 + (−2.755) = −3.311 eV on the slab's zero. The ionisation energy is 3.029 − (−3.311) = 6.340 eV, as the mean of 6.24 below and 6.44 above. The electron affinity is that less the gap, 6.340 − 1.810 = 4.530 eV.

To test the mesh, the slab's starting geometry is run on 5×3×1 and on 6×4×1. The cores' potentials and the planar averages, on each in turn:

```
 average (electrostatic) potential at core
       1-125.0902       2-125.0902       3-125.1414       4-125.1414       5-125.1254
       6-125.1254       7-121.1426       8-121.1426       9-120.9015      10-120.9015
      11-124.5189      12-124.5189      13 -61.1862      14 -60.6993      15 -60.5788
      16 -60.7901      17 -66.3956      18 -66.1492      19 -66.2213      20 -65.8972

−13.03 2.711; −11.53 2.712; −10.03 2.711; −8.53 2.641; −7.03 −4.901; −5.53 0.211; −4.03 −3.473; −2.53 −5.905; −1.03 −1.234; 0.47 −3.971; 1.97 −2.063; 3.47 −1.202; 4.97 −1.560; 6.47 −8.199; 7.97 3.143; 9.47 3.409; 10.97 3.410; 12.47 3.410

 average (electrostatic) potential at core
       1-125.0767       2-125.0767       3-125.1315       4-125.1315       5-125.1240
       6-125.1240       7-121.1514       8-121.1514       9-120.9149      10-120.9149
      11-124.5299      12-124.5299      13 -61.1929      14 -60.7118      15 -60.5927
      16 -60.8040      17 -66.3825      18 -66.1395      19 -66.2205      20 -65.9087

−13.03 2.725; −11.53 2.725; −10.03 2.725; −8.53 2.654; −7.03 −4.888; −5.53 0.222; −4.03 −3.465; −2.53 −5.902; −1.03 −1.238; 0.47 −3.980; 1.97 −2.076; 3.47 −1.216; 4.97 −1.573; 6.47 −8.210; 7.97 3.134; 9.47 3.402; 10.97 3.404; 12.47 3.404
```

The vacuum level less the inner cores' mean is 3.061 − (−97.235) = 100.296 eV on the first, and 3.064 − (−97.239) = 100.303 on the second.

At each point of the relaxation the driver returned the mean vacuum level and the held cores' mean potential, in eV.

| Point | Vacuum | Cores | Difference |
| --- | --- | --- | --- |
| 1 | 3.061 | −97.235 | 100.296 |
| 2 | 3.014 | −97.078 | 100.092 |
| 3 | 3.029 | −97.120 | 100.149 |

For both energies the error in eV is 0.005 for the inner cores' scatter, 0.005 for the field inside, 0.057 for the last step of the relaxation and 0.007 for the mesh, which combine as √(0.005² + 0.005² + 0.057² + 0.007²) = 0.058. The slab's highest filled level lies 0.02 eV above the crystal's valence top. Within the atoms' spheres it is 96% F p and 3% Rb p, with 2% on the 50% of the atoms that lie within 2.5 Å of the outermost. The slab's lowest empty level lies 0.04 eV above the crystal's conduction bottom. Within the atoms' spheres it is 50% Xe p, 40% F p and 4% F s, with 47% on the 50% of the atoms that lie within 2.5 Å of the outermost.

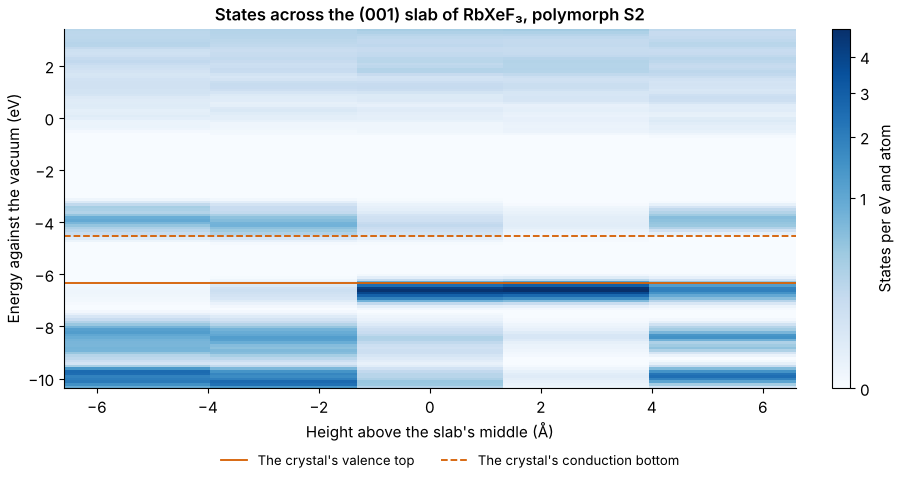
The density of states in slices across the (001) slab in r²SCAN+rVV10, counting only what lies within the atoms' spheres, with each atom shared between its two nearest slices. It comes from a 5×3×1 mesh with each level broadened by a Gaussian of 0.1 eV, so edges are blurred and a wide band can show false dips. The colour scale is stretched at its low end, so that faint states show.

These are the states per eV and atom near the edges, by slices of height in Å. Energies are in eV from the crystal's valence top.

| Energy | −6.6 to −4.0 | −4.0 to −1.3 | −1.3 to 1.3 | 1.3 to 4.0 | 4.0 to 6.6 |
| --- | --- | --- | --- | --- | --- |
| −2.38 | 0.716 | 0.615 | 0.112 | 0.005 | 0.390 |
| −2.18 | 0.780 | 1.148 | 0.268 | 0.030 | 0.806 |
| −1.98 | 1.016 | 0.994 | 0.197 | 0.051 | 1.396 |
| −1.78 | 1.159 | 0.773 | 0.108 | 0.010 | 0.383 |
| −1.58 | 0.463 | 0.267 | 0.030 | 0.002 | 0.084 |
| −1.38 | 0.137 | 0.073 | 0.006 | 0.000 | 0.001 |
| −1.18 | 0.010 | 0.006 | 0.000 | 0.000 | 0.000 |
| −0.98 | 0.000 | 0.000 | 0.001 | 0.001 | 0.000 |
| −0.78 | 0.000 | 0.006 | 0.168 | 0.131 | 0.047 |
| −0.58 | 0.001 | 0.052 | 1.888 | 1.634 | 0.605 |
| −0.38 | 0.002 | 0.094 | 3.875 | 3.819 | 1.474 |
| −0.18 | 0.002 | 0.088 | 4.175 | 4.668 | 1.868 |
| 0.02 | 0.000 | 0.012 | 0.876 | 1.149 | 0.475 |
| 0.22 | 0.000 | 0.000 | 0.015 | 0.025 | 0.010 |
| 0.42 | 0.000 | 0.000 | 0.000 | 0.000 | 0.000 |
| 0.62 | 0.000 | 0.000 | 0.000 | 0.000 | 0.000 |
| 0.82 | 0.000 | 0.000 | 0.000 | 0.000 | 0.000 |
| 1.02 | 0.000 | 0.000 | 0.000 | 0.000 | 0.000 |
| 1.22 | 0.000 | 0.000 | 0.000 | 0.000 | 0.000 |
| 1.42 | 0.000 | 0.000 | 0.000 | 0.000 | 0.000 |
| 1.62 | 0.004 | 0.007 | 0.002 | 0.000 | 0.000 |
| 1.82 | 0.079 | 0.154 | 0.036 | 0.002 | 0.001 |
| 2.02 | 0.213 | 0.426 | 0.097 | 0.007 | 0.089 |
| 2.22 | 0.480 | 0.791 | 0.176 | 0.020 | 0.449 |
| 2.42 | 0.961 | 0.623 | 0.096 | 0.017 | 0.547 |
| 2.62 | 0.484 | 0.338 | 0.064 | 0.011 | 0.408 |
| 2.82 | 0.314 | 0.137 | 0.014 | 0.004 | 0.183 |
| 3.02 | 0.184 | 0.073 | 0.005 | 0.000 | 0.009 |
| 3.22 | 0.003 | 0.001 | 0.000 | 0.000 | 0.000 |
| 3.42 | 0.000 | 0.000 | 0.000 | 0.000 | 0.000 |
| 3.62 | 0.000 | 0.000 | 0.000 | 0.000 | 0.000 |
| 3.82 | 0.000 | 0.000 | 0.000 | 0.000 | 0.000 |
| 4.02 | 0.000 | 0.000 | 0.000 | 0.000 | 0.000 |
| 4.22 | 0.000 | 0.000 | 0.000 | 0.000 | 0.000 |

### The (013) face

The slab has 80 atoms in 4 repeats of the crystal, and as cut is 15.6 Å thick. No thicker one was run in DFT.

This is VASP's electrostatic energy of an electron, averaged over planes, on the slab's own zero. Each pair is a height above the slab's middle in Å and the energy in eV.

```
−15.27 3.121; −14.77 3.121; −14.27 3.122; −13.77 3.122; −13.27 3.122; −12.77 3.122; −12.27 3.122; −11.77 3.122; −11.27 3.121; −10.77 3.119; −10.27 3.117; −9.77 3.112; −9.27 3.088; −8.77 2.945; −8.27 1.946; −7.77 −1.569; −7.27 −4.436; −6.77 −4.063; −6.27 −3.620; −5.77 −3.358; −5.27 −3.828; −4.77 −2.102; −4.27 −0.142; −3.77 −1.104; −3.27 −3.415; −2.77 −4.178; −2.27 −3.390; −1.77 −3.449; −1.27 −4.217; −0.77 −3.247; −0.27 −0.751; 0.23 −0.542; 0.73 −3.067; 1.23 −4.230; 1.73 −3.519; 2.23 −3.361; 2.73 −4.135; 3.23 −3.573; 3.73 −1.361; 4.23 −0.071; 4.73 −1.905; 5.23 −3.763; 5.73 −3.425; 6.23 −3.563; 6.73 −4.061; 7.23 −4.461; 7.73 −2.014; 8.23 1.728; 8.73 2.913; 9.23 3.083; 9.73 3.111; 10.23 3.117; 10.73 3.119; 11.23 3.121; 11.73 3.122; 12.23 3.122; 12.73 3.122; 13.23 3.122; 13.73 3.122; 14.23 3.122; 14.73 3.121; 15.23 3.121
```

The vacuum level, read 1.5 Å from the cell's edge, is 3.122 eV. It changes by 0.000 eV over the next 0.7 Å inward.

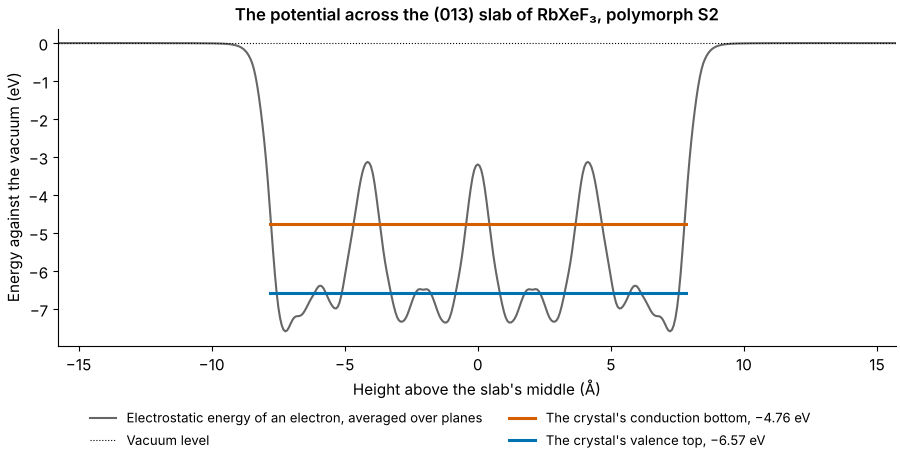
The potential across the (013) slab in r²SCAN+rVV10, with the crystal's band edges placed on it.

VASP printed the potential at each atom's core, and the levels at the k-points of the slab's highest filled one and its lowest empty one:

```
 average (electrostatic) potential at core
       1-125.2426       2-125.1191       3-121.4123       4-124.9916       5-120.4006
       6-124.6080       7-125.3265       8-121.4050       9-125.1715      10-121.1451
      11-125.0609      12-124.7379      13-125.2463      14-125.0826      15-121.3239
      16-124.8781      17-121.2560      18-125.0467      19-125.2446      20-121.3034
      21-125.0837      22-121.3003      23-124.9306      24-125.1070      25-125.1075
      26-124.9308      27-121.3003      28-125.0833      29-121.3034      30-125.2443
      31-125.0470      32-121.2562      33-124.8779      34-121.3236      35-125.0824
      36-125.2463      37-124.7380      38-125.0608      39-121.1453      40-125.1717
      41-121.4048      42-125.3264      43-124.6081      44-120.4007      45-124.9918
      46-121.4122      47-125.1190      48-125.2424      49 -61.4391      50 -61.6139
      51 -60.7792      52 -60.7371      53 -60.9148      54 -61.3694      55 -61.3056
      56 -60.8629      57 -60.8629      58 -61.3059      59 -61.3693      60 -60.9146
      61 -60.7372      62 -60.7795      63 -61.6137      64 -61.4391      65 -66.4593
      66 -66.3408      67 -66.2106      68 -65.8026      69 -66.3288      70 -66.1325
      71 -65.9364      72 -66.1538      73 -66.1543      74 -65.9364      75 -66.1321
      76 -66.3288      77 -65.8027      78 -66.2106      79 -66.3409      80 -66.4591

 k-point     3 :       0.4000    0.0000    0.0000
  band No.  band energies     occupation 
    302      -2.9752      2.00000
    303      -2.8681      2.00000
    304      -2.8679      2.00000
    305      -1.3409      0.00000
    306      -1.3383      0.00000
    307      -1.1716      0.00000

 k-point     1 :       0.0000    0.0000    0.0000
  band No.  band energies     occupation 
    302      -2.9377      2.00000
    303      -2.9176      2.00000
    304      -2.9174      2.00000
    305      -1.6481      0.00000
    306      -1.6455      0.00000
    307      -1.5894      0.00000
```

The potential at each atom's core, in eV, is compared with that at the same site of the crystal. The atoms marked as inner give the shift between the two zeros, and the others show how far the face's influence reaches.

| Atom | Height (Å) | In the slab | In the crystal | Shift | Inner |
| --- | --- | --- | --- | --- | --- |
| F 1 | −7.85 | −125.243 | −122.261 | −2.981 |  |
| Rb 49 | −7.57 | −61.439 | −57.827 | −3.612 |  |
| F 2 | −7.52 | −125.119 | −122.263 | −2.856 |  |
| F 3 | −7.42 | −121.412 | −118.278 | −3.135 |  |
| F 6 | −7.39 | −124.608 | −122.261 | −2.347 |  |
| F 4 | −7.28 | −124.992 | −122.263 | −2.729 |  |
| Rb 50 | −7.21 | −61.614 | −58.318 | −3.296 |  |
| F 5 | −6.83 | −120.401 | −118.278 | −2.123 |  |
| Xe 65 | −6.54 | −66.459 | −63.336 | −3.124 |  |
| Xe 66 | −6.38 | −66.341 | −63.278 | −3.063 |  |
| Xe 67 | −6.13 | −66.211 | −63.278 | −2.933 |  |
| Xe 68 | −6.01 | −65.803 | −63.336 | −2.467 |  |
| F 7 | −5.44 | −125.326 | −122.261 | −3.065 |  |
| F 8 | −5.42 | −121.405 | −118.278 | −3.127 |  |
| F 9 | −5.21 | −125.171 | −122.263 | −2.909 |  |
| Rb 51 | −5.08 | −60.779 | −58.318 | −2.461 |  |
| F 11 | −4.99 | −125.061 | −122.263 | −2.798 |  |
| F 10 | −4.87 | −121.145 | −118.278 | −2.867 |  |
| Rb 52 | −4.57 | −60.737 | −57.827 | −2.910 |  |
| F 12 | −4.49 | −124.738 | −122.261 | −2.477 |  |
| F 13 | −3.73 | −125.246 | −122.261 | −2.985 |  |
| Rb 53 | −3.59 | −60.915 | −57.827 | −3.088 |  |
| F 14 | −3.43 | −125.083 | −122.263 | −2.820 |  |
| F 15 | −3.35 | −121.324 | −118.278 | −3.046 |  |
| Rb 54 | −3.11 | −61.369 | −58.318 | −3.051 |  |
| F 16 | −3.09 | −124.878 | −122.263 | −2.615 |  |
| F 17 | −2.81 | −121.256 | −118.278 | −2.978 | yes |
| F 18 | −2.80 | −125.047 | −122.261 | −2.786 | yes |
| Xe 69 | −2.41 | −66.329 | −63.336 | −2.993 | yes |
| Xe 70 | −2.22 | −66.132 | −63.278 | −2.855 | yes |
| Xe 71 | −1.88 | −65.936 | −63.278 | −2.659 | yes |
| Xe 72 | −1.69 | −66.154 | −63.336 | −2.818 | yes |
| F 19 | −1.31 | −125.245 | −122.261 | −2.984 | yes |
| F 20 | −1.29 | −121.303 | −118.278 | −3.026 | yes |
| F 21 | −1.00 | −125.084 | −122.263 | −2.821 | yes |
| Rb 55 | −1.00 | −61.306 | −58.318 | −2.987 | yes |
| F 22 | −0.77 | −121.300 | −118.278 | −3.023 | yes |
| F 23 | −0.69 | −124.931 | −122.263 | −2.668 | yes |
| Rb 56 | −0.50 | −60.863 | −57.827 | −3.036 | yes |
| F 24 | −0.38 | −125.107 | −122.261 | −2.846 | yes |
| F 25 | 0.38 | −125.108 | −122.261 | −2.846 | yes |
| Rb 57 | 0.50 | −60.863 | −57.827 | −3.036 | yes |
| F 26 | 0.69 | −124.931 | −122.263 | −2.668 | yes |
| F 27 | 0.77 | −121.300 | −118.278 | −3.023 | yes |
| Rb 58 | 1.00 | −61.306 | −58.318 | −2.988 | yes |
| F 28 | 1.00 | −125.083 | −122.263 | −2.821 | yes |
| F 29 | 1.29 | −121.303 | −118.278 | −3.026 | yes |
| F 30 | 1.31 | −125.244 | −122.261 | −2.983 | yes |
| Xe 73 | 1.69 | −66.154 | −63.336 | −2.819 | yes |
| Xe 74 | 1.88 | −65.936 | −63.278 | −2.659 | yes |
| Xe 75 | 2.22 | −66.132 | −63.278 | −2.854 | yes |
| Xe 76 | 2.41 | −66.329 | −63.336 | −2.993 | yes |
| F 31 | 2.80 | −125.047 | −122.261 | −2.786 | yes |
| F 32 | 2.81 | −121.256 | −118.278 | −2.979 | yes |
| F 33 | 3.09 | −124.878 | −122.263 | −2.615 |  |
| Rb 59 | 3.11 | −61.369 | −58.318 | −3.051 |  |
| F 34 | 3.35 | −121.324 | −118.278 | −3.046 |  |
| F 35 | 3.43 | −125.082 | −122.263 | −2.820 |  |
| Rb 60 | 3.59 | −60.915 | −57.827 | −3.088 |  |
| F 36 | 3.73 | −125.246 | −122.261 | −2.985 |  |
| F 37 | 4.49 | −124.738 | −122.261 | −2.477 |  |
| Rb 61 | 4.57 | −60.737 | −57.827 | −2.910 |  |
| F 39 | 4.87 | −121.145 | −118.278 | −2.868 |  |
| F 38 | 4.99 | −125.061 | −122.263 | −2.798 |  |
| Rb 62 | 5.08 | −60.779 | −58.318 | −2.461 |  |
| F 40 | 5.21 | −125.172 | −122.263 | −2.909 |  |
| F 41 | 5.42 | −121.405 | −118.278 | −3.127 |  |
| F 42 | 5.44 | −125.326 | −122.261 | −3.065 |  |
| Xe 77 | 6.01 | −65.803 | −63.336 | −2.467 |  |
| Xe 78 | 6.13 | −66.211 | −63.278 | −2.933 |  |
| Xe 79 | 6.38 | −66.341 | −63.278 | −3.063 |  |
| Xe 80 | 6.54 | −66.459 | −63.336 | −3.123 |  |
| F 44 | 6.83 | −120.401 | −118.278 | −2.123 |  |
| Rb 63 | 7.21 | −61.614 | −58.318 | −3.295 |  |
| F 45 | 7.28 | −124.992 | −122.263 | −2.729 |  |
| F 43 | 7.39 | −124.608 | −122.261 | −2.347 |  |
| F 46 | 7.42 | −121.412 | −118.278 | −3.135 |  |
| F 47 | 7.52 | −125.119 | −122.263 | −2.856 |  |
| Rb 64 | 7.57 | −61.439 | −57.827 | −3.612 |  |
| F 48 | 7.85 | −125.242 | −122.261 | −2.981 |  |

The 28 inner atoms' mean shift is −2.891 eV, with a scatter of 0.126.

So the crystal's valence top lies at −0.556 + (−2.891) = −3.447 eV on the slab's zero. The ionisation energy is 3.122 − (−3.447) = 6.569 eV. The electron affinity is that less the gap, 6.569 − 1.810 = 4.759 eV.

At each point of the relaxation the driver returned the mean vacuum level and the held cores' mean potential, in eV.

| Point | Vacuum | Cores | Difference |
| --- | --- | --- | --- |
| 1 | 3.218 | −98.435 | 101.653 |
| 2 | 3.138 | −98.306 | 101.444 |
| 3 | 3.122 | −98.285 | 101.407 |

For both energies the error in eV is 0.126 for the inner cores' scatter, 0.037 for the last step of the relaxation and 0.007 for the mesh, which combine as √(0.126² + 0.037² + 0.007²) = 0.132, with the mesh's taken from (001). The slab's highest filled level lies 0.58 eV above the crystal's valence top. Within the atoms' spheres it is 96% F p and 2% Rb p, with 95% on the 35% of the atoms that lie within 2.5 Å of the outermost. The slab's lowest empty level lies 0.01 eV below the crystal's conduction bottom. Within the atoms' spheres it is 50% Xe p, 41% F p and 4% F s, with 56% on the 35% of the atoms that lie within 2.5 Å of the outermost.

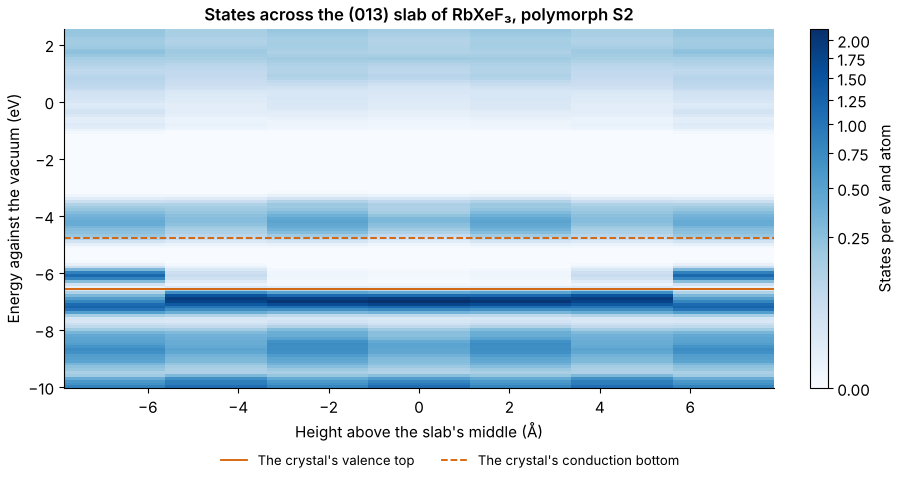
The density of states in slices across the (013) slab in r²SCAN+rVV10, counting only what lies within the atoms' spheres, with each atom shared between its two nearest slices. It comes from a 5×1×1 mesh with each level broadened by a Gaussian of 0.1 eV, so edges are blurred and a wide band can show false dips. The colour scale is stretched at its low end, so that faint states show.

These are the states per eV and atom near the edges, by slices of height in Å, for the upper half of the slab. Energies are in eV from the crystal's valence top.

| Energy | −1.1 to 1.1 | 1.1 to 3.4 | 3.4 to 5.6 | 5.6 to 7.9 |
| --- | --- | --- | --- | --- |
| −2.42 | 0.292 | 0.464 | 0.310 | 0.522 |
| −2.22 | 0.438 | 0.682 | 0.451 | 0.676 |
| −2.02 | 0.476 | 0.711 | 0.422 | 0.639 |
| −1.82 | 0.417 | 0.677 | 0.398 | 0.494 |
| −1.62 | 0.254 | 0.394 | 0.353 | 0.432 |
| −1.42 | 0.185 | 0.277 | 0.167 | 0.177 |
| −1.22 | 0.036 | 0.056 | 0.039 | 0.046 |
| −1.02 | 0.017 | 0.022 | 0.023 | 0.031 |
| −0.82 | 0.348 | 0.324 | 0.395 | 0.527 |
| −0.62 | 1.165 | 1.064 | 0.986 | 1.255 |
| −0.42 | 2.170 | 2.032 | 1.784 | 0.814 |
| −0.22 | 1.152 | 1.156 | 1.490 | 0.312 |
| −0.02 | 0.083 | 0.104 | 0.163 | 0.028 |
| 0.18 | 0.000 | 0.000 | 0.003 | 0.037 |
| 0.38 | 0.000 | 0.001 | 0.040 | 0.830 |
| 0.58 | 0.000 | 0.001 | 0.048 | 0.851 |
| 0.78 | 0.000 | 0.000 | 0.003 | 0.051 |
| 0.98 | 0.000 | 0.000 | 0.000 | 0.000 |
| 1.18 | 0.000 | 0.000 | 0.000 | 0.000 |
| 1.38 | 0.000 | 0.000 | 0.000 | 0.000 |
| 1.58 | 0.001 | 0.004 | 0.002 | 0.005 |
| 1.78 | 0.034 | 0.086 | 0.055 | 0.115 |
| 1.98 | 0.133 | 0.275 | 0.136 | 0.247 |
| 2.18 | 0.230 | 0.408 | 0.195 | 0.320 |
| 2.38 | 0.303 | 0.475 | 0.264 | 0.409 |
| 2.58 | 0.223 | 0.364 | 0.247 | 0.338 |
| 2.78 | 0.135 | 0.220 | 0.184 | 0.212 |
| 2.98 | 0.137 | 0.193 | 0.123 | 0.122 |
| 3.18 | 0.022 | 0.032 | 0.012 | 0.010 |
| 3.38 | 0.000 | 0.000 | 0.000 | 0.000 |
| 3.58 | 0.000 | 0.000 | 0.000 | 0.000 |
| 3.78 | 0.000 | 0.000 | 0.000 | 0.000 |
| 3.98 | 0.000 | 0.000 | 0.000 | 0.000 |
| 4.18 | 0.000 | 0.000 | 0.000 | 0.000 |

### The (110) face

The slab has 80 atoms in 4 repeats of the crystal, and as cut is 13.6 Å thick. No thicker one was run in DFT.

This is VASP's electrostatic energy of an electron, averaged over planes, on the slab's own zero. Each pair is a height above the slab's middle in Å and the energy in eV.

```
−14.24 2.536; −13.74 2.536; −13.24 2.536; −12.74 2.535; −12.24 2.535; −11.74 2.534; −11.24 2.534; −10.74 2.533; −10.24 2.533; −9.74 2.533; −9.24 2.533; −8.74 2.531; −8.24 2.518; −7.74 2.428; −7.24 1.963; −6.74 0.714; −6.24 −2.426; −5.74 −4.128; −5.24 −4.330; −4.74 −3.864; −4.24 −4.162; −3.74 −0.246; −3.24 0.085; −2.74 −3.472; −2.24 −3.968; −1.74 −4.384; −1.24 −3.771; −0.74 −4.028; −0.24 −0.317; 0.26 −0.406; 0.76 −4.095; 1.26 −3.776; 1.76 −4.378; 2.26 −3.995; 2.76 −3.348; 3.26 0.137; 3.76 −0.342; 4.26 −4.224; 4.76 −3.857; 5.26 −4.337; 5.76 −4.102; 6.26 −2.320; 6.76 0.798; 7.26 1.987; 7.76 2.435; 8.26 2.519; 8.76 2.531; 9.26 2.533; 9.76 2.533; 10.26 2.533; 10.76 2.533; 11.26 2.534; 11.76 2.534; 12.26 2.535; 12.76 2.535; 13.26 2.536; 13.76 2.536; 14.26 2.536
```

The vacuum level, read 1.5 Å from the cell's edge, is 2.536 eV. It changes by 0.001 eV over the next 0.7 Å inward.

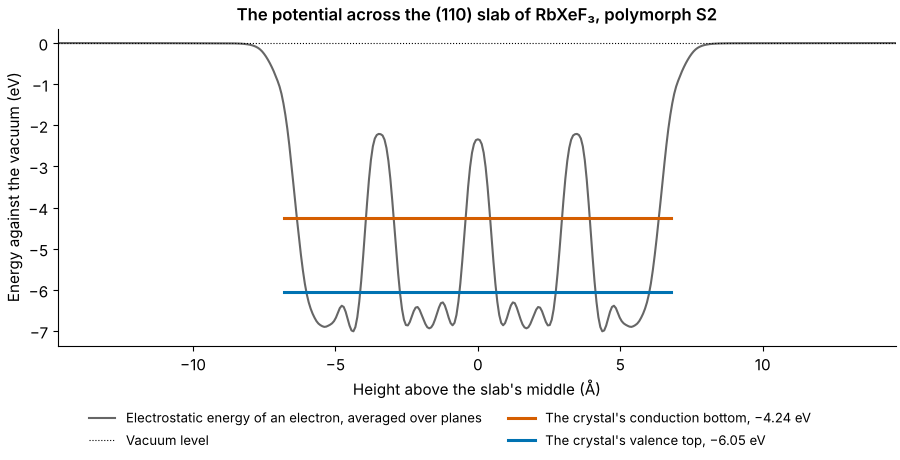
The potential across the (110) slab in r²SCAN+rVV10, with the crystal's band edges placed on it.

VASP printed the potential at each atom's core, and the levels at the k-points of the slab's highest filled one and its lowest empty one:

```
 average (electrostatic) potential at core
       1-125.0136       2-125.1295       3-125.2236       4-125.1728       5-121.1737
       6-120.8131       7-121.3487       8-121.0385       9-125.2792      10-125.2259
      11-125.2065      12-125.0208      13-125.2574      14-125.2307      15-125.1793
      16-125.2070      17-121.3588      18-121.2975      19-121.2659      20-121.1726
      21-125.2134      22-125.2278      23-125.2349      24-125.2565      25-125.2349
      26-125.2565      27-125.2278      28-125.2134      29-121.1726      30-121.2659
      31-121.2975      32-121.3588      33-125.2070      34-125.1793      35-125.2574
      36-125.2307      37-125.2065      38-125.0208      39-125.2259      40-125.2792
      41-121.0385      42-121.3487      43-120.8131      44-121.1737      45-125.1728
      46-125.2236      47-125.0136      48-125.1295      49 -61.8207      50 -61.6576
      51 -61.3856      52 -60.6735      53 -60.8370      54 -61.3563      55 -61.2060
      56 -60.7487      57 -60.7487      58 -61.2061      59 -61.3563      60 -60.8371
      61 -60.6735      62 -61.3856      63 -61.6576      64 -61.8207      65 -66.4076
      66 -66.3388      67 -66.1936      68 -66.3296      69 -66.2357      70 -66.2981
      71 -66.3275      72 -66.2550      73 -66.2550      74 -66.3275      75 -66.2981
      76 -66.2357      77 -66.3296      78 -66.1936      79 -66.3388      80 -66.4076

 k-point     2 :       0.3333    0.0000    0.0000
  band No.  band energies     occupation 
    302      -3.3707      2.00000
    303      -3.3283      2.00000
    304      -3.3222      2.00000
    305      -1.6550      0.00000
    306      -1.5248      0.00000
    307      -1.4507      0.00000
```

The potential at each atom's core, in eV, is compared with that at the same site of the crystal. The atoms marked as inner give the shift between the two zeros, and the others show how far the face's influence reaches.

| Atom | Height (Å) | In the slab | In the crystal | Shift | Inner |
| --- | --- | --- | --- | --- | --- |
| Rb 49 | −6.68 | −61.821 | −57.827 | −3.994 |  |
| F 4 | −6.35 | −125.173 | −122.263 | −2.910 |  |
| F 3 | −6.33 | −125.224 | −122.263 | −2.961 |  |
| F 1 | −6.09 | −125.014 | −122.261 | −2.752 |  |
| F 2 | −6.08 | −125.129 | −122.261 | −2.868 |  |
| F 6 | −5.82 | −120.813 | −118.278 | −2.535 |  |
| F 5 | −5.69 | −121.174 | −118.278 | −2.896 |  |
| Xe 65 | −5.29 | −66.408 | −63.278 | −3.130 |  |
| Xe 68 | −5.29 | −66.330 | −63.278 | −3.052 |  |
| Xe 67 | −5.21 | −66.194 | −63.336 | −2.858 |  |
| Xe 66 | −5.18 | −66.339 | −63.336 | −3.003 |  |
| Rb 50 | −4.96 | −61.658 | −58.318 | −3.339 |  |
| Rb 51 | −4.94 | −61.386 | −58.318 | −3.067 |  |
| F 12 | −4.32 | −125.021 | −122.261 | −2.760 |  |
| F 7 | −4.28 | −121.349 | −118.278 | −3.071 |  |
| F 9 | −4.25 | −125.279 | −122.263 | −3.017 |  |
| F 11 | −4.22 | −125.207 | −122.261 | −2.945 |  |
| F 10 | −4.22 | −125.226 | −122.263 | −2.963 |  |
| F 8 | −4.13 | −121.038 | −118.278 | −2.761 |  |
| Rb 52 | −3.45 | −60.673 | −57.827 | −2.847 |  |
| Rb 53 | −3.35 | −60.837 | −57.827 | −3.010 |  |
| F 13 | −2.71 | −125.257 | −122.261 | −2.996 |  |
| F 14 | −2.70 | −125.231 | −122.261 | −2.970 |  |
| F 16 | −2.70 | −125.207 | −122.263 | −2.944 |  |
| F 15 | −2.69 | −125.179 | −122.263 | −2.917 |  |
| F 17 | −2.51 | −121.359 | −118.278 | −3.081 |  |
| F 18 | −2.51 | −121.297 | −118.278 | −3.020 |  |
| Rb 54 | −1.70 | −61.356 | −58.318 | −3.038 | yes |
| Rb 55 | −1.70 | −61.206 | −58.318 | −2.888 | yes |
| Xe 69 | −1.70 | −66.236 | −63.278 | −2.958 | yes |
| Xe 70 | −1.70 | −66.298 | −63.336 | −2.962 | yes |
| Xe 71 | −1.70 | −66.328 | −63.336 | −2.992 | yes |
| Xe 72 | −1.70 | −66.255 | −63.278 | −2.977 | yes |
| F 19 | −0.85 | −121.266 | −118.278 | −2.988 | yes |
| F 20 | −0.85 | −121.173 | −118.278 | −2.895 | yes |
| F 21 | −0.70 | −125.213 | −122.263 | −2.951 | yes |
| F 22 | −0.70 | −125.228 | −122.263 | −2.965 | yes |
| F 23 | −0.70 | −125.235 | −122.261 | −2.974 | yes |
| F 24 | −0.70 | −125.257 | −122.261 | −2.995 | yes |
| Rb 56 | 0.00 | −60.749 | −57.827 | −2.922 | yes |
| Rb 57 | 0.00 | −60.749 | −57.827 | −2.922 | yes |
| F 25 | 0.70 | −125.235 | −122.261 | −2.974 | yes |
| F 26 | 0.70 | −125.257 | −122.261 | −2.995 | yes |
| F 27 | 0.70 | −125.228 | −122.263 | −2.965 | yes |
| F 28 | 0.70 | −125.213 | −122.263 | −2.951 | yes |
| F 29 | 0.85 | −121.173 | −118.278 | −2.895 | yes |
| F 30 | 0.85 | −121.266 | −118.278 | −2.988 | yes |
| Rb 58 | 1.70 | −61.206 | −58.318 | −2.888 | yes |
| Rb 59 | 1.70 | −61.356 | −58.318 | −3.038 | yes |
| Xe 73 | 1.70 | −66.255 | −63.278 | −2.977 | yes |
| Xe 74 | 1.70 | −66.328 | −63.336 | −2.992 | yes |
| Xe 75 | 1.70 | −66.298 | −63.336 | −2.962 | yes |
| Xe 76 | 1.70 | −66.236 | −63.278 | −2.958 | yes |
| F 31 | 2.51 | −121.297 | −118.278 | −3.020 |  |
| F 32 | 2.51 | −121.359 | −118.278 | −3.081 |  |
| F 34 | 2.69 | −125.179 | −122.263 | −2.917 |  |
| F 33 | 2.70 | −125.207 | −122.263 | −2.944 |  |
| F 36 | 2.70 | −125.231 | −122.261 | −2.970 |  |
| F 35 | 2.71 | −125.257 | −122.261 | −2.996 |  |
| Rb 60 | 3.35 | −60.837 | −57.827 | −3.010 |  |
| Rb 61 | 3.45 | −60.673 | −57.827 | −2.847 |  |
| F 41 | 4.13 | −121.038 | −118.278 | −2.761 |  |
| F 39 | 4.22 | −125.226 | −122.263 | −2.963 |  |
| F 37 | 4.22 | −125.207 | −122.261 | −2.945 |  |
| F 40 | 4.25 | −125.279 | −122.263 | −3.017 |  |
| F 42 | 4.28 | −121.349 | −118.278 | −3.071 |  |
| F 38 | 4.32 | −125.021 | −122.261 | −2.760 |  |
| Rb 62 | 4.94 | −61.386 | −58.318 | −3.067 |  |
| Rb 63 | 4.96 | −61.658 | −58.318 | −3.339 |  |
| Xe 79 | 5.18 | −66.339 | −63.336 | −3.003 |  |
| Xe 78 | 5.21 | −66.194 | −63.336 | −2.858 |  |
| Xe 77 | 5.29 | −66.330 | −63.278 | −3.052 |  |
| Xe 80 | 5.29 | −66.408 | −63.278 | −3.130 |  |
| F 44 | 5.69 | −121.174 | −118.278 | −2.896 |  |
| F 43 | 5.82 | −120.813 | −118.278 | −2.535 |  |
| F 48 | 6.08 | −125.129 | −122.261 | −2.868 |  |
| F 47 | 6.09 | −125.014 | −122.261 | −2.752 |  |
| F 46 | 6.33 | −125.224 | −122.263 | −2.961 |  |
| F 45 | 6.35 | −125.173 | −122.263 | −2.910 |  |
| Rb 64 | 6.68 | −61.821 | −57.827 | −3.994 |  |

The 26 inner atoms' mean shift is −2.962 eV, with a scatter of 0.040.

So the crystal's valence top lies at −0.556 + (−2.962) = −3.518 eV on the slab's zero. The ionisation energy is 2.536 − (−3.518) = 6.054 eV. The electron affinity is that less the gap, 6.054 − 1.810 = 4.244 eV.

At each point of the relaxation the driver returned the mean vacuum level and the held cores' mean potential, in eV.

| Point | Vacuum | Cores | Difference |
| --- | --- | --- | --- |
| 1 | 2.592 | −91.798 | 94.390 |
| 2 | 2.536 | −91.677 | 94.213 |

For both energies the error in eV is 0.040 for the inner cores' scatter, 0.177 for the last step of the relaxation and 0.007 for the mesh, which combine as √(0.040² + 0.177² + 0.007²) = 0.182, with the mesh's taken from (001). The slab's highest filled level lies 0.20 eV above the crystal's valence top. Within the atoms' spheres it is 95% F p and 3% Rb p, with 89% on the 45% of the atoms that lie within 2.5 Å of the outermost. The slab's lowest empty level lies 0.05 eV above the crystal's conduction bottom. Within the atoms' spheres it is 50% Xe p, 40% F p and 4% F s, with 23% on the 45% of the atoms that lie within 2.5 Å of the outermost.

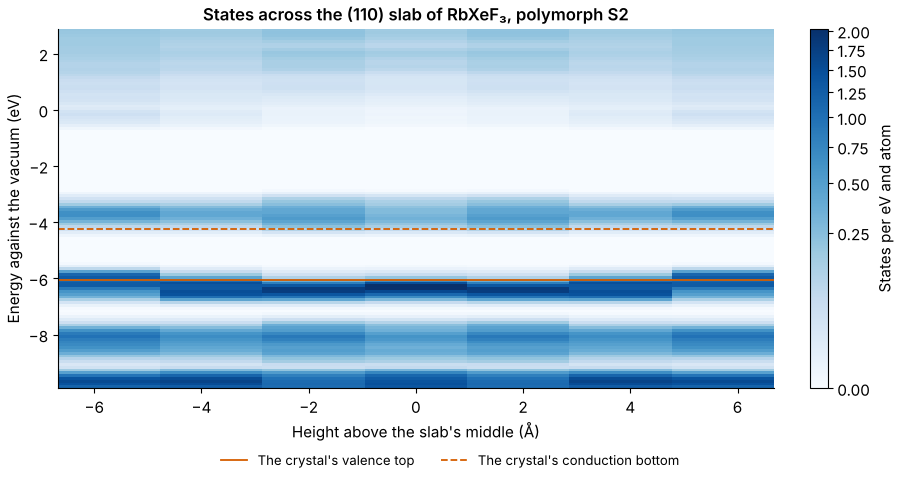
The density of states in slices across the (110) slab in r²SCAN+rVV10, counting only what lies within the atoms' spheres, with each atom shared between its two nearest slices. It comes from a 3×2×1 mesh with each level broadened by a Gaussian of 0.1 eV, so edges are blurred and a wide band can show false dips. The colour scale is stretched at its low end, so that faint states show.

These are the states per eV and atom near the edges, by slices of height in Å, for the upper half of the slab. Energies are in eV from the crystal's valence top.

| Energy | −1.0 to 1.0 | 1.0 to 2.9 | 2.9 to 4.8 | 4.8 to 6.7 |
| --- | --- | --- | --- | --- |
| −2.40 | 0.345 | 0.475 | 0.426 | 0.619 |
| −2.20 | 0.481 | 0.671 | 0.535 | 0.755 |
| −2.00 | 0.606 | 0.899 | 0.678 | 0.967 |
| −1.80 | 0.339 | 0.514 | 0.415 | 0.624 |
| −1.60 | 0.233 | 0.353 | 0.128 | 0.135 |
| −1.40 | 0.029 | 0.045 | 0.013 | 0.012 |
| −1.20 | 0.000 | 0.000 | 0.000 | 0.000 |
| −1.00 | 0.000 | 0.000 | 0.000 | 0.000 |
| −0.80 | 0.062 | 0.094 | 0.096 | 0.028 |
| −0.60 | 0.661 | 0.928 | 1.025 | 0.319 |
| −0.40 | 1.588 | 1.784 | 1.494 | 0.598 |
| −0.20 | 2.033 | 1.357 | 1.352 | 1.289 |
| 0.00 | 0.687 | 0.377 | 1.035 | 1.135 |
| 0.20 | 0.055 | 0.038 | 0.178 | 1.131 |
| 0.40 | 0.002 | 0.002 | 0.011 | 0.081 |
| 0.60 | 0.000 | 0.000 | 0.000 | 0.000 |
| 0.80 | 0.000 | 0.000 | 0.000 | 0.000 |
| 1.00 | 0.000 | 0.000 | 0.000 | 0.000 |
| 1.20 | 0.000 | 0.000 | 0.000 | 0.000 |
| 1.40 | 0.000 | 0.000 | 0.000 | 0.000 |
| 1.60 | 0.002 | 0.003 | 0.001 | 0.001 |
| 1.80 | 0.069 | 0.108 | 0.033 | 0.033 |
| 2.00 | 0.207 | 0.325 | 0.144 | 0.180 |
| 2.20 | 0.338 | 0.530 | 0.343 | 0.502 |
| 2.40 | 0.269 | 0.419 | 0.412 | 0.641 |
| 2.60 | 0.220 | 0.347 | 0.252 | 0.349 |
| 2.80 | 0.130 | 0.196 | 0.074 | 0.075 |
| 3.00 | 0.025 | 0.037 | 0.011 | 0.009 |
| 3.20 | 0.000 | 0.000 | 0.000 | 0.000 |
| 3.40 | 0.000 | 0.000 | 0.000 | 0.000 |
| 3.60 | 0.000 | 0.000 | 0.000 | 0.000 |
| 3.80 | 0.000 | 0.000 | 0.000 | 0.000 |
| 4.00 | 0.000 | 0.000 | 0.000 | 0.000 |
| 4.20 | 0.000 | 0.000 | 0.000 | 0.000 |

### The hybrid's correction

A semilocal functional usually puts a crystal's filled levels too high and its gap too narrow. The effect of the hybrid HSE06 is found on a thin slab of 20 atoms cut on (001) and relaxed in PET-MAD, and on the crystal. Each is run in both functionals at one geometry, cutoff (500 eV) and mesh, so that those errors cancel. The slab gives the move of the valence top against the vacuum, and the crystal the change of the gap.

The thin slab in r²SCAN+rVV10, with its cycles, its levels at the two edges and its planar average:

```
       N       E                     dE             d eps       ncg     rms          rms(c)
DAV:   1    -0.225966371979E+03   -0.22597E+03   -0.10511E+01  2250   0.328E+01    0.378E+01
DAV:   2    -0.222973343925E+03    0.29930E+01   -0.23000E+01  1845   0.229E+01    0.189E+01
DAV:   3    -0.221542694051E+03    0.14306E+01   -0.29777E+00  1740   0.891E+00    0.112E+01
DAV:   4    -0.220529249881E+03    0.10134E+01   -0.59230E+00  1725   0.109E+01    0.254E+00
DAV:   5    -0.220506068933E+03    0.23181E-01   -0.31164E-01  1935   0.241E+00    0.757E+00
DAV:   6    -0.220528751101E+03   -0.22682E-01   -0.11869E-01  1830   0.159E+00    0.725E+00
DAV:   7    -0.220520348119E+03    0.84030E-02   -0.89861E-03  1995   0.643E-01    0.120E+01
DAV:   8    -0.220532326641E+03   -0.11979E-01   -0.63623E-01  2205   0.299E+00    0.908E+01
DAV:   9    -0.220458046639E+03    0.74280E-01   -0.29506E-01  2040   0.169E+00    0.302E+01
DAV:  10    -0.220449753436E+03    0.82932E-02   -0.15573E-01  2190   0.182E+00    0.932E+00
DAV:  11    -0.220435119640E+03    0.14634E-01   -0.39299E-02  2040   0.867E-01    0.385E+00
DAV:  12    -0.220428219078E+03    0.69006E-02   -0.45503E-03  1950   0.466E-01    0.264E+00
DAV:  13    -0.220422915161E+03    0.53039E-02   -0.47260E-03  1845   0.503E-01    0.307E+00
DAV:  14    -0.220420569521E+03    0.23456E-02   -0.31808E-03  1920   0.413E-01    0.452E+00
DAV:  15    -0.220419222417E+03    0.13471E-02   -0.55639E-03  1800   0.589E-01    0.513E+00
DAV:  16    -0.220420358630E+03   -0.11362E-02   -0.43355E-03  1860   0.378E-01    0.482E+00
DAV:  17    -0.220420628609E+03   -0.26998E-03   -0.12090E-03  1965   0.142E-01    0.303E+00
DAV:  18    -0.220420705317E+03   -0.76708E-04   -0.11811E-04  2010   0.802E-02    0.299E+00
DAV:  19    -0.220422012568E+03   -0.13073E-02   -0.43355E-04  1575   0.113E-01    0.243E+00
DAV:  20    -0.220422261569E+03   -0.24900E-03   -0.23627E-04  1995   0.593E-02    0.149E+00
DAV:  21    -0.220422811894E+03   -0.55032E-03   -0.65976E-05  1995   0.568E-02    0.105E+00
DAV:  22    -0.220422988262E+03   -0.17637E-03   -0.11149E-04  1920   0.661E-02    0.407E-01
DAV:  23    -0.220423073330E+03   -0.85069E-04   -0.29456E-05  1530   0.228E-02    0.234E-01
DAV:  24    -0.220423133932E+03   -0.60602E-04   -0.30140E-05  1455   0.221E-02    0.144E-01
DAV:  25    -0.220423260311E+03   -0.12638E-03   -0.48455E-06  1050   0.185E-02    0.147E-01
DAV:  26    -0.220423264391E+03   -0.40797E-05   -0.44571E-06  1035   0.127E-02
   1 F= -.22042326E+03 E0= -.22042326E+03  d E =-.716104E-27

 k-point     1 :       0.0000    0.0000    0.0000
  band No.  band energies     occupation 
     74      -3.3554      2.00000
     75      -3.2369      2.00000
     76      -3.2148      2.00000
     77      -1.1929      0.00000
     78      -1.1924      0.00000
     79      -0.5576      0.00000

 k-point     4 :       0.0000    0.3333    0.0000
  band No.  band energies     occupation 
     74      -3.4485      2.00000
     75      -3.3888      2.00000
     76      -3.3861      2.00000
     77      -1.3962      0.00000
     78      -1.3940      0.00000
     79      -1.0005      0.00000

−14.05 2.963; −13.55 2.963; −13.05 2.962; −12.55 2.962; −12.05 2.961; −11.55 2.961; −11.05 2.961; −10.55 2.961; −10.05 2.962; −9.55 2.961; −9.05 2.954; −8.55 2.906; −8.05 2.623; −7.55 1.095; −7.05 −3.832; −6.55 −8.437; −6.05 −1.610; −5.55 0.859; −5.05 −1.183; −4.55 −8.703; −4.05 −5.082; −3.55 −1.219; −3.05 −1.093; −2.55 −1.377; −2.05 −1.033; −1.55 −3.956; −1.05 −0.849; −0.55 −1.761; −0.05 −1.746; 0.45 −1.806; 0.95 −0.935; 1.45 −3.502; 1.95 −1.808; 2.45 −1.179; 2.95 −1.275; 3.45 −0.933; 3.95 −3.725; 4.45 −9.242; 4.95 −2.449; 5.45 0.853; 5.95 −0.838; 6.45 −7.380; 6.95 −5.630; 7.45 0.442; 7.95 2.479; 8.45 2.880; 8.95 2.950; 9.45 2.960; 9.95 2.962; 10.45 2.961; 10.95 2.961; 11.45 2.961; 11.95 2.961; 12.45 2.962; 12.95 2.962; 13.45 2.962; 13.95 2.963
```

The crystal in r²SCAN+rVV10:

```
       N       E                     dE             d eps       ncg     rms          rms(c)
DAV:   1    -0.221205852995E+03   -0.22121E+03   -0.35220E+00  1800   0.112E+01    0.361E+01
DAV:   2    -0.221157843855E+03    0.48009E-01   -0.52521E-01  2025   0.325E+00    0.856E+00
DAV:   3    -0.221155943519E+03    0.19003E-02   -0.27994E-02  1950   0.789E-01    0.570E+00
DAV:   4    -0.221153246651E+03    0.26969E-02   -0.15669E-02  2055   0.649E-01    0.257E+00
DAV:   5    -0.221152605412E+03    0.64124E-03   -0.23190E-03  2190   0.242E-01    0.135E+00
DAV:   6    -0.221152627856E+03   -0.22445E-04   -0.10453E-03  2130   0.137E-01    0.771E-01
DAV:   7    -0.221152618459E+03    0.93975E-05   -0.97102E-05  2115   0.462E-02    0.428E-01
DAV:   8    -0.221152592678E+03    0.25781E-04   -0.21372E-05  1485   0.355E-02    0.656E-02
DAV:   9    -0.221152581762E+03    0.10915E-04   -0.27577E-05  1605   0.358E-02    0.185E-02
DAV:  10    -0.221152588891E+03   -0.71285E-05   -0.10878E-05  1230   0.154E-02    0.102E-02
DAV:  11    -0.221152584448E+03    0.44432E-05   -0.18789E-06  1140   0.133E-02
   1 F= -.22115258E+03 E0= -.22115258E+03  d E =-.164953E-11

 k-point     1 :       0.0000    0.0000    0.0000
  band No.  band energies     occupation 
     74      -0.6936      2.00000
     75      -0.5714      2.00000
     76      -0.5550      2.00000
     77       1.3561      0.00000
     78       1.6690      0.00000
     79       2.0372      0.00000

 k-point     4 :       0.0000    0.3333    0.0000
  band No.  band energies     occupation 
     74      -0.7880      2.00000
     75      -0.7245      2.00000
     76      -0.7184      2.00000
     77       1.2295      0.00000
     78       1.4402      0.00000
     79       1.6998      0.00000
```

The thin slab in HSE06, with its cycles, its levels at the two edges and its planar average:

```
       N       E                     dE             d eps       ncg     rms          rms(c)
DAV:   1    -0.791224299372E+02   -0.79122E+02   -0.55906E+00  1680   0.134E+01    0.567E+00
DAV:   2    -0.791632360463E+02   -0.40806E-01   -0.53457E-01  1740   0.330E+00    0.414E+00
DAV:   3    -0.790953168078E+02    0.67919E-01   -0.55650E-01  1920   0.455E+00    0.170E+00
DAV:   4    -0.790922056827E+02    0.31111E-02   -0.53917E-02  1580   0.138E+00    0.137E+00
DAV:   5    -0.791290459616E+02   -0.36840E-01   -0.48472E-01  1800   0.499E+00    0.174E+00
DAV:   6    -0.790750998519E+02    0.53946E-01   -0.17636E-01  1800   0.339E+00    0.569E-01
DAV:   7    -0.790889085788E+02   -0.13809E-01   -0.62651E-02  1800   0.131E+00    0.101E+00
DAV:   8    -0.790895135126E+02   -0.60493E-03   -0.32711E-03  1840   0.243E-01    0.107E+00
DAV:   9    -0.790943124113E+02   -0.47989E-02   -0.31705E-03  2060   0.390E-01    0.127E+00
DAV:  10    -0.790831613439E+02    0.11151E-01   -0.12304E-02  1840   0.868E-01    0.788E-01
DAV:  11    -0.791017680003E+02   -0.18607E-01   -0.19278E-01  1840   0.310E+00    0.112E+00
DAV:  12    -0.791042609752E+02   -0.24930E-02   -0.17910E-02  1540   0.546E-01    0.122E+00
DAV:  13    -0.790997069418E+02    0.45540E-02   -0.54996E-04  1960   0.160E-01    0.111E+00
DAV:  14    -0.790995631833E+02    0.14376E-03   -0.89530E-05  1700   0.392E-02    0.108E+00
DAV:  15    -0.790844035782E+02    0.15160E-01   -0.17946E-02  1840   0.960E-01    0.612E-01
DAV:  16    -0.790824866250E+02    0.19170E-02   -0.94319E-03  1800   0.519E-01    0.343E-01
DAV:  17    -0.790822902763E+02    0.19635E-03   -0.16780E-03  1800   0.236E-01    0.237E-01
DAV:  18    -0.790825123126E+02   -0.22204E-03   -0.73330E-05  2080   0.390E-02    0.256E-01
DAV:  19    -0.790817513545E+02    0.76096E-03   -0.13162E-03  1800   0.253E-01    0.125E-01
DAV:  20    -0.790820032472E+02   -0.25189E-03   -0.50037E-03  1780   0.457E-01    0.141E-01
DAV:  21    -0.790824325653E+02   -0.42932E-03   -0.94240E-04  1800   0.149E-01    0.207E-01
DAV:  22    -0.790821443743E+02    0.28819E-03   -0.73610E-05  1740   0.685E-02    0.169E-01
DAV:  23    -0.790816736593E+02    0.47071E-03   -0.15270E-03  1760   0.272E-01    0.517E-02
DAV:  24    -0.790817699117E+02   -0.96252E-04   -0.10011E-04  1440   0.454E-02    0.420E-02
DAV:  25    -0.790818030792E+02   -0.33167E-04   -0.24409E-05  1720   0.338E-02    0.637E-02
DAV:  26    -0.790817749375E+02    0.28142E-04   -0.15074E-05  1580   0.323E-02    0.492E-02
DAV:  27    -0.790817642409E+02    0.10697E-04   -0.26078E-04  1700   0.111E-01    0.296E-02
DAV:  28    -0.790817829014E+02   -0.18660E-04   -0.51605E-05  1780   0.319E-02    0.388E-02
DAV:  29    -0.790817690050E+02    0.13896E-04   -0.62509E-06  1140   0.228E-02    0.293E-02
DAV:  30    -0.790817619541E+02    0.70509E-05   -0.32571E-05  1720   0.320E-02    0.881E-03
DAV:  31    -0.790817639848E+02   -0.20308E-05   -0.17544E-06   920   0.606E-03    0.683E-03
DAV:  32    -0.790817648943E+02   -0.90948E-06   -0.41568E-07   880   0.475E-03
   1 F= -.79081765E+02 E0= -.79081765E+02  d E =-.153086E-21

 k-point     1 :       0.0000    0.0000    0.0000
  band No.  band energies     occupation 
     74      -4.2786      2.00000
     75      -4.1732      2.00000
     76      -4.1467      2.00000
     77      -0.7527      0.00000
     78      -0.7524      0.00000
     79      -0.0757      0.00000

 k-point     4 :       0.0000    0.3333    0.0000
  band No.  band energies     occupation 
     74      -4.3796      2.00000
     75      -4.3217      2.00000
     76      -4.3124      2.00000
     77      -0.9814      0.00000
     78      -0.9796      0.00000
     79      -0.5757      0.00000

−14.05 2.944; −13.55 2.944; −13.05 2.944; −12.55 2.944; −12.05 2.943; −11.55 2.943; −11.05 2.943; −10.55 2.943; −10.05 2.943; −9.55 2.941; −9.05 2.933; −8.55 2.885; −8.05 2.605; −7.55 1.091; −7.05 −3.829; −6.55 −8.450; −6.05 −1.637; −5.55 0.810; −5.05 −1.219; −4.55 −8.734; −4.05 −5.109; −3.55 −1.248; −3.05 −1.108; −2.55 −1.337; −2.05 −0.944; −1.55 −3.845; −1.05 −0.737; −0.55 −1.670; −0.05 −1.678; 0.45 −1.722; 0.95 −0.825; 1.45 −3.389; 1.95 −1.712; 2.45 −1.128; 2.95 −1.282; 3.45 −0.962; 3.95 −3.752; 4.45 −9.274; 4.95 −2.482; 5.45 0.804; 5.95 −0.872; 6.45 −7.396; 6.95 −5.629; 7.45 0.442; 7.95 2.463; 8.45 2.859; 8.95 2.928; 9.45 2.940; 9.95 2.943; 10.45 2.943; 10.95 2.943; 11.45 2.943; 11.95 2.943; 12.45 2.944; 12.95 2.944; 13.45 2.944; 13.95 2.944
```

The crystal in HSE06:

```
       N       E                     dE             d eps       ncg     rms          rms(c)
DAV:   1    -0.792835024007E+02   -0.79284E+02   -0.50416E+00  1600   0.134E+01    0.560E+00
DAV:   2    -0.793222293211E+02   -0.38727E-01   -0.49427E-01  1660   0.337E+00    0.414E+00
DAV:   3    -0.792643594754E+02    0.57870E-01   -0.52331E-01  1880   0.470E+00    0.173E+00
DAV:   4    -0.792575497071E+02    0.68098E-02   -0.56151E-02  1540   0.146E+00    0.140E+00
DAV:   5    -0.793011803492E+02   -0.43631E-01   -0.51994E-01  1800   0.542E+00    0.188E+00
DAV:   6    -0.792383682344E+02    0.62812E-01   -0.17594E-01  1740   0.362E+00    0.567E-01
DAV:   7    -0.792520112108E+02   -0.13643E-01   -0.56499E-02  1820   0.125E+00    0.101E+00
DAV:   8    -0.792563335829E+02   -0.43224E-02   -0.71368E-03  1800   0.465E-01    0.124E+00
DAV:   9    -0.792547977821E+02    0.15358E-02   -0.40775E-04  1920   0.117E-01    0.104E+00
DAV:  10    -0.792486462417E+02    0.61515E-02   -0.57322E-03  1800   0.607E-01    0.649E-01
DAV:  11    -0.792465697176E+02    0.20765E-02   -0.56016E-03  1800   0.506E-01    0.325E-01
DAV:  12    -0.792464895072E+02    0.80210E-04   -0.14326E-03  1800   0.223E-01    0.211E-01
DAV:  13    -0.792464650351E+02    0.24472E-04   -0.22229E-04  1920   0.915E-02    0.171E-01
DAV:  14    -0.792465754278E+02   -0.11039E-03   -0.30471E-05  1880   0.432E-02    0.203E-01
DAV:  15    -0.792465263112E+02    0.49117E-04   -0.59369E-06  1320   0.234E-02    0.197E-01
DAV:  16    -0.792464745921E+02    0.51719E-04   -0.21062E-05  1800   0.210E-02    0.253E-01
DAV:  17    -0.792463612861E+02    0.11331E-03   -0.23352E-04  1800   0.112E-01    0.395E-01
DAV:  18    -0.792464125830E+02   -0.51297E-04   -0.41603E-05  1860   0.547E-02    0.582E-02
DAV:  19    -0.792463772112E+02    0.35372E-04   -0.30717E-05  1680   0.444E-02    0.843E-02
DAV:  20    -0.792463627772E+02    0.14434E-04   -0.41663E-05  1800   0.448E-02    0.670E-02
DAV:  21    -0.792463713187E+02   -0.85415E-05   -0.67850E-05  1800   0.583E-02    0.231E-02
DAV:  22    -0.792463812754E+02   -0.99566E-05   -0.17453E-05  1800   0.242E-02    0.342E-02
DAV:  23    -0.792463817945E+02   -0.51909E-06   -0.63018E-07   940   0.613E-03
   1 F= -.79246382E+02 E0= -.79246382E+02  d E =-.457780E-23

 k-point     1 :       0.0000    0.0000    0.0000
  band No.  band energies     occupation 
     74      -1.6276      2.00000
     75      -1.5195      2.00000
     76      -1.4993      2.00000
     77       1.7987      0.00000
     78       2.1194      0.00000
     79       2.5195      0.00000

 k-point     4 :       0.0000    0.3333    0.0000
  band No.  band energies     occupation 
     74      -1.7300      2.00000
     75      -1.6678      2.00000
     76      -1.6528      2.00000
     77       1.6473      0.00000
     78       1.8635      0.00000
     79       2.1472      0.00000
```

| eV | r²SCAN+rVV10 | HSE06 |
| --- | --- | --- |
| Slab (4×3×1): vacuum level | 2.962 | 2.944 |
| Slab: highest filled level | −3.215 | −4.147 |
| Slab: their difference | 6.177 | 7.091 |
| Crystal (4×3×1): highest filled level | −0.555 | −1.499 |
| Crystal: lowest empty level | 1.230 | 1.647 |
| Crystal: gap on that mesh | 1.785 | 3.146 |

HSE06 changes the ionisation energy by 7.091 − 6.177 = +0.914 eV, and the gap by +1.361 eV, to 3.17. The electron affinity therefore changes by −0.447 eV. These changes are applied to every face, which assumes that the thin slab's levels respond as the crystal's do. As a test, the thin slab's own gap goes from 1.819 to 3.166 eV, a change that differs from the crystal's by 0.014 eV. That is taken as the error of the shift, though it tests the gap and not the valence top alone.

### The alignment

| Face | Ionisation energy, r²SCAN+rVV10 (eV) | Electron affinity (eV) | Ionisation energy, shifted by HSE06 (eV) | Electron affinity (eV) |
| --- | --- | --- | --- | --- |
| (001) | 6.34 | 4.53 | 7.25 | 4.08 |
| (013) | 6.57 | 4.76 | 7.48 | 4.31 |
| (110) | 6.05 | 4.24 | 6.97 | 3.80 |

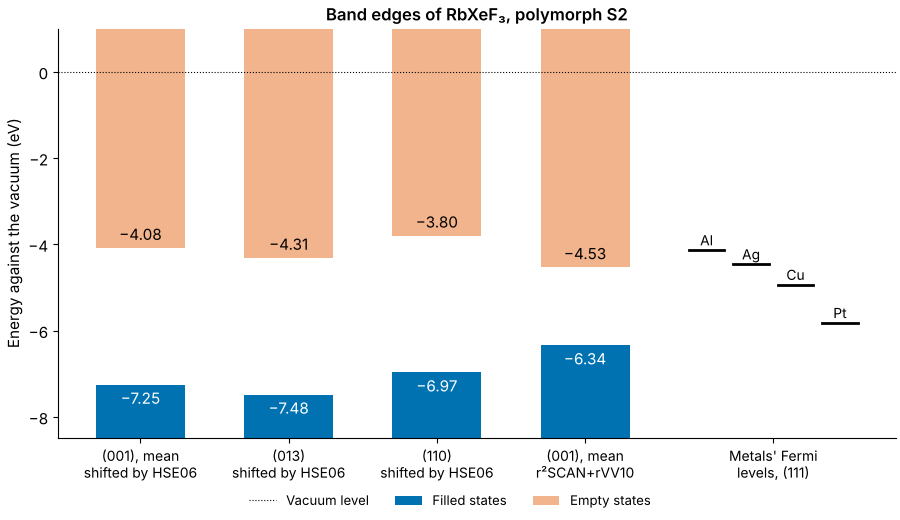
The band edges against the vacuum, face by face, beside the Fermi levels of metals as calculated in r²SCAN+rVV10. A mean is that of a slab's two unlike sides.

In r²SCAN+rVV10 the (001) slab has no state as much as 0.15 eV inside the crystal's gap, on its k-mesh.

By the Schottky–Mott rule a metal of work function Φ has a barrier of Φ less the affinity for electrons, and of the ionisation energy less Φ for holes. A negative barrier means that carriers spill in. Real interfaces have states of their own, which draw the barriers toward a common value. The metals' work functions come from (111) slabs, calculated in r²SCAN+rVV10 by the same method. For each, the Fermi level and the planar average were:

```
Al, 9 layers, 20×20×1 mesh

 E-fermi :   4.0038     XC(G=0):  -7.6679     alpha+bet : -9.9940

−14.64 8.146; −13.14 8.146; −11.64 8.032; −10.14 3.371; −8.64 −3.695; −7.14 −11.490; −5.64 3.044; −4.14 −6.661; −2.64 −9.401; −1.14 3.188; 0.36 −9.142; 1.86 −6.858; 3.36 3.047; 4.86 −11.383; 6.36 −4.547; 7.86 2.814; 9.36 −13.411; 10.86 7.278; 12.36 8.130; 13.86 8.147; 15.36 8.145
```

So Al has 8.146 − (4.004) = 4.14 eV.

```
Ag, 9 layers, 20×20×1 mesh

 E-fermi :   3.0705     XC(G=0):  -8.9833     alpha+bet : -6.3007

−15.12 7.538; −13.62 7.537; −12.12 7.489; −10.62 5.384; −9.12 −10.134; −7.62 −4.396; −6.12 2.654; −4.62 −13.264; −3.12 0.235; −1.62 −0.237; −0.12 −13.071; 1.38 2.918; 2.88 −5.026; 4.38 −9.917; 5.88 3.656; 7.38 −9.875; 8.88 −4.741; 10.38 3.585; 11.88 7.450; 13.38 7.536; 14.88 7.538
```

So Ag has 7.538 − (3.070) = 4.47 eV.

```
Cu, 10 layers, 22×22×1 mesh

 E-fermi :   1.7365     XC(G=0):  -9.4817     alpha+bet : -7.3724

−14.81 6.679; −13.31 6.674; −11.81 6.627; −10.31 4.255; −8.81 −5.879; −7.31 −8.695; −5.81 −1.137; −4.31 0.255; −2.81 −7.567; −1.31 −7.301; 0.19 0.661; 1.69 −1.623; 3.19 −9.003; 4.69 −5.147; 6.19 1.355; 7.69 −3.765; 9.19 −9.046; 10.69 5.743; 12.19 6.656; 13.69 6.675; 15.19 6.680
```

So Cu has 6.679 − (1.736) = 4.94 eV.

```
Pt, 9 layers, 20×20×1 mesh

 E-fermi :   4.3449     XC(G=0): -10.1580     alpha+bet : -9.2344

−14.69 10.172; −13.19 10.170; −11.69 10.127; −10.19 6.765; −8.69 −10.223; −7.19 −10.721; −5.69 3.965; −4.19 −12.144; −2.69 −10.215; −1.19 3.995; 0.31 −12.902; 1.81 −9.117; 3.31 3.831; 4.81 −13.684; 6.31 −8.427; 7.81 4.113; 9.31 −14.334; 10.81 9.616; 12.31 10.164; 13.81 10.171; 15.31 10.172
```

So Pt has 10.172 − (4.345) = 5.83 eV.

The barriers are those on (001), as the mean of its two sides, in the HSE06-shifted levels, whose ionisation energy is 7.25 eV and affinity 4.08 eV. Another face's differ as its edges do.

| Metal | Φ on (111) (eV) | Barrier for electrons (eV) | Barrier for holes (eV) |
| --- | --- | --- | --- |
| Al | 4.14 | 0.06 | 3.11 |
| Ag | 4.47 | 0.39 | 2.79 |
| Cu | 4.94 | 0.86 | 2.31 |
| Pt | 5.83 | 1.74 | 1.43 |



### Result

On (001), the lowest of the faces that give band edges in DFT, the ionisation energy is 7.25 ± 0.06 eV and the electron affinity 4.08 ± 0.06 eV in the HSE06-shifted levels, with a gap of 3.17 eV. These are the means of its two unlike sides. The error in eV is 0.005 for the inner cores' scatter, 0.005 for the field inside, 0.057 for the last step of the relaxation, 0.007 for the mesh and 0.014 for the hybrid's shift, which combine as √(0.005² + 0.005² + 0.057² + 0.007² + 0.014²) = 0.060, and leaves out the functional's own. In r²SCAN+rVV10 they are 6.34 and 4.53 eV, which shows how much the functional matters. In the HSE06-shifted levels they are 7.48 and 4.31 eV on (013) and 6.97 and 3.80 eV on (110).

By the Schottky–Mott rule, which ignores the interface's own states, the barrier for electrons from Al is 0.06 eV, and that for holes from Pt is 1.43 eV. Water's redox levels weren't simulated, so nothing is claimed about splitting it.

### Limits

The faces are clean and in vacuum. Water, adsorbates or another termination add dipoles, which would move these levels. Spin–orbit coupling is left out, and would move an edge that lies on a heavy element.

## Adsorption of small molecules on RbXeF₃, polymorph S2

### Set-up

The slabs are cut from polymorph S2, as DFT relaxed it. Its indices are those of the surface energies.

The adsorption energy is E = E_both − E_slab − E_molecule, which is negative where the molecule binds. It bears on how the crystal takes to air, and on its use as a sensor or a catalyst.

The face is (001), on its best cut. It is the upper side of the (001) slab, whose other side differs and isn't searched. It is in a slab of 40 atoms whose surface cell is 7.81 by 6.88 Å at 90.0°, with one molecule in it. The sites are searched in PET-MAD, an open machine-learned potential trained on r²SCAN, with the D3 dispersion correction added. In each try the molecule is turned at random, lowered at a random place until it touches, and relaxed together with 14 of the slab's atoms. Those over 4 Å under the top are held. Water is also started split, as OH and H. A molecule counts as split if its own bonds have changed. After each try the molecule is taken away and the face relaxed again. If that lies over 0.05 eV under the clean face, the molecule has also set off a change of the face, and E_slab is the changed face's energy. A try doesn't count if it gains over 6 eV, if it only swaps an H with the slab, or if the molecule or a piece of it ends over 4.5 Å from the slab.

### The search

PET-MAD returned −120.5779 eV for the clean slab, and the following for the molecules alone.

| Molecule | Energy (eV) | Bonds (Å) |
| --- | --- | --- |
| H₂O | −15.3019 | O–H 0.96, O–H 0.96 |
| CO₂ | −24.7570 | C–O 1.16, C–O 1.16 |
| CO | −16.0395 | O–C 1.13 |
| NH₃ | −20.7768 | N–H 1.01, N–H 1.01, N–H 1.01 |

#### H₂O

The contacts are the shortest distance from each of the molecule's elements to the slab, and name the molecule's atom first. The height is its mean above the face's outermost atom.

| Started | Ended | Energy (eV) | E_slab (eV) | Adsorption energy (eV) | Its bonds (Å) | Closest contacts (Å) | Height (Å) | Face's largest move (Å) | Counts |
| --- | --- | --- | --- | --- | --- | --- | --- | --- | --- |
| split | split | −137.0330 | −120.5779 | −1.153 | none | H–F 0.98, O–Xe 1.98 | −1.01 | 3.28 | yes |
| split | split | −137.0275 | −120.5779 | −1.148 | O–H 1.02 | H–F 1.02, O–Xe 1.99 | 0.22 | 2.12 | yes |
| split | split | −136.5375 | −120.5779 | −0.658 | O–H 0.98 | H–F 0.96, O–Xe 2.02 | −0.05 | 2.61 | yes |
| whole | whole | −136.4424 | −120.5779 | −0.563 | O–H 0.96, O–H 0.96 | H–F 2.03, O–F 2.80 | 1.18 | 1.14 | yes |
| whole | whole | −136.4420 | −120.5779 | −0.562 | O–H 0.96, O–H 0.96 | H–F 2.00, O–F 2.77 | 1.14 | 1.11 | yes |
| whole | whole | −136.4399 | −120.5779 | −0.560 | O–H 0.96, O–H 0.96 | H–F 1.97, O–F 2.75 | 1.12 | 1.06 | yes |
| whole | whole | −136.4395 | −120.5779 | −0.560 | O–H 0.96, O–H 0.96 | H–F 2.05, O–F 2.78 | 1.14 | 1.10 | yes |
| split | whole | −136.4324 | −120.5779 | −0.553 | O–H 0.96, O–H 0.96 | H–F 2.16, O–F 2.80 | 1.16 | 0.96 | yes |
| whole | whole | −136.4283 | −120.5779 | −0.549 | O–H 0.96, O–H 0.96 | H–F 2.02, O–F 2.82 | 1.51 | 0.35 | yes |
| whole | whole | −136.4221 | −120.5779 | −0.542 | O–H 0.96, O–H 0.96 | H–F 2.05, O–F 2.81 | 1.38 | 0.42 | yes |
| whole | whole | −136.4158 | −120.5779 | −0.536 | O–H 0.96, O–H 0.96 | H–F 2.02, O–F 2.82 | 1.53 | 0.44 | yes |
| whole | whole | −136.4140 | −120.5779 | −0.534 | O–H 0.96, O–H 0.96 | H–F 2.01, O–F 2.80 | 1.46 | 0.28 | yes |
| split | whole | −136.4140 | −120.5779 | −0.534 | O–H 0.96, O–H 0.96 | H–F 2.03, O–F 2.81 | 1.54 | 0.28 | yes |
| split | split | −136.4136 | −120.5779 | −0.534 | O–H 0.99 | H–F 1.02, O–Xe 2.03 | 0.14 | 1.48 | yes |
| split | whole | −136.4130 | −120.5779 | −0.533 | O–H 0.96, O–H 0.96 | H–F 2.09, O–F 2.80 | 1.40 | 0.40 | yes |
| whole | whole | −136.3357 | −120.5779 | −0.456 | O–H 0.96, O–H 0.97 | H–F 1.92, O–F 2.74 | 2.09 | 0.33 | yes |
| whole | whole | −136.2987 | −120.5779 | −0.419 | O–H 0.96, O–H 0.97 | H–F 1.86, O–F 2.73 | 2.38 | 0.10 | yes |
| whole | whole | −136.2967 | −120.5779 | −0.417 | O–H 0.96, O–H 0.97 | H–F 1.87, O–F 2.71 | 2.49 | 0.16 | yes |
| whole | whole | −136.2477 | −120.5779 | −0.368 | O–H 0.96, O–H 0.96 | H–F 1.98, O–F 2.89 | 1.96 | 0.09 | yes |
| whole | whole | −136.1831 | −120.5779 | −0.303 | O–H 0.96, O–H 0.96 | H–F 2.87, O–Xe 3.33 | 2.58 | 0.14 | yes |
| whole | whole | −136.1724 | −120.5779 | −0.293 | O–H 0.96, O–H 0.96 | O–Xe 3.25, H–F 3.26 | 2.70 | 0.20 | yes |
| split | whole | −136.1663 | −120.5779 | −0.287 | O–H 0.96, O–H 1.02 | H–F 1.46, O–F 2.45 | −0.18 | 2.04 | yes |
| split | whole | −136.1238 | −120.5779 | −0.244 | O–H 0.96, O–H 1.01 | H–F 1.49, O–F 2.47 | 0.15 | 1.92 | yes |
| split | split | −136.1021 | −120.5779 | −0.222 | O–H 1.00 | H–F 0.95, O–F 1.43 | −0.85 | 3.09 | yes |
| split | whole | −136.1002 | −120.5779 | −0.220 | O–H 0.96, O–H 1.00 | H–F 1.51, O–F 2.49 | 0.56 | 1.62 | yes |
| split | split | −135.3221 | −120.5779 | 0.558 | O–H 1.15 | H–F 1.01, O–F 1.47 | −0.55 | 2.69 | yes, though still falling |
| split | split | −132.0876 | −120.5779 | 3.792 | O–H 1.05 | H–Xe 1.70, O–Xe 2.52 | 1.67 | 0.50 | yes, though still falling |
| split | split | −129.2386 | −120.5779 | 6.641 | O–H 0.98 | H–F 2.10, O–F 2.76 | 1.73 | 0.65 | yes, though still falling |

#### CO₂

| Started | Ended | Energy (eV) | E_slab (eV) | Adsorption energy (eV) | Its bonds (Å) | Closest contacts (Å) | Height (Å) | Face's largest move (Å) | Counts |
| --- | --- | --- | --- | --- | --- | --- | --- | --- | --- |
| whole | whole | −145.8583 | −120.5779 | −0.523 | C–O 1.16, C–O 1.16 | C–F 2.83, O–F 2.95 | 2.03 | 0.49 | yes |
| whole | whole | −145.8419 | −120.5779 | −0.507 | C–O 1.16, C–O 1.16 | O–F 3.00, C–F 3.18 | 2.31 | 0.15 | yes |
| whole | whole | −145.8195 | −120.5779 | −0.485 | C–O 1.16, C–O 1.16 | C–F 2.68, O–F 2.89 | 2.20 | 1.22 | yes |
| whole | whole | −145.8134 | −120.5779 | −0.479 | C–O 1.16, C–O 1.16 | C–F 2.80, O–F 2.93 | 2.27 | 0.86 | yes |
| whole | whole | −145.7998 | −120.5779 | −0.465 | C–O 1.16, C–O 1.16 | C–F 2.73, O–F 2.89 | 2.43 | 0.30 | yes |
| whole | whole | −145.7981 | −120.5779 | −0.463 | C–O 1.16, C–O 1.16 | C–F 2.77, O–F 2.93 | 2.59 | 0.24 | yes |
| whole | whole | −145.7917 | −120.5779 | −0.457 | C–O 1.16, C–O 1.16 | C–F 2.82, O–F 2.91 | 2.61 | 0.27 | yes |
| whole | whole | −145.7893 | −120.5779 | −0.454 | C–O 1.16, C–O 1.16 | C–F 2.77, O–F 2.99 | 2.36 | 0.12 | yes |
| whole | whole | −145.7787 | −120.5779 | −0.444 | C–O 1.16, C–O 1.16 | C–F 2.86, O–F 3.08 | 2.83 | 0.19 | yes |
| whole | whole | −145.7722 | −120.5779 | −0.437 | C–O 1.16, C–O 1.16 | O–F 3.29, C–F 3.34 | 3.13 | 0.25 | yes |
| whole | whole | −145.7646 | −120.5779 | −0.430 | C–O 1.16, C–O 1.16 | C–F 2.89, O–F 3.06 | 2.77 | 0.20 | yes |
| whole | whole | −145.7553 | −120.5779 | −0.420 | C–O 1.16, C–O 1.16 | C–F 2.88, O–F 3.08 | 2.71 | 0.16 | yes |
| whole | whole | −145.7341 | −120.5779 | −0.399 | C–O 1.16, C–O 1.16 | O–Xe 3.40, C–Xe 3.71 | 3.30 | 0.13 | yes |
| whole | whole | −145.7334 | −120.5779 | −0.399 | C–O 1.16, C–O 1.16 | O–Xe 3.53, C–Xe 3.61 | 3.18 | 0.10 | yes |

#### CO

| Started | Ended | Energy (eV) | E_slab (eV) | Adsorption energy (eV) | Its bonds (Å) | Closest contacts (Å) | Height (Å) | Face's largest move (Å) | Counts |
| --- | --- | --- | --- | --- | --- | --- | --- | --- | --- |
| whole | whole | −136.8941 | −120.5779 | −0.277 | O–C 1.13 | O–F 3.06, C–F 3.27 | 2.33 | 0.15 | yes |
| whole | whole | −136.8858 | −120.5779 | −0.268 | O–C 1.13 | C–F 3.08, O–F 3.12 | 2.54 | 0.11 | yes |
| whole | whole | −136.8823 | −120.5779 | −0.265 | O–C 1.13 | C–F 3.03, O–F 3.04 | 2.54 | 0.10 | yes |
| whole | whole | −136.8821 | −120.5779 | −0.265 | O–C 1.13 | C–F 3.03, O–F 3.13 | 2.55 | 0.08 | yes |
| whole | whole | −136.8767 | −120.5779 | −0.259 | O–C 1.13 | C–F 3.17, O–F 3.28 | 2.68 | 0.10 | yes |
| whole | whole | −136.8728 | −120.5779 | −0.255 | O–C 1.13 | C–F 2.90, O–F 3.21 | 2.53 | 0.22 | yes |
| whole | whole | −136.8718 | −120.5779 | −0.255 | O–C 1.13 | C–F 2.90, O–F 3.10 | 2.70 | 0.18 | yes |
| whole | whole | −136.8712 | −120.5779 | −0.254 | O–C 1.13 | C–F 2.95, O–F 3.09 | 2.55 | 0.23 | yes |
| whole | whole | −136.8592 | −120.5779 | −0.242 | O–C 1.13 | C–F 3.10, O–F 3.17 | 2.83 | 0.07 | yes |
| whole | whole | −136.8589 | −120.5779 | −0.242 | O–C 1.13 | C–Xe 3.66, O–Xe 3.92 | 3.32 | 0.08 | yes |
| whole | whole | −136.8565 | −120.5779 | −0.239 | O–C 1.13 | C–F 3.00, O–F 3.14 | 2.59 | 0.05 | yes |
| whole | whole | −136.8563 | −120.5779 | −0.239 | O–C 1.13 | C–F 2.88, O–F 3.07 | 2.68 | 0.13 | yes |
| whole | whole | −136.8525 | −120.5779 | −0.235 | O–C 1.13 | C–F 2.94, O–F 3.08 | 2.85 | 0.08 | yes |
| whole | whole | −136.8221 | −120.5779 | −0.205 | O–C 1.13 | C–Xe 3.61, O–Xe 3.70 | 3.16 | 0.12 | yes |

#### NH₃

| Started | Ended | Energy (eV) | E_slab (eV) | Adsorption energy (eV) | Its bonds (Å) | Closest contacts (Å) | Height (Å) | Face's largest move (Å) | Counts |
| --- | --- | --- | --- | --- | --- | --- | --- | --- | --- |
| whole | whole | −141.8664 | −120.5779 | −0.512 | N–H 1.01, N–H 1.01, N–H 1.01 | H–F 2.19, N–F 2.95 | 1.89 | 0.59 | yes |
| whole | whole | −141.8647 | −120.5779 | −0.510 | N–H 1.01, N–H 1.01, N–H 1.01 | H–F 2.14, N–F 2.95 | 2.03 | 0.39 | yes |
| whole | whole | −141.8643 | −120.5779 | −0.510 | N–H 1.01, N–H 1.01, N–H 1.01 | H–F 2.18, N–F 2.95 | 2.01 | 0.47 | yes |
| whole | whole | −141.8629 | −120.5779 | −0.508 | N–H 1.01, N–H 1.01, N–H 1.01 | H–F 2.21, N–F 2.98 | 1.99 | 0.56 | yes |
| whole | whole | −141.8618 | −120.5779 | −0.507 | N–H 1.01, N–H 1.01, N–H 1.01 | H–F 2.16, N–F 2.94 | 1.95 | 0.38 | yes |
| whole | whole | −141.8503 | −120.5779 | −0.496 | N–H 1.01, N–H 1.01, N–H 1.01 | H–F 2.25, N–F 3.03 | 1.94 | 0.26 | yes |
| whole | whole | −141.8150 | −120.5779 | −0.460 | N–H 1.01, N–H 1.01, N–H 1.01 | H–F 2.32, N–F 3.10 | 1.92 | 0.39 | yes |
| whole | whole | −141.7802 | −120.5779 | −0.426 | N–H 1.01, N–H 1.01, N–H 1.01 | H–F 2.09, N–F 2.92 | 2.45 | 0.34 | yes |
| whole | whole | −141.7370 | −120.5779 | −0.382 | N–H 1.01, N–H 1.01, N–H 1.01 | H–F 2.17, N–F 2.98 | 2.90 | 0.10 | yes |
| whole | whole | −141.7118 | −120.5779 | −0.357 | N–H 1.01, N–H 1.01, N–H 1.01 | H–F 3.04, N–Xe 3.41 | 2.86 | 0.17 | yes |
| whole | whole | −141.6872 | −120.5779 | −0.333 | N–H 1.01, N–H 1.01, N–H 1.01 | H–F 2.21, N–F 3.02 | 2.71 | 0.14 | yes |
| whole | whole | −141.6643 | −120.5779 | −0.310 | N–H 1.01, N–H 1.01, N–H 1.01 | H–F 2.23, N–F 3.17 | 2.53 | 0.08 | yes |
| whole | whole | −141.6636 | −120.5779 | −0.309 | N–H 1.01, N–H 1.01, N–H 1.01 | H–F 2.13, N–F 3.10 | 2.57 | 0.44 | yes |
| whole | whole | −141.6437 | −120.5779 | −0.289 | N–H 1.01, N–H 1.01, N–H 1.01 | H–F 2.27, N–F 3.15 | 2.58 | 0.13 | yes |

For the most strongly bound try, H₂O, split, E = −137.0330 − (−120.5779) − (−15.3019) = −1.153 eV.

### The check in DFT

These lowest tries are run as they are in r²SCAN+rVV10, with a dipole correction, a 600 eV cutoff and a 2×2×1 mesh. Forces remain, since DFT relaxes nothing here and the held atoms never moved. For the clean slab VASP printed:

```
       N       E                     dE             d eps       ncg     rms          rms(c)
DAV:   1    -0.451120172085E+03   -0.45112E+03   -0.25580E+01  2610   0.284E+01    0.571E+01
DAV:   2    -0.513071436646E+03   -0.61951E+02   -0.22906E+02  2670   0.549E+01    0.733E+01
DAV:   3    -0.573219892339E+03   -0.60148E+02   -0.26081E+03  2610   0.484E+01    0.752E+01
DAV:   4    -0.464348753903E+03    0.10887E+03   -0.82415E+02  2595   0.540E+01    0.268E+01
DAV:   5    -0.445708248877E+03    0.18641E+02   -0.38248E+01  2355   0.314E+01    0.128E+01
DAV:   6    -0.442718327787E+03    0.29899E+01   -0.10500E+01  2460   0.162E+01    0.841E+00
DAV:   7    -0.442330518042E+03    0.38781E+00   -0.11713E+00  2385   0.447E+00    0.133E+01
DAV:   8    -0.442407625196E+03   -0.77107E-01   -0.20259E-01  2505   0.233E+00    0.124E+01
DAV:   9    -0.442255714186E+03    0.15191E+00   -0.48739E-02  2355   0.112E+00    0.109E+01
DAV:  10    -0.441637380698E+03    0.61833E+00   -0.41098E-01  2625   0.404E+00    0.651E+00
DAV:  11    -0.441132054521E+03    0.50533E+00   -0.55134E-01  2400   0.372E+00    0.209E+00
DAV:  12    -0.440944786862E+03    0.18727E+00   -0.30306E-01  2460   0.229E+00    0.134E+00
DAV:  13    -0.440946911147E+03   -0.21243E-02   -0.50777E-02  2295   0.132E+00    0.980E-01
DAV:  14    -0.440943794737E+03    0.31164E-02   -0.77503E-02  2370   0.170E+00    0.338E+00
DAV:  15    -0.440912762409E+03    0.31032E-01   -0.26834E-02  2220   0.932E-01    0.243E+00
DAV:  16    -0.440869504133E+03    0.43258E-01   -0.41313E-02  2400   0.986E-01    0.396E-01
DAV:  17    -0.440860246635E+03    0.92575E-02   -0.23468E-02  2250   0.881E-01    0.477E-01
DAV:  18    -0.440862001603E+03   -0.17550E-02   -0.15959E-02  2490   0.694E-01    0.762E-01
DAV:  19    -0.440861657140E+03    0.34446E-03   -0.37689E-03  2385   0.273E-01    0.115E+00
DAV:  20    -0.440857805347E+03    0.38518E-02   -0.10898E-03  2385   0.224E-01    0.103E+00
DAV:  21    -0.440852789789E+03    0.50156E-02   -0.21760E-03  2250   0.246E-01    0.817E-01
DAV:  22    -0.440851135908E+03    0.16539E-02   -0.11195E-03  2355   0.146E-01    0.573E-01
DAV:  23    -0.440849771531E+03    0.13644E-02   -0.21040E-04  2040   0.860E-02    0.415E-01
DAV:  24    -0.440845884457E+03    0.38871E-02   -0.12588E-03  2340   0.256E-01    0.242E-01
DAV:  25    -0.440844663678E+03    0.12208E-02   -0.82608E-04  2400   0.120E-01    0.163E-01
DAV:  26    -0.440844841510E+03   -0.17783E-03   -0.15954E-04  1830   0.473E-02    0.180E-01
DAV:  27    -0.440844692597E+03    0.14891E-03   -0.10168E-05  1200   0.266E-02    0.171E-01
DAV:  28    -0.440841780129E+03    0.29125E-02   -0.80496E-04  2355   0.247E-01    0.112E-01
DAV:  29    -0.440840623399E+03    0.11567E-02   -0.61078E-04  2325   0.146E-01    0.867E-02
DAV:  30    -0.440840564178E+03    0.59221E-04   -0.23414E-04  1935   0.533E-02    0.952E-02
DAV:  31    -0.440840332583E+03    0.23160E-03   -0.82544E-06  1170   0.348E-02    0.104E-01
DAV:  32    -0.440838592283E+03    0.17403E-02   -0.48095E-04  2115   0.244E-01    0.256E-01
DAV:  33    -0.440837574819E+03    0.10175E-02   -0.79094E-04  2445   0.192E-01    0.261E-01
DAV:  34    -0.440837153887E+03    0.42093E-03   -0.36980E-04  2100   0.986E-02    0.286E-01
DAV:  35    -0.440836820728E+03    0.33316E-03   -0.16240E-04  1635   0.938E-02    0.190E-01
DAV:  36    -0.440836586527E+03    0.23420E-03   -0.27681E-04  1995   0.968E-02    0.101E-01
DAV:  37    -0.440836232334E+03    0.35419E-03   -0.31174E-04  1965   0.156E-01    0.505E-02
DAV:  38    -0.440836055493E+03    0.17684E-03   -0.59140E-04  2355   0.154E-01    0.124E-01
DAV:  39    -0.440835976573E+03    0.78920E-04   -0.27159E-04  2070   0.678E-02    0.126E-01
DAV:  40    -0.440835977112E+03   -0.53920E-06   -0.45876E-05  1410   0.290E-02
   1 F= -.44083598E+03 E0= -.44083598E+03  d E =-.264226E-20

  FREE ENERGIE OF THE ION-ELECTRON SYSTEM (eV)
  ---------------------------------------------------
  free  energy   TOTEN  =      -440.83597711 eV

  energy  without entropy=     -440.83597711  energy(sigma->0) =     -440.83597711

 dipolmoment           0.000000      0.000000      0.039412 electrons x Angstroem
```

With H₂O, split:

```
       N       E                     dE             d eps       ncg     rms          rms(c)
DAV:   1    -0.456642256246E+03   -0.45664E+03   -0.52136E-04  2175   0.130E-01    0.148E-01
DAV:   2    -0.456642257669E+03   -0.14231E-05   -0.22621E-05  1290   0.256E-02    0.140E-01
DAV:   3    -0.456642242049E+03    0.15620E-04   -0.10131E-05  1260   0.164E-02    0.133E-01
DAV:   4    -0.456642280699E+03   -0.38650E-04   -0.27062E-04  1665   0.994E-02    0.714E-02
DAV:   5    -0.456642258426E+03    0.22272E-04   -0.46213E-05  1320   0.594E-02
   1 F= -.45664226E+03 E0= -.45664226E+03  d E =-.844494E-31

  FREE ENERGIE OF THE ION-ELECTRON SYSTEM (eV)
  ---------------------------------------------------
  free  energy   TOTEN  =      -456.64225843 eV

  energy  without entropy=     -456.64225843  energy(sigma->0) =     -456.64225843

 dipolmoment           0.000000      0.000000      0.859388 electrons x Angstroem

 POSITION                                       TOTAL-FORCE (eV/Angst)
 -----------------------------------------------------------------------------------
      5.98449      1.37050     22.01459        -0.009603      0.073845      0.069099
      4.95270      3.20508     23.27262        -0.136692      0.120111      0.096913
      6.10807      2.66271     22.44437         0.046579      0.057692     -0.262133
      0.00000      4.87078      8.13300        -0.004514      0.064738     -0.037196
      0.00000      2.00843      8.13300        -0.004393     -0.064184     -0.038918
      1.95222      5.45715     10.32732        -0.000127     -0.019193     -0.009072
      1.95222      1.42207     10.32732        -0.000213      0.020444     -0.009300
      0.00000      4.85619     12.56746         0.000110      0.026786     -0.022852
      0.00000      2.02302     12.56746         0.000019     -0.029075     -0.023303
      0.00000      5.15179     15.37193        -0.048581     -0.014875      0.000057
      0.00000      1.72743     15.37193        -0.026435     -0.006851     -0.063395
      1.94118      5.20959     18.59612         0.003990      0.020454     -0.174526
      1.93600      1.73696     18.55752         0.021038     -0.007384     -0.169460
      1.87552      5.54200     21.56588         0.002614     -0.264521     -0.085321
      1.86771      1.48691     21.55920         0.016640      0.230105     -0.063972
      3.90445      4.87078      8.13300        -0.004619      0.064917     -0.038823
      3.90445      2.00843      8.13300        -0.004633     -0.064285     -0.040061
      5.85667      5.45715     10.32732         0.000433     -0.019505     -0.011301
      5.85667      1.42207     10.32732         0.000467      0.020126     -0.010964
      3.90445      4.85619     12.56746         0.000465      0.025198     -0.022252
      3.90445      2.02302     12.56746         0.000719     -0.027653     -0.023692
      3.90445      5.15179     15.37193         0.048412     -0.018581     -0.001709
      3.90445      1.72743     15.37193         0.025838     -0.004192     -0.064960
      5.81573      5.06514     18.94242        -0.025348      0.119582     -0.215231
      5.84353      1.64998     18.52729        -0.014591     -0.030181     -0.212758
      4.15996      3.68038     23.58647         0.116461     -0.101003     -0.060883
      5.89044      0.41914     21.62696        -0.002532     -0.032092     -0.041532
      1.95222      3.43961     14.38951         0.007113     -0.001599     -0.048242
      1.95222      0.00000     16.32807         0.015886     -0.007786      0.142521
      0.04609      3.41891     17.58447        -0.007826     -0.009455      0.213967
      0.09028      0.11259     19.70918        -0.016674     -0.002153      0.124645
      5.85667      3.43961     14.38951        -0.010607     -0.016739     -0.034209
      5.85667      0.00000     16.32807        -0.024563      0.057908      0.122613
      3.83085      3.41937     17.60084         0.017601     -0.015154      0.192531
      3.77772      0.12623     19.79837         0.011862     -0.013197      0.095468
      0.00000      0.00000      8.14090         0.000450     -0.000135      0.160646
      1.95222      3.43961     10.30432         0.000467     -0.000602      0.011500
      0.00000      0.00000     12.69338         0.002761      0.005039     -0.022675
      1.88215      3.51568     21.53404        -0.031156      0.014254      0.103767
      3.90445      0.00000      8.14090         0.000276     -0.000080      0.160586
      5.85667      3.43961     10.30432        -0.000025     -0.000545      0.011286
      3.90445      0.00000     12.69338        -0.002383      0.005275     -0.017622
      5.92417      3.79976     20.83889         0.035315     -0.155452      0.320766
 -----------------------------------------------------------------------------------
    total drift:                               -0.010815     -0.000949     -0.044760
```

For H₂O alone:

```
  FREE ENERGIE OF THE ION-ELECTRON SYSTEM (eV)
  ---------------------------------------------------
  free  energy   TOTEN  =       -15.06444121 eV

  energy  without entropy=      -15.06444121  energy(sigma->0) =      -15.06444121
```

So E = −456.6423 − (−440.8360) − (−15.0644) = −0.742 eV, against PET-MAD's −1.153. The largest force on the molecule's atoms is 0.27 eV/Å.

With H₂O:

```
       N       E                     dE             d eps       ncg     rms          rms(c)
DAV:   1    -0.471502277314E+03   -0.47150E+03   -0.30233E+01  2625   0.320E+01    0.539E+01
DAV:   2    -0.671666997421E+03   -0.20016E+03   -0.68837E+02  2730   0.693E+01    0.124E+02
DAV:   3    -0.483462403071E+03    0.18820E+03   -0.21245E+03  2610   0.487E+01    0.478E+01
DAV:   4    -0.485949962788E+03   -0.24876E+01   -0.41152E+02  2505   0.485E+01    0.247E+01
DAV:   5    -0.470157298140E+03    0.15793E+02   -0.83021E+01  2505   0.280E+01    0.178E+01
DAV:   6    -0.467187932427E+03    0.29694E+01   -0.28056E+01  2520   0.147E+01    0.196E+01
DAV:   7    -0.465068447790E+03    0.21195E+01   -0.55839E+01  2595   0.862E+00    0.233E+01
DAV:   8    -0.460858227353E+03    0.42102E+01   -0.40919E+01  2400   0.645E+00    0.138E+01
DAV:   9    -0.459567252215E+03    0.12910E+01   -0.12238E+00  2220   0.489E+00    0.118E+01
DAV:  10    -0.458455021293E+03    0.11122E+01   -0.10222E+00  2445   0.509E+00    0.939E+00
DAV:  11    -0.457890528566E+03    0.56449E+00   -0.41207E-01  2580   0.325E+00    0.613E+00
DAV:  12    -0.457417728706E+03    0.47280E+00   -0.34702E-01  2565   0.350E+00    0.427E+00
DAV:  13    -0.457072166890E+03    0.34556E+00   -0.38001E-01  2610   0.346E+00    0.312E+00
DAV:  14    -0.456809054714E+03    0.26311E+00   -0.29296E-01  2385   0.312E+00    0.237E+00
DAV:  15    -0.456706819444E+03    0.10224E+00   -0.15828E-01  2385   0.210E+00    0.196E+00
DAV:  16    -0.456633392948E+03    0.73426E-01   -0.74711E-02  2280   0.146E+00    0.139E+00
DAV:  17    -0.456574060792E+03    0.59332E-01   -0.41063E-02  2250   0.972E-01    0.717E-01
DAV:  18    -0.456535923515E+03    0.38137E-01   -0.17218E-02  2490   0.639E-01    0.691E-01
DAV:  19    -0.456527158140E+03    0.87654E-02   -0.68501E-03  2295   0.291E-01    0.726E-01
DAV:  20    -0.456520702697E+03    0.64554E-02   -0.47448E-03  2205   0.355E-01    0.486E-01
DAV:  21    -0.456514905607E+03    0.57971E-02   -0.85118E-03  2265   0.441E-01    0.364E-01
DAV:  22    -0.456495879762E+03    0.19026E-01   -0.52811E-03  2400   0.403E-01    0.580E-01
DAV:  23    -0.456484940410E+03    0.10939E-01   -0.26020E-03  2325   0.219E-01    0.475E-01
DAV:  24    -0.456477421286E+03    0.75191E-02   -0.66896E-04  2310   0.131E-01    0.411E-01
DAV:  25    -0.456465518968E+03    0.11902E-01   -0.10256E-03  2145   0.204E-01    0.362E-01
DAV:  26    -0.456443316285E+03    0.22203E-01   -0.40579E-03  2415   0.411E-01    0.236E-01
DAV:  27    -0.456433607417E+03    0.97089E-02   -0.28096E-03  2400   0.252E-01    0.206E-01
DAV:  28    -0.456425612464E+03    0.79950E-02   -0.92284E-04  2385   0.199E-01    0.202E-01
DAV:  29    -0.456415392440E+03    0.10220E-01   -0.13492E-03  2310   0.266E-01    0.198E-01
DAV:  30    -0.456407422987E+03    0.79695E-02   -0.15467E-03  2460   0.248E-01    0.191E-01
DAV:  31    -0.456415818404E+03   -0.83954E-02   -0.14375E-03  2385   0.288E-01    0.210E-01
DAV:  32    -0.456399549041E+03    0.16269E-01   -0.27089E-03  2460   0.522E-01    0.211E-01
DAV:  33    -0.456393007379E+03    0.65417E-02   -0.24158E-03  2445   0.265E-01    0.220E-01
DAV:  34    -0.456388356802E+03    0.46506E-02   -0.97312E-04  2400   0.200E-01    0.226E-01
DAV:  35    -0.456381476771E+03    0.68800E-02   -0.10146E-03  2190   0.291E-01    0.194E-01
DAV:  36    -0.456378474146E+03    0.30026E-02   -0.11723E-03  2430   0.174E-01    0.177E-01
DAV:  37    -0.456378198565E+03    0.27558E-03   -0.25638E-04  1815   0.610E-02    0.183E-01
DAV:  38    -0.456377484718E+03    0.71385E-03   -0.18039E-05  1185   0.431E-02    0.183E-01
DAV:  39    -0.456376414814E+03    0.10699E-02   -0.49187E-05  1200   0.576E-02    0.185E-01
DAV:  40    -0.456371698631E+03    0.47162E-02   -0.10937E-03  2430   0.316E-01    0.171E-01
DAV:  41    -0.456369266510E+03    0.24321E-02   -0.11365E-03  2535   0.237E-01    0.203E-01
DAV:  42    -0.456369353148E+03   -0.86638E-04   -0.39893E-04  1905   0.629E-02    0.224E-01
DAV:  43    -0.456369395293E+03   -0.42145E-04   -0.11367E-05  1230   0.158E-02
   1 F= -.45636940E+03 E0= -.45636940E+03  d E =-.820517E-16

  FREE ENERGIE OF THE ION-ELECTRON SYSTEM (eV)
  ---------------------------------------------------
  free  energy   TOTEN  =      -456.36939529 eV

  energy  without entropy=     -456.36939529  energy(sigma->0) =     -456.36939529

 dipolmoment           0.000000      0.000000     -0.062554 electrons x Angstroem

 POSITION                                       TOTAL-FORCE (eV/Angst)
 -----------------------------------------------------------------------------------
      6.48219      6.02165     22.64541        -0.040637      0.117889     -0.022348
      0.20581      6.02632     22.68255        -0.003236      0.080461      0.000967
      7.24172      5.51973     22.95468         0.027611     -0.123932     -0.015683
      0.00000      4.87078      8.13300        -0.004791      0.060789     -0.031083
      0.00000      2.00843      8.13300        -0.004506     -0.061123     -0.029420
      1.95222      5.45715     10.32732         0.000221     -0.013056      0.010426
      1.95222      1.42207     10.32732         0.000112      0.013676      0.010746
      0.00000      4.85619     12.56746        -0.000439      0.043127      0.007744
      0.00000      2.02302     12.56746        -0.000543     -0.044577      0.005764
      0.00000      5.15179     15.37193        -0.015938      0.007246      0.070460
      0.00000      1.72743     15.37193        -0.021286      0.000690      0.083389
      1.95308      5.17052     18.62469        -0.025172      0.022763      0.018600
      1.96461      1.73832     18.56839        -0.028341      0.007538      0.002841
      1.80307      5.71212     21.47753         0.011616     -0.378155      0.029427
      1.74890      1.62657     21.50486         0.010316      0.389633      0.000701
      3.90445      4.87078      8.13300        -0.004575      0.059244     -0.030478
      3.90445      2.00843      8.13300        -0.004624     -0.059978     -0.031743
      5.85667      5.45715     10.32732         0.000364     -0.013036      0.008916
      5.85667      1.42207     10.32732         0.000784      0.012588      0.010494
      3.90445      4.85619     12.56746         0.001215      0.039990      0.005198
      3.90445      2.02302     12.56746         0.001192     -0.042411      0.005930
      3.90445      5.15179     15.37193         0.016053      0.015730      0.047284
      3.90445      1.72743     15.37193         0.019076     -0.002221      0.053569
      5.86103      5.21023     18.66532        -0.018273     -0.001086      0.012479
      5.81574      1.74209     18.66823         0.018368     -0.013472      0.021475
      4.80880      5.04223     21.58430         0.129930     -0.270511     -0.018452
      6.15992      1.19792     21.51407        -0.056079      0.254349      0.009172
      1.95222      3.43961     14.38951         0.002591     -0.010067     -0.037187
      1.95222      0.00000     16.32807         0.035030      0.020864     -0.016911
      7.78133      3.46667     17.63758         0.017166     -0.020586      0.030119
      0.02071      0.05422     19.50847        -0.004018     -0.003714      0.014152
      5.85667      3.43961     14.38951        -0.006118     -0.007805     -0.060336
      5.85667      0.00000     16.32807        -0.042726      0.021180      0.050647
      3.90164      3.46735     17.63299         0.010979     -0.003441      0.033978
      3.85327      0.01858     19.64216         0.017189      0.019122     -0.026839
      0.00000      0.00000      8.14090         0.000244     -0.000223      0.145913
      1.95222      3.43961     10.30432         0.001090     -0.000378     -0.030612
      0.00000      0.00000     12.69338         0.001240      0.002619     -0.099767
      1.76440      3.66287     21.38648         0.006564     -0.068172     -0.174410
      3.90445      0.00000      8.14090         0.000244     -0.000156      0.146837
      5.85667      3.43961     10.30432        -0.000159     -0.000448     -0.031279
      3.90445      0.00000     12.69338        -0.000450      0.003603     -0.092880
      5.55588      3.15228     21.43371        -0.047285     -0.054551     -0.087798
 -----------------------------------------------------------------------------------
    total drift:                               -0.016378      0.008470      0.112025
```

So E = −456.3694 − (−440.8360) − (−15.0644) = −0.469 eV, against PET-MAD's −0.563. The largest force on the molecule's atoms is 0.13 eV/Å.

With CO₂:

```
       N       E                     dE             d eps       ncg     rms          rms(c)
DAV:   1    -0.466571288347E+03   -0.46657E+03   -0.85660E+00  2580   0.148E+01    0.483E+01
DAV:   2    -0.466395971376E+03    0.17532E+00   -0.15152E+00  2475   0.615E+00    0.509E+00
DAV:   3    -0.466378390915E+03    0.17580E-01   -0.39575E-01  2850   0.204E+00    0.135E+01
DAV:   4    -0.466367883843E+03    0.10507E-01   -0.41309E-02  2580   0.105E+00    0.437E+00
DAV:   5    -0.466351016919E+03    0.16867E-01   -0.36619E-02  2910   0.896E-01    0.822E+00
DAV:   6    -0.466345919296E+03    0.50976E-02   -0.12549E-02  2625   0.472E-01    0.656E+00
DAV:   7    -0.466343622647E+03    0.22966E-02   -0.12232E-02  2925   0.300E-01    0.191E+00
DAV:   8    -0.466341010513E+03    0.26121E-02   -0.15428E-03  2790   0.355E-01    0.255E+00
DAV:   9    -0.466339410591E+03    0.15999E-02   -0.24956E-03  2955   0.350E-01    0.446E-01
DAV:  10    -0.466339371829E+03    0.38762E-04   -0.12808E-03  2595   0.123E-01    0.529E-01
DAV:  11    -0.466339230220E+03    0.14161E-03   -0.10788E-04  1740   0.721E-02    0.811E-01
DAV:  12    -0.466338997440E+03    0.23278E-03   -0.84810E-04  2655   0.220E-01    0.336E-01
DAV:  13    -0.466339035642E+03   -0.38202E-04   -0.38310E-04  2400   0.621E-02
   1 F= -.46633904E+03 E0= -.46633904E+03  d E =-.119915E-12

  FREE ENERGIE OF THE ION-ELECTRON SYSTEM (eV)
  ---------------------------------------------------
  free  energy   TOTEN  =      -466.33903564 eV

  energy  without entropy=     -466.33903564  energy(sigma->0) =     -466.33903564

 dipolmoment           0.000000      0.000000      0.048139 electrons x Angstroem

 POSITION                                       TOTAL-FORCE (eV/Angst)
 -----------------------------------------------------------------------------------
      0.18582      6.40204     23.58545        -0.047563      0.031965     -0.056011
      0.07148      0.61767     23.22200         0.015625      0.118308     -0.064077
      0.29320      5.31522     23.97774         0.030360     -0.188065      0.066388
      0.00000      4.87078      8.13300        -0.004785      0.064939     -0.038390
      0.00000      2.00843      8.13300        -0.004549     -0.064748     -0.040429
      1.95222      5.45715     10.32732         0.000275     -0.017614     -0.011935
      1.95222      1.42207     10.32732        -0.000153      0.018468     -0.011762
      0.00000      4.85619     12.56746         0.000103      0.028231     -0.023794
      0.00000      2.02302     12.56746         0.000012     -0.028998     -0.023237
      0.00000      5.15179     15.37193        -0.004093      0.009473      0.000711
      0.00000      1.72743     15.37193        -0.004891     -0.004282     -0.001990
      1.94885      5.16667     18.63844        -0.003603      0.010632     -0.013950
      1.93852      1.73611     18.59662         0.019839     -0.008549     -0.012531
      1.87658      5.56773     21.47284         0.053426     -0.310567      0.043993
      2.27466      1.51986     21.42755        -0.024418      0.347268      0.060001
      3.90445      4.87078      8.13300        -0.004700      0.064444     -0.038837
      3.90445      2.00843      8.13300        -0.004705     -0.064242     -0.039087
      5.85667      5.45715     10.32732         0.000572     -0.017699     -0.011257
      5.85667      1.42207     10.32732         0.000517      0.018592     -0.011848
      3.90445      4.85619     12.56746         0.000520      0.028692     -0.024335
      3.90445      2.02302     12.56746         0.000436     -0.029110     -0.024774
      3.90445      5.15179     15.37193         0.005067      0.008870      0.003086
      3.90445      1.72743     15.37193         0.005087     -0.007125     -0.001735
      5.84913      5.16919     18.66213         0.028716      0.011238     -0.015124
      5.85088      1.73324     18.60858         0.031939     -0.012490     -0.006548
      6.30866      5.36784     21.56271        -0.024153     -0.328238     -0.003242
      5.66584      1.35769     21.41575         0.059288      0.290866      0.062773
      1.95222      3.43961     14.38951        -0.001721     -0.005506     -0.009239
      1.95222      0.00000     16.32807        -0.005594      0.011375      0.088671
      7.80526      3.45416     17.63398        -0.008895      0.009961      0.043524
      0.01118      0.04043     19.63657        -0.002395      0.006995     -0.000514
      5.85667      3.43961     14.38951         0.002241     -0.005403     -0.015934
      5.85667      0.00000     16.32807         0.005547      0.005649      0.104017
      3.90898      3.44772     17.63002        -0.009465     -0.000257      0.058254
      3.90522      0.00624     19.61355        -0.001253     -0.019549     -0.028425
      0.00000      0.00000      8.14090         0.000225      0.000155      0.164357
      1.95222      3.43961     10.30432        -0.000210     -0.000059      0.016947
      0.00000      0.00000     12.69338         0.000459      0.003050     -0.018668
      2.06682      3.53569     21.33547        -0.018859     -0.009847     -0.167972
      3.90445      0.00000      8.14090         0.000186      0.000389      0.164616
      5.85667      3.43961     10.30432         0.000445      0.000032      0.016767
      3.90445      0.00000     12.69338        -0.000115      0.002439     -0.019899
      5.99974      3.35506     21.37967        -0.084767      0.030317     -0.158558
 -----------------------------------------------------------------------------------
    total drift:                               -0.008411     -0.007557      0.170527
```

For CO₂ alone:

```
  FREE ENERGIE OF THE ION-ELECTRON SYSTEM (eV)
  ---------------------------------------------------
  free  energy   TOTEN  =       -25.19075556 eV

  energy  without entropy=      -25.19075556  energy(sigma->0) =      -25.19075556
```

So E = −466.3390 − (−440.8360) − (−25.1908) = −0.312 eV, against PET-MAD's −0.523. The largest force on the molecule's atoms is 0.20 eV/Å.

With NH₃:

```
       N       E                     dE             d eps       ncg     rms          rms(c)
DAV:   1     0.384087812498E+04    0.38409E+04   -0.14381E+05  1695   0.142E+03
DAV:   2     0.143429824818E+03   -0.36974E+04   -0.35105E+04  2895   0.733E+02
DAV:   3    -0.603704080688E+03   -0.74713E+03   -0.72747E+03  2550   0.257E+02
DAV:   4    -0.647710476590E+03   -0.44006E+02   -0.43571E+02  2805   0.946E+01
DAV:   5    -0.650021118116E+03   -0.23106E+01   -0.23045E+01  2880   0.165E+01
DAV:   6    -0.650501654544E+03   -0.48054E+00   -0.48029E+00  3225   0.450E+00    0.254E+02
DAV:   7    -0.502612072084E+03    0.14789E+03   -0.18422E+02  2685   0.276E+01    0.501E+01
DAV:   8    -0.492967405440E+03    0.96447E+01   -0.53911E+00  2610   0.108E+01    0.517E+01
DAV:   9    -0.473296396080E+03    0.19671E+02   -0.20177E+01  2670   0.245E+01    0.370E+01
DAV:  10    -0.466437006881E+03    0.68594E+01   -0.16680E+01  2580   0.188E+01    0.209E+01
DAV:  11    -0.466391992127E+03    0.45015E-01   -0.18474E+00  2550   0.448E+00    0.116E+01
DAV:  12    -0.466430729197E+03   -0.38737E-01   -0.28619E-01  2760   0.313E+00    0.118E+01
DAV:  13    -0.463179989776E+03    0.32507E+01   -0.20741E+00  2670   0.102E+01    0.572E+00
DAV:  14    -0.462141364533E+03    0.10386E+01   -0.40171E+00  2670   0.889E+00    0.269E+00
DAV:  15    -0.462307281102E+03   -0.16592E+00   -0.12014E+00  2505   0.318E+00    0.386E+00
DAV:  16    -0.462207577124E+03    0.99704E-01   -0.64926E-02  2730   0.114E+00    0.327E+00
DAV:  17    -0.462155979491E+03    0.51598E-01   -0.11461E-02  2595   0.445E-01    0.325E+00
DAV:  18    -0.461857953660E+03    0.29803E+00   -0.36358E-01  2520   0.256E+00    0.249E+00
DAV:  19    -0.461716669142E+03    0.14128E+00   -0.21415E-01  2625   0.199E+00    0.313E+00
DAV:  20    -0.461667349790E+03    0.49319E-01   -0.49830E-02  2580   0.711E-01    0.285E+00
DAV:  21    -0.461603690497E+03    0.63659E-01   -0.29259E-02  2595   0.753E-01    0.264E+00
DAV:  22    -0.461521969207E+03    0.81721E-01   -0.40149E-02  2670   0.996E-01    0.155E+00
DAV:  23    -0.461452513531E+03    0.69456E-01   -0.52614E-02  2625   0.111E+00    0.153E+00
DAV:  24    -0.461429811283E+03    0.22702E-01   -0.27049E-02  2475   0.568E-01    0.226E+00
DAV:  25    -0.461422268114E+03    0.75432E-02   -0.43960E-03  2595   0.281E-01    0.199E+00
DAV:  26    -0.461414496477E+03    0.77716E-02   -0.19265E-03  2670   0.229E-01    0.185E+00
DAV:  27    -0.461373808350E+03    0.40688E-01   -0.39916E-02  2415   0.122E+00    0.490E-01
DAV:  28    -0.461370117493E+03    0.36909E-02   -0.14532E-02  2295   0.355E-01    0.403E-01
DAV:  29    -0.461369132624E+03    0.98487E-03   -0.16097E-03  2625   0.146E-01    0.283E-01
DAV:  30    -0.461364667199E+03    0.44654E-02   -0.19388E-03  2385   0.317E-01    0.466E-01
DAV:  31    -0.461361208849E+03    0.34584E-02   -0.69473E-03  2430   0.353E-01    0.134E+00
DAV:  32    -0.461360145354E+03    0.10635E-02   -0.17019E-03  2730   0.230E-01    0.139E+00
DAV:  33    -0.461360006415E+03    0.13894E-03   -0.24065E-03  2550   0.186E-01    0.850E-01
DAV:  34    -0.461360960380E+03   -0.95396E-03   -0.90448E-04  2325   0.143E-01    0.585E-01
DAV:  35    -0.461363020318E+03   -0.20599E-02   -0.11887E-03  2550   0.142E-01    0.632E-01
DAV:  36    -0.461363882151E+03   -0.86183E-03   -0.45733E-04  2400   0.121E-01    0.855E-01
DAV:  37    -0.461364502216E+03   -0.62006E-03   -0.23937E-04  2115   0.572E-02    0.776E-01
DAV:  38    -0.461366920359E+03   -0.24181E-02   -0.52548E-04  2295   0.129E-01    0.109E-01
DAV:  39    -0.461368420754E+03   -0.15004E-02   -0.25908E-04  2250   0.667E-02    0.162E-01
DAV:  40    -0.461368733674E+03   -0.31292E-03   -0.66414E-05  1470   0.409E-02    0.609E-02
DAV:  41    -0.461369449230E+03   -0.71556E-03   -0.63177E-05  1485   0.442E-02    0.219E-01
DAV:  42    -0.461370468681E+03   -0.10195E-02   -0.14313E-04  1785   0.590E-02    0.225E-01
DAV:  43    -0.461370615835E+03   -0.14715E-03   -0.36040E-05  1530   0.302E-02    0.141E-01
DAV:  44    -0.461370745335E+03   -0.12950E-03   -0.22027E-05  1350   0.278E-02    0.860E-02
DAV:  45    -0.461370980079E+03   -0.23474E-03   -0.52277E-05  1500   0.325E-02    0.424E-02
DAV:  46    -0.461371026327E+03   -0.46248E-04   -0.22791E-05  1470   0.244E-02    0.751E-02
DAV:  47    -0.461371070818E+03   -0.44491E-04   -0.95156E-06  1260   0.184E-02    0.772E-02
DAV:  48    -0.461371145773E+03   -0.74955E-04   -0.10715E-05  1260   0.264E-02    0.629E-02
DAV:  49    -0.461371203430E+03   -0.57657E-04   -0.33552E-05  1395   0.344E-02    0.268E-02
DAV:  50    -0.461371193414E+03    0.10016E-04   -0.29389E-05  1575   0.256E-02
   1 F= -.46137119E+03 E0= -.46137119E+03  d E =-.596005E-12

  FREE ENERGIE OF THE ION-ELECTRON SYSTEM (eV)
  ---------------------------------------------------
  free  energy   TOTEN  =      -461.37119341 eV

  energy  without entropy=     -461.37119341  energy(sigma->0) =     -461.37119341

 dipolmoment           0.000000      0.000000     -0.025536 electrons x Angstroem

 POSITION                                       TOTAL-FORCE (eV/Angst)
 -----------------------------------------------------------------------------------
      6.77698      0.98059     22.98941         0.037173     -0.097560      0.066792
      0.60668      0.92595     23.02048        -0.039429     -0.091941      0.049381
      7.58915      1.42833     24.34508        -0.019786     -0.073840      0.023128
      7.60683      1.45075     23.33428         0.008734      0.161203     -0.124208
      0.00000      4.87078      8.13300        -0.004489      0.065308     -0.036178
      0.00000      2.00843      8.13300        -0.004514     -0.065631     -0.038082
      1.95222      5.45715     10.32732         0.000265     -0.017883     -0.009566
      1.95222      1.42207     10.32732         0.000395      0.018418     -0.010716
      0.00000      4.85619     12.56746         0.000064      0.030154     -0.024673
      0.00000      2.02302     12.56746         0.000007     -0.031242     -0.024184
      0.00000      5.15179     15.37193        -0.009433      0.015313     -0.003997
      0.00000      1.72743     15.37193        -0.010275     -0.014773     -0.014079
      1.94304      5.14440     18.65893        -0.029369      0.006832     -0.080552
      1.92733      1.72436     18.58761         0.005843     -0.012640     -0.053273
      1.72008      5.40453     21.52995         0.050238     -0.400403     -0.054818
      2.00072      1.33312     21.38267         0.000657      0.375083      0.029612
      3.90445      4.87078      8.13300        -0.004554      0.065341     -0.036858
      3.90445      2.00843      8.13300        -0.004487     -0.065471     -0.037161
      5.85667      5.45715     10.32732         0.000693     -0.017847     -0.009055
      5.85667      1.42207     10.32732         0.000247      0.018379     -0.010592
      3.90445      4.85619     12.56746         0.000836      0.030693     -0.024118
      3.90445      2.02302     12.56746         0.000782     -0.030952     -0.024273
      3.90445      5.15179     15.37193         0.008974      0.009533      0.002296
      3.90445      1.72743     15.37193         0.009351     -0.014281     -0.009045
      5.84095      5.15779     18.67247         0.002769      0.015741     -0.056774
      5.85414      1.72064     18.63877        -0.008072     -0.005288     -0.076793
      6.02181      5.61178     21.53416        -0.040906     -0.362567     -0.061914
      5.30193      1.59442     21.48348         0.049114      0.374968      0.009361
      1.95222      3.43961     14.38951        -0.001333     -0.003975     -0.008399
      1.95222      0.00000     16.32807        -0.006892     -0.005268      0.101148
      7.78466      3.44468     17.62403         0.015157      0.003328      0.104915
      7.79450      0.01845     19.61326         0.009457     -0.008117      0.041620
      5.85667      3.43961     14.38951        -0.002940     -0.003213     -0.021387
      5.85667      0.00000     16.32807        -0.005815      0.007802      0.125355
      3.89498      3.43735     17.62989         0.001962     -0.008042      0.103377
      3.87213      6.87339     19.61430         0.000692     -0.003286      0.031752
      0.00000      0.00000      8.14090         0.000451      0.000169      0.162301
      1.95222      3.43961     10.30432         0.000538     -0.000061      0.015244
      0.00000      0.00000     12.69338         0.001014      0.002207     -0.022652
      1.84784      3.37207     21.32558        -0.016587      0.065721     -0.098443
      3.90445      0.00000      8.14090         0.000446      0.000023      0.162338
      5.85667      3.43961     10.30432         0.000417     -0.000207      0.015035
      3.90445      0.00000     12.69338        -0.000157      0.001223     -0.023029
      5.70866      3.59258     21.37538         0.002760      0.067051     -0.048836
 -----------------------------------------------------------------------------------
    total drift:                               -0.018123     -0.000048      0.134072
```

For NH₃ alone:

```
  FREE ENERGIE OF THE ION-ELECTRON SYSTEM (eV)
  ---------------------------------------------------
  free  energy   TOTEN  =       -20.19720939 eV

  energy  without entropy=      -20.19720939  energy(sigma->0) =      -20.19720939
```

So E = −461.3712 − (−440.8360) − (−20.1972) = −0.338 eV, against PET-MAD's −0.512. The largest force on the molecule's atoms is 0.20 eV/Å.

### Result

| Molecule | PET-MAD (eV) | DFT at that geometry, where checked (eV) | Closest contacts (Å) |
| --- | --- | --- | --- |
| H₂O, split | −1.15 | −0.74 | H–F 0.98, O–Xe 1.98 |
| H₂O | −0.56 | −0.47 | H–F 2.03, O–F 2.80 |
| CO₂ | −0.52 | −0.31 | C–F 2.83, O–F 2.95 |
| NH₃ | −0.51 | −0.34 | H–F 2.19, N–F 2.95 |
| CO | −0.28 |  | O–F 3.06, C–F 3.27 |

DFT differs from PET-MAD by +0.41, +0.09, +0.21 and +0.17 eV. The largest in size, 0.41 eV, is taken as PET-MAD's error bar for the molecules that were checked.

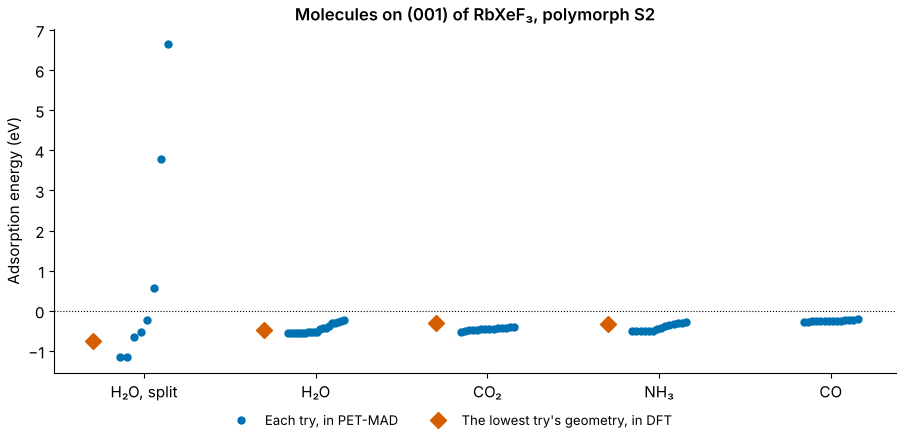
The adsorption energy at the end of each try that counts. Below zero the molecule is bound.

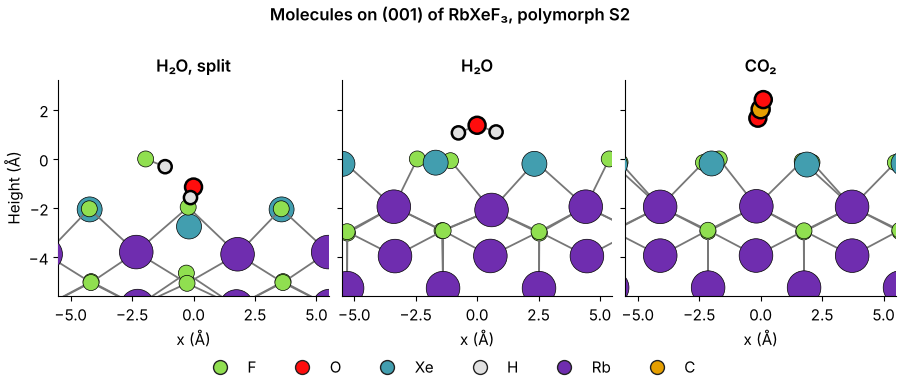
The geometries of the most strongly bound molecules in PET-MAD, seen along y, with a slice of the slab 7.2 Å deep. The molecule's atoms have heavy outlines and are drawn in front, and heights are from the face's outermost atom, which can lie outside the slice.

### Limits

These are static energies at 0 K for one molecule in each cell, with no zero-point energy or entropy. No barrier to splitting was calculated, and a search from random starts can miss the lowest site. Molecules with a spin, such as O₂, were left out, as PET-MAD has none. CO₂ was only started straight, and its lowest try stayed nearly so. Bent and bonded to the face, it might bind far more strongly. Under H₂O, split, an atom of the face moves 3.3 Å. Under H₂O an atom of the face moves 1.1 Å.

## Native point defects in polymorph S2 of RbXeF₃

### The set-up

The host is state S2. Its space group is Pmmn, with 20 atoms in its smallest cell.

Each defect is put in a supercell of 80 atoms, whose edges are 10.41, 10.41 and 15.34 Å and whose angles are 90.0°, 90.0° and 82.8°. A defect lies 10.41 Å from its nearest image. The supercell's vectors are the rows (−2, −1, 0), (−2, 1, 0) and (0, 0, −1) in the small cell's. The cell is held at the perfect crystal's size and shape, as suits a dilute defect, and all the atoms move, with no symmetry imposed.

The energies are from VASP in r²SCAN+rVV10, with plane waves to 420 eV and lighter PAW datasets than the crystal's own relaxation had, as is usual for supercells. The supercell has one k-point, (0.230, 0.270, 0.500), chosen so that the waves of the shortest lattice vectors are small there, which is meant to average a defect level's dispersion. A second point, (0.147, −0.272, 0.500), is used to measure the error of that choice. VASP's output for the small cell, with these settings, ended as follows.

```
       N       E                     dE             d eps       ncg     rms          rms(c)
...
DAV:   3    -0.211171262205E+03    0.13480E-02   -0.10565E-01  5715   0.116E+00    0.468E-01
DAV:   4    -0.211168729625E+03    0.25326E-02   -0.19061E-02  5235   0.649E-01    0.217E-01
DAV:   5    -0.211166346914E+03    0.23827E-02   -0.45181E-03  6540   0.390E-01    0.573E-02
DAV:   6    -0.211165855044E+03    0.49187E-03   -0.18487E-03  5865   0.191E-01    0.424E-02
DAV:   7    -0.211165727508E+03    0.12754E-03   -0.48220E-04  6570   0.124E-01    0.182E-02
DAV:   8    -0.211165710534E+03    0.16974E-04   -0.14791E-04  5430   0.547E-02    0.140E-02
DAV:   9    -0.211165697330E+03    0.13204E-04   -0.25145E-05  4425   0.210E-02    0.644E-03
DAV:  10    -0.211165692749E+03    0.45806E-05   -0.55384E-06  3225   0.127E-02
   1 F= -.21116569E+03 E0= -.21116569E+03  d E =-.130455E-13

  free  energy   TOTEN  =      -211.16569275 eV
  energy  without entropy=     -211.16569275  energy(sigma->0) =     -211.16569275
```

VASP's last iterations for it, and its energy in eV, were these.

```
       N       E                     dE             d eps       ncg     rms          rms(c)
DAV:   1    -0.844483753021E+03   -0.84448E+03   -0.77526E-05   336   0.560E-02    0.174E-02
DAV:   2    -0.844483745312E+03    0.77090E-05   -0.28187E-05   336   0.453E-02    0.583E-03
DAV:   3    -0.844483745725E+03   -0.41222E-06   -0.10847E-05   336   0.210E-02    0.286E-03
DAV:   4    -0.844483746295E+03   -0.57063E-06   -0.67941E-06   336   0.207E-02
   1 F= -.84448375E+03 E0= -.84448375E+03  d E =-.164574E-22

  free  energy   TOTEN  =      -844.48374630 eV
  energy  without entropy=     -844.48374630  energy(sigma->0) =     -844.48374630
```

With the second sampling of k, which measures the error of the first, it gave this.

```
   1 F= -.84469444E+03 E0= -.84469444E+03  d E =-.183707E-12
```

Its levels round the gap, in eV, were these.

```
 k-point     1 :       0.2300    0.2700    0.5000
  band No.  band energies     occupation
    283      -3.7711      2.00000
    284      -3.7589      2.00000
    285      -3.7500      2.00000
    286      -3.7392      2.00000
    287      -3.6903      2.00000
    288      -3.6629      2.00000
    289      -2.0250      0.00000
    290      -2.0009      0.00000
    291      -1.8329      0.00000
    292      -1.8306      0.00000
    293      -1.8220      0.00000
    294      -1.7800      0.00000
```

It printed this electrostatic potential at each atom, as an electron's energy in eV. Its atoms are F 1 to 48, Rb 49 to 64 and Xe 65 to 80.

```
       1 -86.6985       2 -86.6843       3 -82.8225       4 -86.7081       5 -86.6918
       6 -82.8169       7 -86.6873       8 -86.6827       9 -86.6900      10 -82.8133
      11 -82.8118      12 -86.6672      13 -86.6662      14 -86.6776      15 -82.8663
      16 -86.6466      17 -86.6445      18 -82.8273      19 -86.6809      20 -86.6517
      21 -86.6745      22 -82.8496      23 -82.8435      24 -86.6818      25 -86.7124
      26 -86.6954      27 -82.8131      28 -86.6883      29 -86.7088      30 -82.8317
      31 -86.7075      32 -86.7089      33 -86.6753      34 -82.8223      35 -82.8221
      36 -86.7061      37 -86.6697      38 -86.6892      39 -82.8282      40 -86.6499
      41 -86.6479      42 -82.8622      43 -86.6913      44 -86.6825      45 -86.6800
      46 -82.8107      47 -82.8053      48 -86.6784      49 -17.6229      50 -17.1950
      51 -17.1714      52 -17.6202      53 -17.6261      54 -17.1814      55 -17.1767
      56 -17.6326      57 -17.6269      58 -17.1744      59 -17.1908      60 -17.6191
      61 -17.6292      62 -17.1825      63 -17.1790      64 -17.6247      65  -1.7623
      66  -1.7996      67  -1.8059      68  -1.7405      69  -1.7539      70  -1.7916
      71  -1.7774      72  -1.7413      73  -1.7569      74  -1.8155      75  -1.7864
      76  -1.7543      77  -1.7508      78  -1.8031      79  -1.7699      80  -1.7457
```

With these settings the largest force in the small cell was 0.763 eV/Å, so its atoms were relaxed again, which left 0.010 eV/Å on a 6×4×2 mesh. The perfect supercell's energy is −844.4837 eV, or −10.5560 eV per atom, against −211.1657/20 = −10.5583 from the small cell on that mesh. Defects are compared with the perfect supercell, and the second sampling shows how much of that difference cancels.

A defect's formation energy is

E_f = E_defect − E_perfect + E_corr − Σ n_i μ_i + q (E_v + E_F),

where n_i atoms of element i are added from a reservoir at the chemical potential μ_i, q is the defect's charge, E_v is the top of the valence band, E_F is the Fermi level above it, and E_corr removes what the charge owes to the cell's finite size. The sections that follow find each term.

### The band edges and the screening

These are the small cell's levels, in eV, at the k-points that hold the valence band's top and the conduction band's bottom.

```
 k-point     1 :       0.0000    0.0000    0.0000
  band No.  band energies     occupation
     69      -3.8434      2.00000
     70      -3.7691      2.00000
     71      -3.6381      2.00000
     72      -3.6217      2.00000
     73      -1.9221      0.00000
     74      -1.6561      0.00000
     75      -1.3181      0.00000

 k-point     9 :       0.0000    0.5000    0.0000
  band No.  band energies     occupation
     70      -3.9157      2.00000
     71      -3.8757      2.00000
     72      -3.8757      2.00000
     73      -2.0852      0.00000
     74      -2.0852      0.00000
     75      -1.8156      0.00000
     76      -1.8156      0.00000
```

In the small cell the valence band's top is at −3.622 eV and the conduction band's bottom at −2.085 eV, from the cell's mean electrostatic potential. That is a gap of 1.54 eV, against 1.81 eV with the fuller PAW datasets and cutoff of the crystal's own relaxation.

A semilocal gap is too narrow, and it's mostly the edges that are wrong, while a localised level stays nearly put against the mean potential. So the edges were also calculated in HSE06, at the same geometry, and both functionals were given the same 4×2×1 mesh.

r²SCAN+rVV10 gave these levels at the two edges.

```
 k-point     1 :       0.0000    0.0000    0.0000
  band No.  band energies     occupation
     69      -3.8427      2.00000
     70      -3.7683      2.00000
     71      -3.6374      2.00000
     72      -3.6209      2.00000
     73      -1.9206      0.00000
     74      -1.6531      0.00000
     75      -1.3160      0.00000

 k-point     4 :       0.0000    0.5000    0.0000
  band No.  band energies     occupation
     70      -3.9149      2.00000
     71      -3.8751      2.00000
     72      -3.8751      2.00000
     73      -2.0824      0.00000
     74      -2.0824      0.00000
     75      -1.8152      0.00000
     76      -1.8152      0.00000
```

HSE06 gave these levels at the two edges.

```
 k-point     1 :       0.0000    0.0000    0.0000
  band No.  band energies     occupation
     69      -4.7998      2.00000
     70      -4.7217      2.00000
     71      -4.6042      2.00000
     72      -4.5837      2.00000
     73      -1.4708      0.00000
     74      -1.2134      0.00000
     75      -0.8308      0.00000

 k-point     4 :       0.0000    0.5000    0.0000
  band No.  band energies     occupation
     70      -4.8565      2.00000
     71      -4.8060      2.00000
     72      -4.8060      2.00000
     73      -1.6783      0.00000
     74      -1.6783      0.00000
     75      -1.3529      0.00000
     76      -1.3529      0.00000
```

| Edge on that mesh | r²SCAN+rVV10 (eV) | HSE06 (eV) | Shift (eV) |
|---|---|---|---|
| Valence top | −3.621 | −4.584 | −0.963 |
| Conduction bottom | −2.082 | −1.678 | +0.404 |

With those shifts E_v = −3.622 + (−0.963) = −4.585 eV, and the gap is −2.085 + (0.404) − (−4.585) = 2.90 eV. All Fermi levels and transition levels below are measured from this E_v. The defects' own energies stay those of r²SCAN+rVV10. Spin–orbit coupling is left out.

A charged defect is screened by both the electrons and the relaxed ions, so its correction needs the static permittivity.

The tensor is the one that DFT gave for this polymorph's dielectric response, and its principal values are 4.2, 5.3 and 6.9.

| Static permittivity | x | y | z |
|---|---|---|---|
| x | 4.17 | 0.00 | 0.00 |
| y | 0.00 | 6.91 | 0.00 |
| z | 0.00 | 0.00 | 5.27 |

### The chemical potentials

The potentials must add up to the crystal's energy, and mustn't be so high that another phase would grow instead. From the competing phases that the structure search had relaxed in its learned potential, those that bound this region were picked, with the pure elements, and calculated with the supercells' settings. Each takes the form that that potential puts lowest at 0 K, or a nearly equal one, so molecular elements are solids or lone molecules with no thermal energy. A phase whose cell had already been relaxed in DFT, for the crystal's stability, keeps that cell, and only its atoms move.

VASP's last line for each phase is this, with the cell that it's for.

```
Xe4             1 F= -.94095031E+02 E0= -.94095031E+02  d E =-.273203E-10
F4              1 F= -.11426469E+02 E0= -.11426469E+02  d E =-.148604E-58
F1Rb1           1 F= -.22216716E+02 E0= -.22216716E+02  d E =-.232839E-11
F2Xe1           1 F= -.30726563E+02 E0= -.30726563E+02  d E =-.130084E-49
Xe1Rb2F8        1 F= -.89915576E+02 E0= -.89915576E+02  d E =-.227862E-12
Rb1             1 F= -.13639841E+02 E0= -.13637836E+02  d E =-.401038E-02
```

A phase's energy is its E0 over its atoms, and its formation energy is that less the pure elements' in the same proportions. For the crystal that is −10.5583 − (0.2000 × (−13.6378) + 0.2000 × (−23.5238) + 0.6000 × (−2.8566)) = −1.412 eV per atom.

| Phase | Space group | Energy (eV/atom) | Formation energy (eV/atom) | In the learned potential | Source |
|---|---|---|---|---|---|
| Xe | P6_3/mmc | −23.5238 | 0.000 | 0.000 | DFT |
| F | C2/c | −2.8566 | 0.000 | 0.000 | DFT |
| RbF | Fm-3m | −11.1084 | −2.861 | −2.859 | DFT |
| XeF₂ | I4/mmm | −10.2422 | −0.497 | −0.496 | DFT |
| Rb₂XeF₈ | Imm2 | −8.1741 | −1.478 | −1.407 | DFT |
| Rb | I4/mmm | −13.6378 | 0.000 | 0.000 | DFT |
| RbXeF₃ | Pmmn | −10.5583 | −1.412 |  | DFT |

With these settings the crystal lies 54 meV per atom above a mixture of Xe, RbF and Rb₂XeF₈, so no chemical potentials make it stable. A choice has to be made, and the one made here is to raise every other phase by those 54 meV per atom. The crystal then just touches that mixture, and the potentials can move only as far as the mixture's own can. This describes a metastable crystal that is kept from splitting, and a potential can exceed its pure element's by that much.

Writing Δμ for a potential less the pure element's, the crystal requires 0.2000 Δμ(Rb) + 0.2000 Δμ(Xe) + 0.6000 Δμ(F) = −1.412 eV. The region's corners are these, in eV.

| Δμ(Rb) | Δμ(Xe) | Δμ(F) | Phases that it touches |
|---|---|---|---|
| −4.87 | 0.05 | −0.75 | Xe, RbF, Rb₂XeF₈ |

So the neighbouring phases leave the potentials no room, and there is only one condition, fixed by those rival phases.

### Choosing each defect's site

The small cell has 7 distinct sites, and the widest corners of the atoms' Voronoi cells give 8 distinct voids. Its vectors are (3.904, 0.000, 0.000), (0.000, 6.879, 0.000) and (0.000, 0.000, 15.338) Å.

| Site | Fractional coordinates | In the small cell | Nearest atom (Å) |
|---|---|---|---|
| Rb1 | 0.500 0.500 0.831 | 2 |  |
| Rb2 | 0.500 0.000 0.958 | 2 |  |
| Xe1 | 0.000 0.000 0.430 | 2 |  |
| Xe2 | 0.500 0.500 0.279 | 2 |  |
| F1 | 0.000 0.707 0.429 | 4 |  |
| F2 | 0.500 0.794 0.288 | 4 |  |
| F3 | 0.000 0.749 0.895 | 4 |  |
| void 1 | 0.000 0.636 0.195 | 4 | 2.52 |
| void 2 | 0.000 0.086 0.025 | 4 | 2.29 |
| void 3 | 0.000 0.955 0.576 | 4 | 2.25 |
| void 4 | 0.000 0.354 0.288 | 4 | 2.2 |
| void 5 | 0.500 0.147 0.428 | 4 | 2.2 |
| void 6 | 0.000 0.094 0.300 | 4 | 2.11 |
| void 7 | 0.500 0.000 0.671 | 2 | 2.1 |
| void 8 | 0.288 0.500 0.156 | 4 | 2.07 |

Every vacancy, interstitial and antisite was first relaxed, shaken and neutral, in the potential PET-MAD, with the far atoms held, and the lowest site of each kind went on to DFT. Cations and anions were put on one another's sites only where their electronegativities are close. Such a potential knows no charge states, so a charged defect may prefer another site. The table gives the energy that it returned for each, in eV, with a star where the relaxation hadn't ended. The perfect supercell's was −239.502.

| Defect | Sites | Chosen |
|---|---|---|
| Rb vacancy | Rb1 −232.419; Rb2 −232.196 | Rb1 |
| Rb interstitial | void 1 −242.874; void 2 −243.019; void 3 −242.440; void 4 −243.011*; void 5 −242.328; void 6 −243.035; void 7 −242.810*; void 8 −242.880* | void 6 |
| Rb-on-Xe antisite | Xe1 −244.306; Xe2 −244.444 | Xe2 |
| Xe vacancy | Xe1 −237.113; Xe2 −237.289 | Xe2 |
| Xe interstitial | void 1 −236.568*; void 2 −236.253*; void 3 −236.171*; void 4 −236.736; void 5 −236.036*; void 6 −236.740*; void 7 −235.839*; void 8 −235.917 | void 6 |
| Xe-on-Rb antisite | Rb1 −232.140; Rb2 −232.052 | Rb1 |
| F vacancy | F1 −235.098; F2 −235.673*; F3 −235.891 | F3 |
| F interstitial | void 1 −241.565; void 2 −241.058; void 3 −241.621; void 4 −241.576; void 5 −241.059; void 6 −241.518*; void 7 −241.586*; void 8 −241.572 | void 3 |

Together these 35 relaxations took 1 min of wall time on 60 CPU cores.

### How a charged supercell is read

A charged supercell has a neutralising background, and its charge meets its own images. The correction is that of Kumagai and Oba: the energy of a point charge's lattice in the permittivity above is taken away, and so is q times the constant by which the potential at the far atoms differs from that point charge's. The scatter about that constant, to which strain, shifted layers and any carrier held far from the defect also add, goes into the error bar. One thing is added to their method. A host atom whose potential misses the far atoms' median by over 1.5 V, and five times their median miss, has usually changed its charge or its bonds. So it and its nearest neighbours aren't counted among the far atoms.

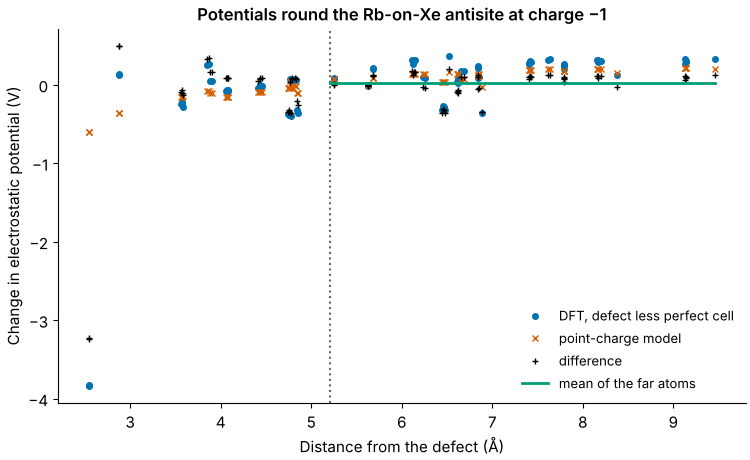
The change in potential at each atom round the Rb-on-Xe antisite at charge −1, against that of a screened point charge. Beyond the dotted line, at 5.20 Å, the difference averages 0.022 V and scatters by 0.144 V.

Each defect's orbitals are measured from the perfect supercell's highest filled level, −3.663 eV, after aligning the two cells' mean potentials. Those well inside its gap, which ends at 1.64 eV on this scale, are listed, with the last filled and first empty ones. That highest level isn't E_v, since the supercell's one k-point misses the true band edges. In the same functional those lie at 0.04 and 1.58 eV on this scale. Atoms are numbered as in each supercell.

An orbital spans 1/Σw² atoms, where w are its shares in the atoms' spheres. The perfect supercell's highest filled and lowest empty orbitals span 15.5 and 21.2. A carrier counts as gone to a band if its orbital spans over 40% as many atoms as that band's, and lies no more than 0.35 eV into the gap from it. If the orbital closely resembles the band's own, twice that depth is allowed. An orbital that spans at most 12 atoms, and is centred within 3.2 Å of the defect, always counts as the defect's own. So does one that is mostly on a single ion, or whose band's edge is itself a level of single ions.

### The defects, one by one

Each energy's error bar adds these in quadrature, in this order: its change with the second sampling of k, the charge times the scatter of the far atoms' potentials, and the energy that the optimiser still expected to gain, or that of the last three steps where a large force was left. The sum goes up to the next 0.01 eV, unless it's within 0.003 eV of the one below, and is never under 0.01 eV. In VASP's lines F is the free energy and E0 the energy without smearing, which is the one used, and the count of steps starts again whenever the program did. Each defect's first charges were guessed from its ions' nominal charges or valence electrons, and go up to three steps towards neutral or just past it. The cheaper defects at least got a further charge where the last had a half-filled level or lost a carrier to a band, and some a second start where two charges had relaxed to different structures. A transition level's error bar is found in the same way, from the difference of its two states' changes with k and from their other parts, over the change of charge.

The nominal charges, +1 for Rb, +2 for Xe and −1 for F, balance the formula and choose the charges and dopants that are tried. They needn't be the ions' real ones.

#### The Rb vacancy, on site Rb1

##### Charge +1

VASP printed this energy after each step of the relaxation, in eV, and then these last iterations.

```
   1 F= -.81941361E+03 E0= -.81940793E+03  d E =-.113569E-01  mag=     2.0000
   1 F= -.81999011E+03 E0= -.81998462E+03  d E =-.819990E+03  mag=     2.0000
   2 F= -.81994709E+03 E0= -.81994140E+03  d E =-.819947E+03  mag=     2.0000
   3 F= -.82029130E+03 E0= -.82028585E+03  d E =-.820291E+03  mag=     2.0000
   4 F= -.82034527E+03 E0= -.82034041E+03  d E =-.820345E+03  mag=     2.0000
   5 F= -.82019965E+03 E0= -.82019540E+03  d E =-.820200E+03  mag=     2.0000
   6 F= -.82055465E+03 E0= -.82055052E+03  d E =-.820555E+03  mag=     2.0000
   7 F= -.82020586E+03 E0= -.82020117E+03  d E =-.820206E+03  mag=     2.0000
   8 F= -.82065746E+03 E0= -.82065326E+03  d E =-.820657E+03  mag=     2.0000
   9 F= -.82058127E+03 E0= -.82057755E+03  d E =-.820581E+03  mag=     2.0000
  10 F= -.82068904E+03 E0= -.82068502E+03  d E =-.820689E+03  mag=     2.0000
  11 F= -.82069158E+03 E0= -.82068778E+03  d E =-.820692E+03  mag=     2.0000
  12 F= -.82042360E+03 E0= -.82042013E+03  d E =-.820424E+03  mag=     2.0000
  13 F= -.82067481E+03 E0= -.82067105E+03  d E =-.820675E+03  mag=     2.0000
  14 F= -.82068484E+03 E0= -.82068081E+03  d E =-.820685E+03  mag=     2.0000
  15 F= -.81985057E+03 E0= -.81984552E+03  d E =-.819851E+03  mag=     2.0000
  16 F= -.82057744E+03 E0= -.82057311E+03  d E =-.820577E+03  mag=     2.0000
  17 F= -.82070091E+03 E0= -.82069671E+03  d E =-.820701E+03  mag=     2.0000
  18 F= -.82069875E+03 E0= -.82069456E+03  d E =-.820699E+03  mag=     2.0000
  19 F= -.82050036E+03 E0= -.82049614E+03  d E =-.820500E+03  mag=     2.0000
  20 F= -.82066106E+03 E0= -.82065682E+03  d E =-.820661E+03  mag=     2.0000
  21 F= -.82072015E+03 E0= -.82071612E+03  d E =-.820720E+03  mag=     2.0000
  22 F= -.82065054E+03 E0= -.82064660E+03  d E =-.820651E+03  mag=     2.0000
  23 F= -.82008463E+03 E0= -.82008113E+03  d E =-.820085E+03  mag=     2.0000
  24 F= -.82059697E+03 E0= -.82059306E+03  d E =-.820597E+03  mag=     2.0000
  25 F= -.82067308E+03 E0= -.82066913E+03  d E =-.820673E+03  mag=     2.0000
  26 F= -.82066843E+03 E0= -.82066427E+03  d E =-.820668E+03  mag=     2.0000
  27 F= -.82039874E+03 E0= -.82039390E+03  d E =-.820399E+03  mag=     2.0000
  28 F= -.81887256E+03 E0= -.81886681E+03  d E =-.818873E+03  mag=     2.0000
   1 F= -.82042274E+03 E0= -.82041780E+03  d E =-.986919E-02  mag=     2.0000
   1 F= -.82029455E+03 E0= -.82028931E+03  d E =-.104870E-01  mag=     2.0000
   1 F= -.82030875E+03 E0= -.82030475E+03  d E =-.820309E+03  mag=     2.0000
   2 F= -.82060193E+03 E0= -.82059787E+03  d E =-.820602E+03  mag=     2.0000
   3 F= -.82029008E+03 E0= -.82028580E+03  d E =-.820290E+03  mag=     2.0000
   4 F= -.82059998E+03 E0= -.82059594E+03  d E =-.820600E+03  mag=     2.0000
   5 F= -.82066034E+03 E0= -.82065628E+03  d E =-.820660E+03  mag=     2.0000
   6 F= -.81972842E+03 E0= -.81972338E+03  d E =-.819728E+03  mag=     2.0000
   7 F= -.82066017E+03 E0= -.82065599E+03  d E =-.820660E+03  mag=     2.0000
   8 F= -.82063407E+03 E0= -.82063003E+03  d E =-.820634E+03  mag=     2.0000
   9 F= -.81996833E+03 E0= -.81996603E+03  d E =-.819968E+03  mag=     2.0000
  10 F= -.82060278E+03 E0= -.82059968E+03  d E =-.820603E+03  mag=     2.0000
  11 F= -.82070067E+03 E0= -.82069726E+03  d E =-.820701E+03  mag=     2.0000
  12 F= -.82064864E+03 E0= -.82064512E+03  d E =-.820649E+03  mag=     2.0000
  13 F= -.82071782E+03 E0= -.82071432E+03  d E =-.820718E+03  mag=     2.0000
  14 F= -.82068415E+03 E0= -.82068075E+03  d E =-.820684E+03  mag=     2.0000
  15 F= -.82052256E+03 E0= -.82051927E+03  d E =-.820523E+03  mag=     2.0000
  16 F= -.82068283E+03 E0= -.82067956E+03  d E =-.820683E+03  mag=     2.0000
  17 F= -.82061995E+03 E0= -.82061618E+03  d E =-.820620E+03  mag=     2.0000
  18 F= -.82070783E+03 E0= -.82070406E+03  d E =-.820708E+03  mag=     2.0000
  19 F= -.82070710E+03 E0= -.82070332E+03  d E =-.820707E+03  mag=     2.0000
  20 F= -.82023007E+03 E0= -.82022695E+03  d E =-.820230E+03  mag=     2.0000
   1 F= -.82071070E+03 E0= -.82070650E+03  d E =-.838994E-02  mag=     2.0000

       N       E                     dE             d eps       ncg     rms          rms(c)
DAV:   1    -0.820711725718E+03   -0.82071E+03   -0.12919E-02   904   0.138E-01    0.951E-01
DAV:   2    -0.820710843272E+03    0.88245E-03   -0.13035E-03   664   0.131E-01    0.732E-01
DAV:   3    -0.820710698049E+03    0.14522E-03   -0.44876E-04   624   0.770E-02
   1 F= -.82071070E+03 E0= -.82070650E+03  d E =-.838994E-02  mag=     2.0000

  free  energy   TOTEN  =      -820.71069805 eV
  energy  without entropy=     -820.70230811  energy(sigma->0) =     -820.70650308
```

It started from the perfect crystal's positions, with the bonds round one or two ions bent to hold the extra charge, slightly shaken. In 52 steps F fell by 1.30 eV, E0 ended at −820.7065 eV, and the largest force ended at 0.194 eV/Å. The cell's moment is 2.00 μB.

Its atoms are F 1 to 48, Rb 49 to 63 and Xe 64 to 79. These are the relaxed atoms nearest to the defect, and any others that moved far or hold much spin, with the moments that VASP found in their spheres.

| Atom | From the defect (Å) | Offset x, y, z (Å) | Moved (Å) | Moment (μB) |
|---|---|---|---|---|
| F6 | 2.84 | 2.03 −1.72 1.00 | 0.08 | 0.21 |
| F3 | 2.89 | 2.05 1.77 1.02 | 0.11 | 0.18 |
| F42 | 2.98 | −2.14 −1.77 1.06 | 0.20 | 0.17 |
| F39 | 3.00 | −2.17 1.79 1.05 | 0.23 | 0.18 |
| F40 | 3.10 | −2.05 1.40 −1.85 | 0.15 | 0.00 |
| F4 | 3.11 | 2.08 1.37 −1.88 | 0.16 | 0.00 |
| F41 | 3.12 | −2.09 −1.41 −1.85 | 0.18 | 0.00 |
| F5 | 3.15 | 2.10 −1.40 −1.88 | 0.18 | 0.00 |
| Rb51 | 3.71 | 1.90 0.01 3.19 | 0.10 | 0.00 |
| Rb62 | 3.73 | −1.92 0.01 3.20 | 0.09 | 0.00 |
| Rb54 | 3.84 | −0.02 −3.35 1.87 | 0.19 | 0.00 |
| Xe79 | 3.86 | −0.01 −0.02 −3.86 | 0.08 | 0.00 |
| Rb61 | 3.87 | −0.04 3.39 1.87 | 0.17 | 0.00 |
| Rb49 | 3.90 | 3.90 0.01 −0.09 | 0.12 | 0.00 |
| F27 | 5.61 | 1.95 −5.15 1.06 | 0.03 | 0.10 |
| F22 | 6.61 | −0.01 −5.11 4.20 | 0.10 | 0.10 |
| F23 | 6.63 | −0.01 5.13 4.20 | 0.09 | 0.10 |

VASP's levels round the last filled one were these, in eV.

```
 spin component 1
 k-point     1 :       0.2300    0.2700    0.5000
  band No.  band energies     occupation
    280      -4.3651      1.00000
    281      -4.3524      1.00000
    282      -4.3265      1.00000
    283      -4.3178      1.00000
    284      -4.3128      1.00000
    285      -4.2947      1.00000
    286      -2.0776      0.00000
    287      -1.8966      0.00000
    288      -1.7964      0.00000
    289      -1.7875      0.00000
    290      -1.6347      0.00000
    291      -1.5923      0.00000
 spin component 2
 k-point     1 :       0.2300    0.2700    0.5000
  band No.  band energies     occupation
    278      -4.1793      1.00000
    279      -4.1595      1.00000
    280      -4.1517      1.00000
    281      -4.1062      0.99982
    282      -4.0870      0.98646
    283      -4.0680      0.80796
    284      -4.0441      0.20576
    285      -3.9476      0.00000
    286      -2.0769      0.00000
    287      -1.8959      0.00000
    288      -1.7956      0.00000
    289      -1.7864      0.00000
```

The mean potential at the atoms differs from the perfect cell's so that +0.143 eV is added to each, and the perfect cell's highest filled level, −3.663 eV, is taken away. The shares are from VASP's projections on the atoms.

| Spin | Band | Level (eV) | Filling | Atoms spanned | Largest shares |
|---|---|---|---|---|---|
| up | 285 | −0.49 | 1.00 | 6 | F27 32%, F30 21%, F18 11% |
| up | 286 | 1.73 | 0.00 | 9.9 | Xe69 17%, Xe77 17%, Xe65 12% |
| down | 283 | −0.26 | 0.81 | 11 | F27 16%, F18 14%, F15 13% |
| down | 284 | −0.24 | 0.21 | 12.8 | F22 13%, F23 13%, F46 11% |

The orbital that holds the hole, or part of it, spans 11 atoms and lies near the valence band's edge, so the hole has gone to the band. From this start the defect doesn't localise that carrier, so this isn't counted as a charge state of its own. The carrier is taken as free, which leaves out any weaker binding.

##### Charge 0

VASP printed this energy after each step of the relaxation, in eV, and then these last iterations.

```
   1 F= -.82397587E+03 E0= -.82397381E+03  d E =-.411433E-02  mag=     1.0000
   1 F= -.82432982E+03 E0= -.82432862E+03  d E =-.824330E+03  mag=     1.0000
   2 F= -.82416034E+03 E0= -.82415890E+03  d E =-.824160E+03  mag=     1.0000
   3 F= -.82453542E+03 E0= -.82453427E+03  d E =-.824535E+03  mag=     1.0000
   4 F= -.82445627E+03 E0= -.82445561E+03  d E =-.824456E+03  mag=     1.0000
   5 F= -.82460116E+03 E0= -.82460021E+03  d E =-.824601E+03  mag=     1.0000
   6 F= -.82459399E+03 E0= -.82459337E+03  d E =-.824594E+03  mag=     1.0000
   7 F= -.82461262E+03 E0= -.82461197E+03  d E =-.824613E+03  mag=     1.0000
   8 F= -.82458913E+03 E0= -.82458798E+03  d E =-.824589E+03  mag=     1.0000
   9 F= -.82464085E+03 E0= -.82464007E+03  d E =-.824641E+03  mag=     1.0000
  10 F= -.82464303E+03 E0= -.82464211E+03  d E =-.824643E+03  mag=     1.0000
  11 F= -.82459943E+03 E0= -.82459870E+03  d E =-.824599E+03  mag=     1.0000
  12 F= -.82465665E+03 E0= -.82465575E+03  d E =-.824657E+03  mag=     1.0000
  13 F= -.82464729E+03 E0= -.82464665E+03  d E =-.824647E+03  mag=     1.0000
  14 F= -.82446819E+03 E0= -.82446793E+03  d E =-.824468E+03  mag=     1.0000
  15 F= -.82461006E+03 E0= -.82460966E+03  d E =-.824610E+03  mag=     1.0000
  16 F= -.82465952E+03 E0= -.82465897E+03  d E =-.824660E+03  mag=     1.0000
  17 F= -.82463533E+03 E0= -.82463482E+03  d E =-.824635E+03  mag=     1.0000
  18 F= -.82466740E+03 E0= -.82466687E+03  d E =-.824667E+03  mag=     1.0000
  19 F= -.82466124E+03 E0= -.82466062E+03  d E =-.824661E+03  mag=     1.0000
  20 F= -.82453022E+03 E0= -.82452931E+03  d E =-.824530E+03  mag=     1.0000
  21 F= -.82464579E+03 E0= -.82464504E+03  d E =-.824646E+03  mag=     1.0000
  22 F= -.82465258E+03 E0= -.82465172E+03  d E =-.824653E+03  mag=     1.0000
  23 F= -.82453065E+03 E0= -.82452945E+03  d E =-.824531E+03  mag=     1.0000
  24 F= -.82465161E+03 E0= -.82465088E+03  d E =-.824652E+03  mag=     1.0000
  25 F= -.82466188E+03 E0= -.82466127E+03  d E =-.824662E+03  mag=     1.0000
   1 F= -.82466305E+03 E0= -.82466256E+03  d E =-.979870E-03  mag=     1.0000

       N       E                     dE             d eps       ncg     rms          rms(c)
DAV:   1    -0.824663144911E+03   -0.82466E+03   -0.14159E-03   630   0.415E-02    0.261E-01
DAV:   2    -0.824663072779E+03    0.72131E-04   -0.74725E-05   645   0.482E-02    0.228E-01
DAV:   3    -0.824663048085E+03    0.24694E-04   -0.46413E-05   645   0.312E-02
   1 F= -.82466305E+03 E0= -.82466256E+03  d E =-.979870E-03  mag=     1.0000

  free  energy   TOTEN  =      -824.66304809 eV
  energy  without entropy=     -824.66206822  energy(sigma->0) =     -824.66255815
```

It has 1 hole more than the nominal charges would give. It started from PET-MAD's structure, with the bonds round one or two ions bent to hold the extra charge, slightly shaken. In 27 steps F fell by 0.69 eV, E0 ended at −824.6626 eV, and the largest force ended at 0.177 eV/Å. The cell's moment is 1.00 μB.

Its atoms are F 1 to 48, Rb 49 to 63 and Xe 64 to 79. These are the relaxed atoms nearest to the defect, and any others that moved far or hold much spin, with the moments that VASP found in their spheres.

| Atom | From the defect (Å) | Offset x, y, z (Å) | Moved (Å) | Moment (μB) |
|---|---|---|---|---|
| F42 | 2.93 | −2.09 −1.79 1.01 | 0.15 | 0.15 |
| F39 | 2.94 | −2.09 1.80 1.02 | 0.15 | 0.14 |
| F6 | 2.95 | 2.10 −1.79 1.04 | 0.17 | 0.13 |
| F3 | 2.98 | 2.13 1.81 1.03 | 0.21 | 0.14 |
| F4 | 3.07 | 2.07 1.38 −1.79 | 0.12 | 0.00 |
| F5 | 3.09 | 2.07 −1.41 −1.81 | 0.12 | 0.00 |
| F40 | 3.11 | −2.07 1.40 −1.84 | 0.14 | 0.00 |
| F41 | 3.11 | −2.08 −1.39 −1.86 | 0.16 | 0.00 |
| Rb51 | 3.70 | 1.90 0.00 3.17 | 0.10 | 0.00 |
| Rb62 | 3.71 | −1.91 0.01 3.18 | 0.10 | 0.00 |
| Xe79 | 3.86 | −0.05 0.00 −3.86 | 0.09 | 0.00 |
| Rb61 | 3.88 | 0.01 3.36 1.94 | 0.11 | 0.00 |
| Rb54 | 3.88 | 0.01 −3.37 1.93 | 0.11 | 0.00 |
| Rb57 | 3.90 | −3.90 0.00 −0.06 | 0.07 | 0.00 |

VASP's levels round the last filled one were these, in eV.

```
 spin component 1
 k-point     1 :       0.2300    0.2700    0.5000
  band No.  band energies     occupation
    280      -4.0048      1.00000
    281      -4.0013      1.00000
    282      -3.9892      1.00000
    283      -3.9703      1.00000
    284      -3.9548      1.00000
    285      -3.8805      1.00000
    286      -2.1188      0.00000
    287      -1.9366      0.00000
    288      -1.9096      0.00000
    289      -1.8699      0.00000
    290      -1.7703      0.00000
    291      -1.7595      0.00000
 spin component 2
 k-point     1 :       0.2300    0.2700    0.5000
  band No.  band energies     occupation
    279      -3.9352      1.00000
    280      -3.9290      1.00000
    281      -3.9195      1.00000
    282      -3.9052      1.00000
    283      -3.8858      1.00000
    284      -3.8266      0.98647
    285      -3.7640      0.01353
    286      -2.1185      0.00000
    287      -1.9360      0.00000
    288      -1.9089      0.00000
    289      -1.8695      0.00000
    290      -1.7700      0.00000
```

The mean potential at the atoms differs from the perfect cell's so that +0.101 eV is added to each, and the perfect cell's highest filled level, −3.663 eV, is taken away. The shares are from VASP's projections on the atoms.

| Spin | Band | Level (eV) | Filling | Atoms spanned | Largest shares |
|---|---|---|---|---|---|
| up | 285 | −0.12 | 1.00 | 6.7 | F23 20%, F47 19%, F22 19% |
| up | 286 | 1.64 | 0.00 | 10.4 | Xe69 17%, Xe77 15%, Xe73 12% |
| down | 284 | −0.06 | 0.99 | 8.8 | F23 18%, F22 16%, F47 14% |
| down | 285 | 0.00 | 0.01 | 9.4 | F42 16%, F39 16%, F3 15% |

E_defect − E_perfect = −824.6626 − (−844.4837) = 19.821 eV.

With the second sampling of k the same atoms gave this.

```
   1 F= -.82482708E+03 E0= -.82482138E+03  d E =-.114053E-01  mag=     1.0000
```

There the difference is −824.8214 − (−844.6944) = 19.873 eV. The error bar is √(0.052² + 0.010²), which is rounded to 0.05 eV.

Against the pure elements, with E_F = 0, E_f = 19.821 + (−13.638) = 6.18 ± 0.05 eV. It becomes 6.18 + (−4.87) = 1.32 eV when fixed by the rival phases.

##### Charge −1

VASP printed this energy after each step of the relaxation, in eV, and then these last iterations.

```
   1 F= -.82779932E+03 E0= -.82779932E+03  d E =-.123323E-23
   1 F= -.82803371E+03 E0= -.82803371E+03  d E =-.828034E+03
   2 F= -.82816209E+03 E0= -.82816209E+03  d E =-.828162E+03
   3 F= -.82810555E+03 E0= -.82810555E+03  d E =-.828106E+03
   4 F= -.82826759E+03 E0= -.82826759E+03  d E =-.828268E+03
   5 F= -.82819837E+03 E0= -.82819837E+03  d E =-.828198E+03
   6 F= -.82828711E+03 E0= -.82828711E+03  d E =-.828287E+03
   7 F= -.82824997E+03 E0= -.82824997E+03  d E =-.828250E+03
   8 F= -.82828978E+03 E0= -.82828978E+03  d E =-.828290E+03
   9 F= -.82827399E+03 E0= -.82827399E+03  d E =-.828274E+03
  10 F= -.82829161E+03 E0= -.82829161E+03  d E =-.828292E+03
  11 F= -.82825853E+03 E0= -.82825853E+03  d E =-.828259E+03
  12 F= -.82829420E+03 E0= -.82829420E+03  d E =-.828294E+03
  13 F= -.82827988E+03 E0= -.82827988E+03  d E =-.828280E+03
  14 F= -.82829440E+03 E0= -.82829440E+03  d E =-.828294E+03
  15 F= -.82827674E+03 E0= -.82827674E+03  d E =-.828277E+03
   1 F= -.82827677E+03 E0= -.82827677E+03  d E =-.511044E-29
   1 F= -.82829424E+03 E0= -.82829424E+03  d E =-.856725E-26

       N       E                     dE             d eps       ncg     rms          rms(c)
...
DAV:   5    -0.828300236899E+03    0.14545E-01   -0.12056E-01   840   0.902E-01    0.383E-01
DAV:   6    -0.828297507468E+03    0.27294E-02   -0.21688E-02   976   0.422E-01    0.261E-01
DAV:   7    -0.828293888468E+03    0.36190E-02   -0.66500E-03   848   0.427E-01    0.879E-02
DAV:   8    -0.828294084046E+03   -0.19558E-03   -0.79762E-03   896   0.279E-01    0.921E-02
DAV:   9    -0.828294247213E+03   -0.16317E-03   -0.18009E-03   704   0.112E-01    0.664E-02
DAV:  10    -0.828294235377E+03    0.11835E-04   -0.40235E-04   440   0.811E-02
   1 F= -.82829424E+03 E0= -.82829424E+03  d E =-.856725E-26

  free  energy   TOTEN  =      -828.29423538 eV
  energy  without entropy=     -828.29423538  energy(sigma->0) =     -828.29423538
```

At this charge every ion could keep its nominal one. It started from the perfect crystal's positions, slightly shaken. In 18 steps F fell by 0.49 eV, E0 ended at −828.2942 eV, and the largest force ended at 0.124 eV/Å. Its electrons are even in number, and this run had no unpaired spins.

Its atoms are F 1 to 48, Rb 49 to 63 and Xe 64 to 79. These are the relaxed atoms nearest to the defect, and any others that moved far.

| Atom | From the defect (Å) | Offset x, y, z (Å) | Moved (Å) |
|---|---|---|---|
| F6 | 2.95 | 2.10 −1.83 0.97 | 0.18 |
| F42 | 2.95 | −2.10 −1.83 0.96 | 0.19 |
| F3 | 2.95 | 2.10 1.83 0.96 | 0.19 |
| F39 | 2.95 | −2.10 1.83 0.96 | 0.19 |
| F5 | 3.04 | 2.04 −1.35 −1.79 | 0.08 |
| F41 | 3.04 | −2.04 −1.37 −1.79 | 0.10 |
| F40 | 3.04 | −2.04 1.37 −1.79 | 0.09 |
| F4 | 3.05 | 2.04 1.36 −1.80 | 0.09 |
| Rb51 | 3.60 | 1.89 0.00 3.07 | 0.21 |
| Rb62 | 3.61 | −1.91 0.00 3.07 | 0.21 |
| Rb61 | 3.84 | 0.00 3.34 1.90 | 0.15 |
| Rb54 | 3.84 | −0.01 −3.34 1.91 | 0.15 |
| Xe79 | 3.86 | −0.03 0.00 −3.86 | 0.09 |
| Rb49 | 3.89 | 3.89 0.00 −0.02 | 0.04 |

VASP's levels round the last filled one were these, in eV.

```
 k-point     1 :       0.2300    0.2700    0.5000
  band No.  band energies     occupation
    280      -3.6299      2.00000
    281      -3.6226      2.00000
    282      -3.6064      2.00000
    283      -3.5548      2.00000
    284      -3.5223      2.00000
    285      -3.4117      2.00000
    286      -2.2565      0.00000
    287      -2.0683      0.00000
    288      -2.0279      0.00000
    289      -1.9786      0.00000
    290      -1.8845      0.00000
    291      -1.8638      0.00000
```

The mean potential at the atoms differs from the perfect cell's so that +0.055 eV is added to each, and the perfect cell's highest filled level, −3.663 eV, is taken away. The shares are from VASP's projections on the atoms.

| Band | Level (eV) | Filling | Atoms spanned | Largest shares |
|---|---|---|---|---|
| 282 | 0.11 | 1.00 | 7 | F39 25%, F3 18%, F6 15% |
| 283 | 0.16 | 1.00 | 6.8 | F6 20%, F42 20%, F3 17% |
| 284 | 0.20 | 1.00 | 5.1 | F3 26%, F39 24%, F42 20% |
| 285 | 0.31 | 1.00 | 5.3 | F39 23%, F3 22%, F42 21% |
| 286 | 1.46 | 0.00 | 9.5 | Xe69 20%, Xe77 17%, Xe73 10% |

VASP's potentials at the atoms were these, in eV.

```
       1 -86.8800       2 -86.8049       3 -82.5711       4 -86.4741       5 -86.4594
       6 -82.5898       7 -86.8882       8 -86.8121       9 -86.7722      10 -83.0581
      11 -83.0604      12 -86.7977      13 -86.8603      14 -86.9602      15 -82.7489
      16 -86.4302      17 -86.4259      18 -82.7426      19 -86.8713      20 -86.9544
      21 -86.7672      22 -82.9961      23 -82.9920      24 -86.7476      25 -86.9035
      26 -86.8333      27 -82.7476      28 -86.4166      29 -86.4379      30 -82.7433
      31 -86.8892      32 -86.8355      33 -86.8079      34 -83.0441      35 -83.0456
      36 -86.7909      37 -86.8879      38 -86.8997      39 -82.5725      40 -86.4521
      41 -86.4628      42 -82.5806      43 -86.8956      44 -86.8941      45 -86.7009
      46 -83.0294      47 -83.0299      48 -86.7283      49 -17.3957      50 -17.0574
      51 -17.3145      52 -17.8861      53 -17.5607      54 -17.2201      55 -17.2869
      56 -17.8819      57 -17.4126      58 -17.0547      59 -17.2770      60 -17.8850
      61 -17.2156      62 -17.3208      63 -17.8790      64  -1.9943      65  -1.9388
      66  -1.6179      67  -1.8588      68  -1.9783      69  -2.0924      70  -1.6138
      71  -1.8505      72  -1.9977      73  -1.9560      74  -1.6045      75  -1.8702
      76  -1.9813      77  -2.0052      78  -1.6091      79  -1.7228
```

The point-charge model gives +0.307 eV for the images. Beyond 5.20 Å the 56 far atoms' potentials differ from the model's by +0.002 V, with a scatter of 0.091 V. So E_corr = 0.307 − (−1)(0.002) = +0.309 eV.

E_defect − E_perfect = −828.2942 − (−844.4837) = 16.190 eV.

With the second sampling of k the same atoms gave this.

```
   1 F= -.82850744E+03 E0= -.82850744E+03  d E =-.129822E-28
```

There the difference is −828.5074 − (−844.6944) = 16.187 eV. The error bar is √(0.003² + 0.091² + 0.006²), which is rounded to 0.09 eV.

Against the pure elements, with E_F = 0, E_f = 16.190 + (0.309) + (−13.638) + (−1)(−4.585) = 7.45 ± 0.09 eV. It becomes 7.45 + (−4.87) = 2.58 eV when fixed by the rival phases.

##### Its transition levels

Its lowest states cross where E_F = (7.45 − (6.18))/1 = 1.26 eV, from 0 to −1.

#### The Rb interstitial, from void 6

##### Charge +1

VASP printed this energy after each step of the relaxation, in eV, and then these last iterations.

```
   1 F= -.85725595E+03 E0= -.85725595E+03  d E =-.384170E-35
   1 F= -.85750303E+03 E0= -.85750303E+03  d E =-.857503E+03
   2 F= -.85758741E+03 E0= -.85758741E+03  d E =-.857587E+03
   3 F= -.85762061E+03 E0= -.85762061E+03  d E =-.857621E+03
   4 F= -.85764077E+03 E0= -.85764077E+03  d E =-.857641E+03
   5 F= -.85765516E+03 E0= -.85765516E+03  d E =-.857655E+03
   6 F= -.85766087E+03 E0= -.85766087E+03  d E =-.857661E+03
   7 F= -.85768249E+03 E0= -.85768249E+03  d E =-.857682E+03
   8 F= -.85768378E+03 E0= -.85768378E+03  d E =-.857684E+03
   9 F= -.85768668E+03 E0= -.85768668E+03  d E =-.857687E+03
  10 F= -.85767917E+03 E0= -.85767917E+03  d E =-.857679E+03
  11 F= -.85768745E+03 E0= -.85768745E+03  d E =-.857687E+03
  12 F= -.85768505E+03 E0= -.85768505E+03  d E =-.857685E+03
  13 F= -.85770334E+03 E0= -.85770334E+03  d E =-.857703E+03
  14 F= -.85768814E+03 E0= -.85768814E+03  d E =-.857688E+03
  15 F= -.85770572E+03 E0= -.85770572E+03  d E =-.857706E+03
  16 F= -.85767222E+03 E0= -.85767222E+03  d E =-.857672E+03
  17 F= -.85771145E+03 E0= -.85771145E+03  d E =-.857711E+03
  18 F= -.85770757E+03 E0= -.85770757E+03  d E =-.857708E+03
  19 F= -.85770930E+03 E0= -.85770930E+03  d E =-.857709E+03
  20 F= -.85770336E+03 E0= -.85770336E+03  d E =-.857703E+03
  21 F= -.85771128E+03 E0= -.85771128E+03  d E =-.857711E+03
  22 F= -.85769595E+03 E0= -.85769595E+03  d E =-.857696E+03
   1 F= -.85769596E+03 E0= -.85769596E+03  d E =-.646146E-25
   1 F= -.85771155E+03 E0= -.85771155E+03  d E =-.473581E-29

       N       E                     dE             d eps       ncg     rms          rms(c)
...
DAV:   6    -0.857721584376E+03    0.90413E-02   -0.16156E-02  1056   0.515E-01    0.297E-01
DAV:   7    -0.857712936864E+03    0.86475E-02   -0.90860E-03   952   0.638E-01    0.132E-01
DAV:   8    -0.857711725584E+03    0.12113E-02   -0.16140E-02   936   0.505E-01    0.132E-01
DAV:   9    -0.857711886517E+03   -0.16093E-03   -0.58645E-03   816   0.190E-01    0.104E-01
DAV:  10    -0.857711602769E+03    0.28375E-03   -0.83636E-04   520   0.893E-02    0.558E-02
DAV:  11    -0.857711552712E+03    0.50057E-04   -0.15724E-03   632   0.140E-01
   1 F= -.85771155E+03 E0= -.85771155E+03  d E =-.473581E-29

  free  energy   TOTEN  =      -857.71155271 eV
  energy  without entropy=     -857.71155271  energy(sigma->0) =     -857.71155271
```

At this charge every ion could keep its nominal one. It started from PET-MAD's structure, slightly shaken. In 25 steps F fell by 0.46 eV, E0 ended at −857.7115 eV, and the largest force ended at 0.123 eV/Å. Its electrons are even in number, and this run had no unpaired spins.

Its atoms are F 1 to 48, Rb 49 to 65 and Xe 66 to 81. These are the relaxed atoms nearest to the defect, and any others that moved far.

| Atom | From the defect (Å) | Offset x, y, z (Å) | Moved (Å) |
|---|---|---|---|
| Rb65 (the defect's) | 0.00 | 0.00 0.00 0.00 |  |
| F44 | 2.74 | 2.54 0.60 0.84 | 0.67 |
| F32 | 2.74 | −2.54 0.60 0.85 | 0.63 |
| F47 | 2.75 | 1.76 0.38 −2.07 | 0.32 |
| F35 | 2.76 | −1.79 0.38 −2.06 | 0.32 |
| F2 | 2.94 | −1.68 −2.32 0.66 | 0.34 |
| F14 | 2.96 | 1.70 −2.33 0.68 | 0.26 |
| Rb56 | 3.04 | −0.02 −1.70 −2.52 | 1.60 |
| F43 | 3.05 | −0.02 0.95 2.90 | 0.04 |
| Xe70 | 3.39 | −0.02 −1.10 3.20 | 0.26 |
| Xe79 | 3.51 | 2.18 2.64 0.77 | 0.40 |
| Xe75 | 3.51 | −2.19 2.64 0.77 | 0.37 |
| Rb63 | 3.84 | −0.02 2.31 −3.06 | 0.05 |
| Rb60 | 4.17 | 3.88 −1.14 −1.02 | 0.07 |
| F22 | 4.26 | 2.15 −3.05 −2.05 | 0.32 |
| F10 | 4.28 | −2.19 −3.05 −2.06 | 0.33 |
| F13 | 4.50 | −0.02 −3.13 3.23 | 0.32 |
| Rb54 | 5.21 | 2.19 −1.09 −4.60 | 0.39 |
| Rb50 | 5.23 | −2.23 −1.09 −4.61 | 0.40 |
| Rb55 | 5.73 | −0.01 −4.86 −3.03 | 0.35 |

These pairs are much closer than any of their kind in the perfect crystal: Rb–Rb at 3.04 Å, Rb–Rb at 3.10 Å, Rb–Rb at 3.10 Å and Rb–Rb at 3.21 Å.

VASP's levels round the last filled one were these, in eV.

```
 k-point     1 :       0.2300    0.2700    0.5000
  band No.  band energies     occupation
    286      -3.7357      2.00000
    287      -3.7205      2.00000
    288      -3.7069      2.00000
    289      -3.6708      2.00000
    290      -3.6633      2.00000
    291      -3.6147      2.00000
    292      -2.0241      0.00000
    293      -1.9038      0.00000
    294      -1.8466      0.00000
    295      -1.7709      0.00000
    296      -1.7317      0.00000
    297      -1.6730      0.00000
```

The mean potential at the atoms differs from the perfect cell's so that −0.042 eV is added to each, and the perfect cell's highest filled level, −3.663 eV, is taken away. The shares are from VASP's projections on the atoms.

| Band | Level (eV) | Filling | Atoms spanned | Largest shares |
|---|---|---|---|---|
| 291 | 0.01 | 1.00 | 7.3 | F11 21%, F23 21%, F10 14% |
| 292 | 1.60 | 0.00 | 10.7 | Xe75 17%, Xe79 16%, Xe67 11% |

VASP's potentials at the atoms were these, in eV.

```
       1 -86.5453       2 -86.5679       3 -82.7406       4 -86.5944       5 -86.6231
       6 -82.8534       7 -86.5349       8 -86.6193       9 -86.5189      10 -82.8055
      11 -82.6999      12 -86.5293      13 -86.8597      14 -86.5652      15 -82.9482
      16 -86.7559      17 -86.4877      18 -82.8274      19 -86.5021      20 -86.6322
      21 -86.5244      22 -82.7983      23 -82.7015      24 -86.5293      25 -86.5509
      26 -86.9224      27 -82.7445      28 -86.6148      29 -86.6237      30 -82.8520
      31 -86.5425      32 -86.8388      33 -86.5950      34 -82.8220      35 -82.9937
      36 -86.5871      37 -86.4749      38 -86.9270      39 -82.7509      40 -86.4661
      41 -86.7596      42 -82.8420      43 -86.7436      44 -86.8502      45 -86.5892
      46 -82.8135      47 -83.0004      48 -86.5916      49 -17.5206      50 -17.5197
      51 -17.0924      52 -17.4666      53 -17.5185      54 -17.5097      55 -17.3779
      56 -17.7320      57 -17.5314      58 -17.1333      59 -17.1049      60 -17.4658
      61 -17.5295      62 -17.1342      63 -17.2126      64 -17.5304      65 -18.7164
      66  -1.5861      67  -1.6946      68  -1.7207      69  -1.4846      70  -1.8685
      71  -1.6958      72  -1.8570      73  -1.4840      74  -1.5801      75  -1.9657
      76  -1.7241      77  -1.6021      78  -1.4961      79  -1.9674      80  -1.5564
      81  -1.5997
```

The point-charge model gives +0.307 eV for the images. Beyond 5.20 Å the 52 far atoms' potentials differ from the model's by +0.057 V, with a scatter of 0.135 V. So E_corr = 0.307 − (+1)(0.057) = +0.250 eV.

E_defect − E_perfect = −857.7115 − (−844.4837) = −13.228 eV.

With the second sampling of k the same atoms gave this.

```
   1 F= -.85789471E+03 E0= -.85789471E+03  d E =-.780899E-15
```

There the difference is −857.8947 − (−844.6944) = −13.200 eV. The error bar is √(0.028² + 0.135² + 0.006²), which is rounded to 0.14 eV.

Against the pure elements, with E_F = 0, E_f = −13.228 + (0.250) − (−13.638) + (+1)(−4.585) = −3.92 ± 0.14 eV. It becomes −3.92 − (−4.87) = 0.94 eV when fixed by the rival phases.

##### Charge 0

VASP printed this energy after each step of the relaxation, in eV, and then these last iterations.

```
   1 F= -.85902075E+03 E0= -.85901791E+03  d E =-.567585E-02  mag=     1.0000
   1 F= -.85927527E+03 E0= -.85927220E+03  d E =-.859275E+03  mag=     1.0000
   2 F= -.85932369E+03 E0= -.85932106E+03  d E =-.859324E+03  mag=     1.0000
   3 F= -.85957127E+03 E0= -.85957121E+03  d E =-.859571E+03  mag=     1.0000
   4 F= -.85980818E+03 E0= -.85980818E+03  d E =-.859808E+03  mag=     1.0000
   5 F= -.85988932E+03 E0= -.85988932E+03  d E =-.859889E+03  mag=     1.0000
   6 F= -.85990869E+03 E0= -.85990868E+03  d E =-.859909E+03  mag=     1.0000
   7 F= -.86003082E+03 E0= -.86003082E+03  d E =-.860031E+03  mag=     1.0000
   8 F= -.85983736E+03 E0= -.85983736E+03  d E =-.859837E+03  mag=     1.0000
   9 F= -.86022121E+03 E0= -.86022121E+03  d E =-.860221E+03  mag=     1.0000
  10 F= -.86008349E+03 E0= -.86008349E+03  d E =-.860083E+03  mag=     1.0000
  11 F= -.86027777E+03 E0= -.86027777E+03  d E =-.860278E+03  mag=     1.0000
  12 F= -.86024461E+03 E0= -.86024461E+03  d E =-.860245E+03  mag=     1.0000
  13 F= -.86029711E+03 E0= -.86029711E+03  d E =-.860297E+03  mag=     1.0000
  14 F= -.86027765E+03 E0= -.86027765E+03  d E =-.860278E+03  mag=     1.0000
  15 F= -.86028799E+03 E0= -.86028799E+03  d E =-.860288E+03  mag=     1.0000
  16 F= -.86026759E+03 E0= -.86026759E+03  d E =-.860268E+03  mag=     1.0000
  17 F= -.86030834E+03 E0= -.86030834E+03  d E =-.860308E+03  mag=     1.0000
  18 F= -.86028552E+03 E0= -.86028552E+03  d E =-.860286E+03  mag=     1.0000
  19 F= -.86031461E+03 E0= -.86031461E+03  d E =-.860315E+03  mag=     1.0000
  20 F= -.86031334E+03 E0= -.86031334E+03  d E =-.860313E+03  mag=     1.0000
  21 F= -.86020927E+03 E0= -.86020927E+03  d E =-.860209E+03  mag=     1.0000
  22 F= -.86030544E+03 E0= -.86030544E+03  d E =-.860305E+03  mag=     1.0000
  23 F= -.86030873E+03 E0= -.86030873E+03  d E =-.860309E+03  mag=     1.0000
  24 F= -.86002667E+03 E0= -.86002667E+03  d E =-.860027E+03  mag=     1.0000
  25 F= -.86029521E+03 E0= -.86029521E+03  d E =-.860295E+03  mag=     1.0000
  26 F= -.86030825E+03 E0= -.86030825E+03  d E =-.860308E+03  mag=     1.0000
   1 F= -.86030872E+03 E0= -.86030872E+03  d E =-.394444E-23  mag=     1.0000

       N       E                     dE             d eps       ncg     rms          rms(c)
DAV:   1    -0.860308717860E+03   -0.86031E+03   -0.38774E-06   720   0.118E-02    0.310E-03
DAV:   2    -0.860308717929E+03   -0.68947E-07   -0.15209E-06   660   0.688E-03    0.309E-03
DAV:   3    -0.860308718018E+03   -0.89531E-07   -0.91712E-07   630   0.603E-03
   1 F= -.86030872E+03 E0= -.86030872E+03  d E =-.394444E-23  mag=     1.0000

  free  energy   TOTEN  =      -860.30871802 eV
  energy  without entropy=     -860.30871802  energy(sigma->0) =     -860.30871802
```

It has 1 electron more than the nominal charges would give. It started from PET-MAD's structure, with the bonds round one or two ions bent to hold the extra charge, slightly shaken. In 28 steps F fell by 1.29 eV, E0 ended at −860.3087 eV, and the largest force ended at 0.188 eV/Å. The cell's moment is 1.00 μB.

Its atoms are F 1 to 48, Rb 49 to 65 and Xe 66 to 81. These are the relaxed atoms nearest to the defect, and any others that moved far or hold much spin, with the moments that VASP found in their spheres.

| Atom | From the defect (Å) | Offset x, y, z (Å) | Moved (Å) | Moment (μB) |
|---|---|---|---|---|
| Rb65 (the defect's) | 0.00 | 0.00 0.00 0.00 |  | 0.00 |
| F44 | 2.66 | 2.44 −0.02 1.05 | 0.61 | 0.23 |
| F47 | 2.75 | 1.69 0.12 −2.17 | 0.42 | 0.00 |
| F35 | 2.75 | −1.82 0.13 −2.07 | 0.38 | 0.00 |
| F32 | 2.77 | −2.59 0.38 0.88 | 0.64 | 0.00 |
| F14 | 2.88 | 1.32 −2.53 0.36 | 0.70 | 0.01 |
| Rb56 | 3.04 | −0.06 −2.02 −2.27 | 1.47 | 0.00 |
| F43 | 3.05 | −0.18 0.74 2.96 | 0.13 | 0.00 |
| F2 | 3.14 | −1.77 −2.52 0.62 | 0.34 | 0.00 |
| Xe79 | 3.36 | 2.18 2.43 0.78 | 0.41 | 0.39 |
| Xe75 | 3.41 | −2.26 2.42 0.82 | 0.38 | 0.00 |
| Xe70 | 3.43 | −0.09 −1.32 3.16 | 0.19 | 0.00 |
| Rb63 | 3.73 | −0.07 2.09 −3.09 | 0.11 | 0.00 |
| Rb60 | 4.15 | 3.81 −1.33 −0.99 | 0.06 | 0.00 |
| F22 | 4.55 | 2.21 −3.27 −2.25 | 0.47 | 0.00 |
| F10 | 4.55 | −2.29 −3.31 −2.14 | 0.42 | 0.00 |
| Rb54 | 5.17 | 2.09 −1.36 −4.53 | 0.33 | 0.00 |
| Rb50 | 5.19 | −2.22 −1.35 −4.49 | 0.31 | 0.00 |
| Rb59 | 5.20 | −3.75 1.92 −3.04 | 0.31 | 0.00 |
| F38 | 5.25 | 1.90 4.79 0.97 | 0.60 | 0.27 |
| F15 | 5.83 | −0.07 −3.08 −4.95 | 0.32 | 0.00 |
| Rb55 | 5.96 | −0.08 −5.13 −3.03 | 0.40 | 0.00 |

These pairs are much closer than any of their kind in the perfect crystal: Rb–Rb at 3.04 Å, Rb–Rb at 3.17 Å, Rb–Rb at 3.19 Å and Rb–Rb at 3.20 Å.

VASP's levels round the last filled one were these, in eV.

```
 spin component 1
 k-point     1 :       0.2300    0.2700    0.5000
  band No.  band energies     occupation
    287      -3.7331      1.00000
    288      -3.6950      1.00000
    289      -3.6845      1.00000
    290      -3.6555      1.00000
    291      -3.6015      1.00000
    292      -3.2064      1.00000
    293      -2.0464      0.00000
    294      -1.9272      0.00000
    295      -1.8684      0.00000
    296      -1.7958      0.00000
    297      -1.6936      0.00000
    298      -1.6697      0.00000
 spin component 2
 k-point     1 :       0.2300    0.2700    0.5000
  band No.  band energies     occupation
    286      -3.7722      1.00000
    287      -3.7303      1.00000
    288      -3.6838      1.00000
    289      -3.6761      1.00000
    290      -3.6141      1.00000
    291      -3.5712      1.00000
    292      -2.0984      0.00000
    293      -2.0441      0.00000
    294      -1.8794      0.00000
    295      -1.8653      0.00000
    296      -1.7908      0.00000
    297      -1.6923      0.00000
```

The mean potential at the atoms differs from the perfect cell's so that −0.080 eV is added to each, and the perfect cell's highest filled level, −3.663 eV, is taken away. The shares are from VASP's projections on the atoms.

| Spin | Band | Level (eV) | Filling | Atoms spanned | Largest shares |
|---|---|---|---|---|---|
| up | 292 | 0.38 | 1.00 | 3.5 | Xe79 44%, F44 21%, F38 20% |
| up | 293 | 1.54 | 0.00 | 9.1 | Xe72 24%, Xe80 12%, Xe76 10% |
| down | 291 | 0.01 | 1.00 | 1.9 | F46 71%, F23 9%, Xe79 5% |
| down | 292 | 1.48 | 0.00 | 7.5 | Xe79 27%, Xe71 14%, F38 13% |

E_defect − E_perfect = −860.3087 − (−844.4837) = −15.825 eV.

With the second sampling of k the same atoms gave this.

```
   1 F= -.86048570E+03 E0= -.86048570E+03  d E =-.946391E-19  mag=     1.0000
```

There the difference is −860.4857 − (−844.6944) = −15.791 eV. The error bar is √(0.034² + 0.012²), which is rounded to 0.04 eV.

Against the pure elements, with E_F = 0, E_f = −15.825 − (−13.638) = −2.19 ± 0.04 eV. It becomes −2.19 − (−4.87) = 2.68 eV when fixed by the rival phases.

##### Charge −1

VASP printed this energy after each step of the relaxation, in eV, and then these last iterations.

```
   1 F= -.86107461E+03 E0= -.86106996E+03  d E =-.929470E-02
   1 F= -.86176601E+03 E0= -.86175807E+03  d E =-.861766E+03
   2 F= -.86198125E+03 E0= -.86197247E+03  d E =-.861981E+03
   3 F= -.86201369E+03 E0= -.86200521E+03  d E =-.862014E+03
   4 F= -.86209236E+03 E0= -.86208469E+03  d E =-.862092E+03
   5 F= -.86210386E+03 E0= -.86209817E+03  d E =-.862104E+03
   6 F= -.86218411E+03 E0= -.86217984E+03  d E =-.862184E+03
   7 F= -.86215036E+03 E0= -.86215023E+03  d E =-.862150E+03
   8 F= -.86227853E+03 E0= -.86227853E+03  d E =-.862279E+03
   9 F= -.86227001E+03 E0= -.86227001E+03  d E =-.862270E+03
  10 F= -.86230702E+03 E0= -.86230702E+03  d E =-.862307E+03
  11 F= -.86232277E+03 E0= -.86232276E+03  d E =-.862323E+03
  12 F= -.86231049E+03 E0= -.86231048E+03  d E =-.862310E+03
  13 F= -.86235108E+03 E0= -.86235106E+03  d E =-.862351E+03
  14 F= -.86234651E+03 E0= -.86234650E+03  d E =-.862347E+03
  15 F= -.86236000E+03 E0= -.86235997E+03  d E =-.862360E+03
  16 F= -.86234038E+03 E0= -.86234034E+03  d E =-.862340E+03
  17 F= -.86236715E+03 E0= -.86236712E+03  d E =-.862367E+03
  18 F= -.86233181E+03 E0= -.86233177E+03  d E =-.862332E+03
  19 F= -.86237026E+03 E0= -.86237022E+03  d E =-.862370E+03
  20 F= -.86236709E+03 E0= -.86236706E+03  d E =-.862367E+03
  21 F= -.86236877E+03 E0= -.86236873E+03  d E =-.862369E+03
  22 F= -.86236564E+03 E0= -.86236560E+03  d E =-.862366E+03
  23 F= -.86237210E+03 E0= -.86237205E+03  d E =-.862372E+03
  24 F= -.86237089E+03 E0= -.86237084E+03  d E =-.862371E+03
   1 F= -.86236895E+03 E0= -.86236889E+03  d E =-.104273E-03

       N       E                     dE             d eps       ncg     rms          rms(c)
DAV:   1    -0.862373216842E+03   -0.86237E+03   -0.40326E-02   472   0.198E-01    0.120E+00
DAV:   2    -0.862370645252E+03    0.25716E-02   -0.23303E-03   376   0.242E-01    0.114E+00
DAV:   3    -0.862368945318E+03    0.16999E-02   -0.73641E-03   352   0.141E-01
   1 F= -.86236895E+03 E0= -.86236889E+03  d E =-.104273E-03

  free  energy   TOTEN  =      -862.36894532 eV
  energy  without entropy=     -862.36884104  energy(sigma->0) =     -862.36889318
```

It has 2 electrons more than the nominal charges would give. It started from PET-MAD's structure, slightly shaken. In 26 steps F fell by 1.29 eV, E0 ended at −862.3689 eV, and the largest force ended at 0.164 eV/Å. Its electrons are even in number, and this run had no unpaired spins.

Its atoms are F 1 to 48, Rb 49 to 65 and Xe 66 to 81. These are the relaxed atoms nearest to the defect, and any others that moved far.

| Atom | From the defect (Å) | Offset x, y, z (Å) | Moved (Å) |
|---|---|---|---|
| Rb65 (the defect's) | 0.00 | 0.00 0.00 0.00 |  |
| F44 | 2.68 | 2.46 −0.14 1.06 | 0.55 |
| F32 | 2.70 | −2.48 −0.12 1.05 | 0.55 |
| F47 | 2.76 | 1.72 −0.11 −2.16 | 0.45 |
| F35 | 2.77 | −1.73 −0.11 −2.16 | 0.46 |
| Rb56 | 3.04 | −0.01 −2.28 −2.01 | 1.32 |
| F43 | 3.07 | −0.02 0.58 3.01 | 0.02 |
| F14 | 3.10 | 1.56 −2.63 0.52 | 0.53 |
| F2 | 3.11 | −1.55 −2.64 0.51 | 0.58 |
| Xe75 | 3.35 | −2.27 2.27 0.98 | 0.51 |
| Xe79 | 3.36 | 2.30 2.27 0.92 | 0.52 |
| Xe70 | 3.47 | −0.02 −1.47 3.14 | 0.11 |
| Rb63 | 3.63 | −0.01 1.87 −3.11 | 0.17 |
| Rb60 | 4.31 | 3.89 −1.58 −0.95 | 0.08 |
| F22 | 4.74 | 2.24 −3.49 −2.30 | 0.52 |
| F10 | 4.75 | −2.26 −3.48 −2.31 | 0.53 |
| Rb51 | 5.04 | 3.68 1.70 −3.00 | 0.33 |
| Rb59 | 5.04 | −3.69 1.70 −2.99 | 0.33 |
| F38 | 5.10 | 1.98 4.60 0.99 | 0.61 |
| F26 | 5.10 | −1.98 4.60 0.99 | 0.61 |
| Rb50 | 5.19 | −2.11 −1.61 −4.46 | 0.30 |
| F31 | 5.26 | −4.09 0.67 3.24 | 0.31 |
| F1 | 5.98 | −3.70 −3.42 3.21 | 0.33 |
| F25 | 6.00 | 3.69 −3.46 3.24 | 0.33 |

These pairs are much closer than any of their kind in the perfect crystal: Rb–Rb at 3.04 Å and Rb–Rb at 3.21 Å.

VASP's levels round the last filled one were these, in eV.

```
 k-point     1 :       0.2300    0.2700    0.5000
  band No.  band energies     occupation
    287      -3.7143      2.00000
    288      -3.6963      2.00000
    289      -3.6891      2.00000
    290      -3.6544      2.00000
    291      -3.6052      2.00000
    292      -2.6476      1.99896
    293      -2.5548      0.00104
    294      -2.2191      0.00000
    295      -2.0502      0.00000
    296      -1.9146      0.00000
    297      -1.8118      0.00000
    298      -1.7058      0.00000
```

The mean potential at the atoms differs from the perfect cell's so that −0.118 eV is added to each, and the perfect cell's highest filled level, −3.663 eV, is taken away. The shares are from VASP's projections on the atoms.

| Band | Level (eV) | Filling | Atoms spanned | Largest shares |
|---|---|---|---|---|
| 292 | 0.90 | 1.00 | 7.5 | Xe75 23%, Xe79 19%, F32 11% |
| 293 | 0.99 | 0.00 | 6.3 | Xe79 25%, Xe75 22%, F38 12% |
| 294 | 1.33 | 0.00 | 9 | Xe72 23%, Xe80 12%, Xe76 11% |
| 295 | 1.50 | 0.00 | 8.3 | Xe76 19%, Xe72 18%, Xe68 18% |

VASP's potentials at the atoms were these, in eV.

```
       1 -86.3834       2 -86.0724       3 -83.0665       4 -86.9096       5 -86.9168
       6 -83.2527       7 -86.3808       8 -86.3174       9 -86.7224      10 -82.7962
      11 -82.7368      12 -86.7389      13 -86.7625      14 -86.1165      15 -83.1885
      16 -87.0309      17 -86.8896      18 -83.2191      19 -86.4096      20 -86.2502
      21 -86.7430      22 -82.8203      23 -82.7323      24 -86.7504      25 -86.3685
      26 -84.7847      27 -83.0809      28 -86.9357      29 -86.9354      30 -83.2274
      31 -86.3842      32 -84.5275      33 -86.7907      34 -82.6204      35 -83.0110
      36 -86.8053      37 -86.3709      38 -84.6724      39 -83.1174      40 -86.8577
      41 -87.0506      42 -83.2699      43 -86.7011      44 -84.4199      45 -86.7676
      46 -82.6299      47 -83.0234      48 -86.7757      49 -17.9742      50 -17.4997
      51 -17.2371      52 -17.2869      53 -17.9752      54 -17.5109      55 -17.5911
      56 -17.8537      57 -17.9545      58 -17.2857      59 -17.2383      60 -17.3042
      61 -17.9199      62 -17.2745      63 -17.4452      64 -17.3705      65 -18.2327
      66  -1.3034      67  -1.3555      68  -2.0530      69  -1.7290      70  -1.7589
      71  -1.3478      72  -2.1518      73  -1.7398      74  -1.2892      75   0.1423
      76  -2.0575      77  -1.8413      78  -1.3287      79   0.2062      80  -1.9627
      81  -1.8144
```

F38, 5.1 Å away, lies 1.9 V from the far atoms' median. So the alignment leaves out F20 and Rb64. F44, 2.7 Å away, lies 1.9 V from the far atoms' median. So the alignment leaves out F7 and Xe74. F32, 2.7 Å away, lies 1.8 V from the far atoms' median. So the alignment leaves out Xe66 and F31. F26, 5.1 Å away, lies 1.8 V from the far atoms' median. So the alignment leaves out F8.

The point-charge model gives +0.307 eV for the images. Beyond 5.20 Å the 45 remaining far atoms' potentials differ from the model's by +0.013 V, with a scatter of 0.179 V. So E_corr = 0.307 − (−1)(0.013) = +0.320 eV.

E_defect − E_perfect = −862.3689 − (−844.4837) = −17.885 eV.

With the second sampling of k the same atoms gave this.

```
   1 F= -.86239014E+03 E0= -.86238187E+03  d E =-.165468E-01
```

There the difference is −862.3819 − (−844.6944) = −17.687 eV. The error bar is √(0.198² + 0.179² + 0.009²), which is rounded to 0.27 eV.

Against the pure elements, with E_F = 0, E_f = −17.885 + (0.320) − (−13.638) + (−1)(−4.585) = 0.66 ± 0.27 eV. It becomes 0.66 − (−4.87) = 5.52 eV when fixed by the rival phases.

##### Its transition levels

Its lowest states cross where E_F = (−2.19 − (−3.92))/1 = 1.74 eV, from +1 to 0 and E_F = (0.66 − (−2.19))/1 = 2.84 eV, from 0 to −1.

#### The Rb-on-Xe antisite, on site Xe2

##### Charge 0

VASP printed this energy after each step of the relaxation, in eV, and then these last iterations.

```
   1 F= -.83750399E+03 E0= -.83749955E+03  d E =-.887094E-02  mag=     1.0000
   1 F= -.83805930E+03 E0= -.83805497E+03  d E =-.838059E+03  mag=     1.0000
   2 F= -.83798066E+03 E0= -.83797651E+03  d E =-.837981E+03  mag=     1.0000
   3 F= -.83818839E+03 E0= -.83818393E+03  d E =-.838188E+03  mag=     1.0000
   4 F= -.83826570E+03 E0= -.83826110E+03  d E =-.838266E+03  mag=     1.0000
   5 F= -.83777536E+03 E0= -.83777101E+03  d E =-.837775E+03  mag=     1.0000
   6 F= -.83827035E+03 E0= -.83826582E+03  d E =-.838270E+03  mag=     1.0000
   7 F= -.83825382E+03 E0= -.83824912E+03  d E =-.838254E+03  mag=     1.0000
   8 F= -.83802945E+03 E0= -.83802495E+03  d E =-.838029E+03  mag=     1.0000
   9 F= -.83826819E+03 E0= -.83826356E+03  d E =-.838268E+03  mag=     1.0000
  10 F= -.83830211E+03 E0= -.83829749E+03  d E =-.838302E+03  mag=     1.0000
  11 F= -.83745137E+03 E0= -.83744681E+03  d E =-.837451E+03  mag=     1.0000
  12 F= -.83823166E+03 E0= -.83822726E+03  d E =-.838232E+03  mag=     1.0000
  13 F= -.83831581E+03 E0= -.83831134E+03  d E =-.838316E+03  mag=     1.0000
  14 F= -.83830748E+03 E0= -.83830284E+03  d E =-.838307E+03  mag=     1.0000
  15 F= -.83748756E+03 E0= -.83748238E+03  d E =-.837488E+03  mag=     1.0000
  16 F= -.83825095E+03 E0= -.83824608E+03  d E =-.838251E+03  mag=     1.0000
  17 F= -.83831706E+03 E0= -.83831239E+03  d E =-.838317E+03  mag=     1.0000
  18 F= -.83829974E+03 E0= -.83829513E+03  d E =-.838300E+03  mag=     1.0000
  19 F= -.83823078E+03 E0= -.83822613E+03  d E =-.838231E+03  mag=     1.0000
  20 F= -.83727574E+03 E0= -.83727124E+03  d E =-.837276E+03  mag=     1.0000
   1 F= -.83823505E+03 E0= -.83823101E+03  d E =-.808826E-02  mag=     1.0000
   1 F= -.83832106E+03 E0= -.83831600E+03  d E =-.101132E-01  mag=     1.0000

       N       E                     dE             d eps       ncg     rms          rms(c)
DAV:   1    -0.838321330438E+03   -0.83832E+03   -0.14404E-02  1185   0.192E-01    0.620E-01
DAV:   2    -0.838321181558E+03    0.14888E-03   -0.89164E-04   630   0.151E-01    0.513E-01
DAV:   3    -0.838321061127E+03    0.12043E-03   -0.43552E-04   690   0.111E-01
   1 F= -.83832106E+03 E0= -.83831600E+03  d E =-.101132E-01  mag=     1.0000

  free  energy   TOTEN  =      -838.32106113 eV
  energy  without entropy=     -838.31094796  energy(sigma->0) =     -838.31600455
```

It started from PET-MAD's structure, with the bonds round one or two ions bent to hold the extra charge, slightly shaken. In 23 steps F fell by 0.82 eV, E0 ended at −838.3160 eV, and the largest force ended at 0.284 eV/Å. The cell's moment is 1.00 μB.

Its atoms are F 1 to 48, Rb 49 to 65 and Xe 66 to 80. These are the relaxed atoms nearest to the defect, and any others that moved far or hold much spin, with the moments that VASP found in their spheres.

| Atom | From the defect (Å) | Offset x, y, z (Å) | Moved (Å) | Moment (μB) |
|---|---|---|---|---|
| Rb65 (the defect's) | 0.00 | 0.00 0.00 0.00 | 0.26 | 0.01 |
| F38 | 2.51 | 0.12 2.44 0.57 | 0.40 | 0.19 |
| F44 | 2.51 | 0.23 −2.41 0.66 | 0.50 | 0.17 |
| F47 | 2.85 | 0.06 −1.61 −2.36 | 0.10 | 0.04 |
| F46 | 2.94 | 0.06 1.69 −2.40 | 0.05 | 0.06 |
| F43 | 3.37 | −1.86 −1.32 2.49 | 0.06 | 0.00 |
| F37 | 3.40 | −1.86 1.40 2.48 | 0.08 | 0.00 |
| F7 | 3.51 | 2.00 −1.32 2.56 | 0.03 | 0.00 |
| F1 | 3.53 | 2.01 1.40 2.55 | 0.03 | 0.00 |
| Xe75 | 3.82 | −3.81 0.04 0.29 | 0.08 | 0.00 |
| Xe67 | 3.95 | 3.93 0.05 0.29 | 0.05 | 0.00 |
| Rb63 | 3.95 | −1.93 0.02 −3.44 | 0.05 | 0.00 |
| Rb51 | 4.00 | 2.06 0.04 −3.43 | 0.04 | 0.00 |
| Rb56 | 4.06 | −1.83 −3.39 −1.27 | 0.15 | 0.00 |

VASP's levels round the last filled one were these, in eV.

```
 spin component 1
 k-point     1 :       0.2300    0.2700    0.5000
  band No.  band energies     occupation
    283      -4.0630      1.00000
    284      -4.0568      1.00000
    285      -4.0515      1.00000
    286      -4.0354      1.00000
    287      -4.0310      1.00000
    288      -3.9998      1.00000
    289      -2.0952      0.00000
    290      -1.9135      0.00000
    291      -1.9094      0.00000
    292      -1.8072      0.00000
    293      -1.7235      0.00000
    294      -1.6173      0.00000
 spin component 2
 k-point     1 :       0.2300    0.2700    0.5000
  band No.  band energies     occupation
    282      -4.0089      1.00000
    283      -3.9958      1.00000
    284      -3.9736      1.00000
    285      -3.9592      1.00000
    286      -3.9211      0.99976
    287      -3.8784      0.68121
    288      -3.8651      0.31904
    289      -2.0948      0.00000
    290      -1.9131      0.00000
    291      -1.9090      0.00000
    292      -1.8063      0.00000
    293      -1.7231      0.00000
```

The mean potential at the atoms differs from the perfect cell's so that +0.011 eV is added to each, and the perfect cell's highest filled level, −3.663 eV, is taken away. The shares are from VASP's projections on the atoms.

| Spin | Band | Level (eV) | Filling | Atoms spanned | Largest shares |
|---|---|---|---|---|---|
| up | 288 | −0.33 | 1.00 | 11.1 | F3 12%, F6 11%, F30 11% |
| up | 289 | 1.58 | 0.00 | 9.6 | Xe76 19%, Xe68 17%, Xe79 11% |
| down | 287 | −0.20 | 0.68 | 13.8 | F30 10%, F18 10%, F15 10% |
| down | 288 | −0.19 | 0.32 | 7.7 | F38 25%, F44 22%, F46 8% |

The orbital that holds the hole, or part of it, spans 13.8 atoms and lies near the valence band's edge, so the hole has gone to the band. From this start the defect doesn't localise that carrier, so this isn't counted as a charge state of its own. The carrier is taken as free, which leaves out any weaker binding.

##### Charge −1

VASP printed this energy after each step of the relaxation, in eV, and then these last iterations.

```
   1 F= -.83974683E+03 E0= -.83974304E+03  d E =-.757415E-02
   1 F= -.84165636E+03 E0= -.84165636E+03  d E =-.841656E+03
   2 F= -.84175061E+03 E0= -.84175061E+03  d E =-.841751E+03
   3 F= -.84199804E+03 E0= -.84199804E+03  d E =-.841998E+03
   4 F= -.84194344E+03 E0= -.84194344E+03  d E =-.841943E+03
   5 F= -.84208644E+03 E0= -.84208644E+03  d E =-.842086E+03
   6 F= -.84207872E+03 E0= -.84207872E+03  d E =-.842079E+03
   7 F= -.84209920E+03 E0= -.84209920E+03  d E =-.842099E+03
   8 F= -.84206932E+03 E0= -.84206932E+03  d E =-.842069E+03
   9 F= -.84211660E+03 E0= -.84211660E+03  d E =-.842117E+03
  10 F= -.84207886E+03 E0= -.84207886E+03  d E =-.842079E+03
  11 F= -.84212578E+03 E0= -.84212578E+03  d E =-.842126E+03
  12 F= -.84211448E+03 E0= -.84211448E+03  d E =-.842114E+03
  13 F= -.84211756E+03 E0= -.84211756E+03  d E =-.842118E+03
  14 F= -.84210969E+03 E0= -.84210969E+03  d E =-.842110E+03
  15 F= -.84206009E+03 E0= -.84206009E+03  d E =-.842060E+03
  16 F= -.84211884E+03 E0= -.84211884E+03  d E =-.842119E+03
  17 F= -.84208357E+03 E0= -.84208357E+03  d E =-.842084E+03
  18 F= -.84212541E+03 E0= -.84212541E+03  d E =-.842125E+03
   1 F= -.84212596E+03 E0= -.84212596E+03  d E =-.150310E-34

       N       E                     dE             d eps       ncg     rms          rms(c)
DAV:   1    -0.842125954844E+03   -0.84213E+03   -0.10757E-05   312   0.188E-02    0.303E-03
DAV:   2    -0.842125955511E+03   -0.66707E-06   -0.66584E-06   312   0.168E-02    0.305E-03
DAV:   3    -0.842125955978E+03   -0.46684E-06   -0.48233E-06   312   0.126E-02
   1 F= -.84212596E+03 E0= -.84212596E+03  d E =-.150310E-34

  free  energy   TOTEN  =      -842.12595598 eV
  energy  without entropy=     -842.12595598  energy(sigma->0) =     -842.12595598
```

At this charge every ion could keep its nominal one. It started from the perfect crystal's positions, slightly shaken. In 20 steps F fell by 2.38 eV, E0 ended at −842.1260 eV, and the largest force ended at 0.122 eV/Å. Its electrons are even in number, and this run had no unpaired spins.

Its atoms are F 1 to 48, Rb 49 to 65 and Xe 66 to 80. These are the relaxed atoms nearest to the defect, and any others that moved far.

| Atom | From the defect (Å) | Offset x, y, z (Å) | Moved (Å) |
|---|---|---|---|
| Rb65 (the defect's) | 0.00 | 0.00 0.00 0.00 | 0.42 |
| F44 | 2.55 | 0.02 −2.43 0.76 | 0.43 |
| F38 | 2.55 | 0.03 2.43 0.76 | 0.43 |
| F46 | 2.88 | 0.02 1.66 −2.35 | 0.10 |
| F47 | 2.88 | 0.02 −1.66 −2.35 | 0.11 |
| F7 | 3.57 | 1.95 −1.33 2.67 | 0.07 |
| F37 | 3.57 | −1.95 1.36 2.66 | 0.07 |
| F43 | 3.57 | −1.95 −1.38 2.66 | 0.05 |
| F1 | 3.59 | 1.95 1.37 2.68 | 0.03 |
| Rb63 | 3.85 | −1.98 0.00 −3.30 | 0.06 |
| Rb51 | 3.87 | 2.02 0.00 −3.30 | 0.08 |
| Xe75 | 3.88 | −3.85 0.03 0.44 | 0.09 |
| Xe67 | 3.90 | 3.88 0.02 0.44 | 0.05 |
| Rb56 | 4.06 | −1.87 −3.41 −1.16 | 0.13 |

VASP's levels round the last filled one were these, in eV.

```
 k-point     1 :       0.2300    0.2700    0.5000
  band No.  band energies     occupation
    283      -3.8046      2.00000
    284      -3.7875      2.00000
    285      -3.7436      2.00000
    286      -3.7366      2.00000
    287      -3.6594      2.00000
    288      -3.5097      2.00000
    289      -2.2665      0.00000
    290      -2.0910      0.00000
    291      -1.9364      0.00000
    292      -1.9147      0.00000
    293      -1.8144      0.00000
    294      -1.7355      0.00000
```

The mean potential at the atoms differs from the perfect cell's so that −0.031 eV is added to each, and the perfect cell's highest filled level, −3.663 eV, is taken away. The shares are from VASP's projections on the atoms.

| Band | Level (eV) | Filling | Atoms spanned | Largest shares |
|---|---|---|---|---|
| 288 | 0.12 | 1.00 | 3.2 | F38 42%, F44 36%, Rb65 6% |
| 289 | 1.37 | 0.00 | 10 | Xe68 15%, Xe76 15%, Xe72 14% |

VASP's potentials at the atoms were these, in eV.

```
       1 -86.4203       2 -86.6746       3 -83.1326       4 -86.9721       5 -86.9760
       6 -83.1163       7 -86.4439       8 -86.6693       9 -86.7312      10 -82.8815
      11 -82.8673      12 -86.7421      13 -86.3830      14 -86.3136      15 -83.0713
      16 -86.9721      17 -86.9519      18 -83.0942      19 -86.4141      20 -86.3351
      21 -86.7763      22 -82.8307      23 -82.8407      24 -86.7712      25 -86.3873
      26 -86.6901      27 -83.0707      28 -86.9785      29 -86.9772      30 -83.0738
      31 -86.3904      32 -86.6708      33 -86.7397      34 -82.8896      35 -82.8730
      36 -86.7354      37 -86.4516      38 -82.8483      39 -83.1459      40 -86.9461
      41 -86.9560      42 -83.1298      43 -86.4431      44 -82.8615      45 -86.7557
      46 -82.9343      47 -82.9393      48 -86.7648      49 -17.9473      50 -17.4117
      51 -17.4337      52 -17.5471      53 -17.9508      54 -17.3847      55 -17.3542
      56 -17.5562      57 -17.9415      58 -17.4116      59 -17.3632      60 -17.5531
      61 -17.9905      62 -17.3945      63 -17.4305      64 -17.5529      65 -17.7412
      66  -1.3646      67  -1.8498      68  -2.0964      69  -1.8436      70  -1.3742
      71  -1.4271      72  -2.0898      73  -1.8614      74  -1.3786      75  -1.8643
      76  -2.0979      77  -1.8472      78  -1.3893      79  -2.0796      80  -1.8218
```

The point-charge model gives +0.307 eV for the images. Beyond 5.20 Å the 48 far atoms' potentials differ from the model's by +0.022 V, with a scatter of 0.144 V. So E_corr = 0.307 − (−1)(0.022) = +0.329 eV.

E_defect − E_perfect = −842.1260 − (−844.4837) = 2.358 eV.

With the second sampling of k the same atoms gave this.

```
   1 F= -.84229271E+03 E0= -.84229271E+03  d E =-.165870E-20
```

There the difference is −842.2927 − (−844.6944) = 2.402 eV. The error bar is √(0.044² + 0.144² + 0.006²), which is rounded to 0.15 eV.

Against the pure elements, with E_F = 0, E_f = 2.358 + (0.329) − (−13.638) + (−23.524) + (−1)(−4.585) = −2.61 ± 0.15 eV. It becomes −2.61 − (−4.87) + (0.05) = 2.31 eV when fixed by the rival phases.

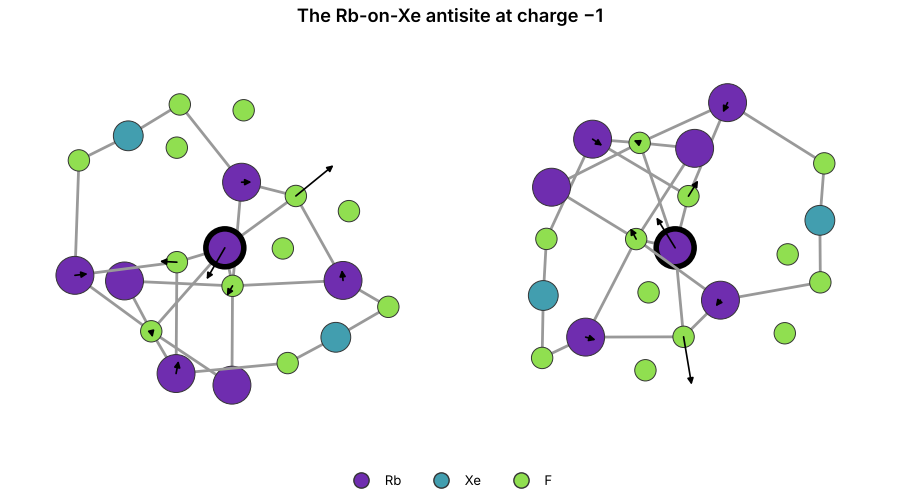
The relaxed atoms within 4.5 Å of the Rb-on-Xe antisite at charge −1, in two views. The defect's own atom has a thick black ring. An arrow starts at an atom's new place and shows the move that brought it there, 3 times enlarged, where that is over 0.1 Å.

##### Its transition levels

Only charge −1 counts as a state of its own, so no level is found.

#### The Xe vacancy, on site Xe2

##### Charge −2

VASP printed this energy after each step of the relaxation, in eV, and then these last iterations.

```
   1 F= -.82496083E+03 E0= -.82495655E+03  d E =-.855779E-02
   1 F= -.82580866E+03 E0= -.82580865E+03  d E =-.825809E+03
   2 F= -.82596478E+03 E0= -.82596478E+03  d E =-.825965E+03
   3 F= -.82614394E+03 E0= -.82614394E+03  d E =-.826144E+03
   4 F= -.82611196E+03 E0= -.82611196E+03  d E =-.826112E+03
   5 F= -.82618711E+03 E0= -.82618711E+03  d E =-.826187E+03
   6 F= -.82613625E+03 E0= -.82613625E+03  d E =-.826136E+03
   7 F= -.82620044E+03 E0= -.82620044E+03  d E =-.826200E+03
   8 F= -.82618603E+03 E0= -.82618603E+03  d E =-.826186E+03
   9 F= -.82620593E+03 E0= -.82620593E+03  d E =-.826206E+03
  10 F= -.82618210E+03 E0= -.82618210E+03  d E =-.826182E+03
  11 F= -.82621115E+03 E0= -.82621115E+03  d E =-.826211E+03
  12 F= -.82618575E+03 E0= -.82618575E+03  d E =-.826186E+03
  13 F= -.82621273E+03 E0= -.82621273E+03  d E =-.826213E+03
  14 F= -.82621006E+03 E0= -.82621006E+03  d E =-.826210E+03
  15 F= -.82621025E+03 E0= -.82621025E+03  d E =-.826210E+03
  16 F= -.82620998E+03 E0= -.82620998E+03  d E =-.826210E+03
  17 F= -.82621061E+03 E0= -.82621061E+03  d E =-.826211E+03
  18 F= -.82620767E+03 E0= -.82620767E+03  d E =-.826208E+03
   1 F= -.82620766E+03 E0= -.82620766E+03  d E =-.147619E-15

       N       E                     dE             d eps       ncg     rms          rms(c)
DAV:   1    -0.826207663929E+03   -0.82621E+03   -0.67905E-05   300   0.558E-02    0.169E-02
DAV:   2    -0.826207660273E+03    0.36564E-05   -0.22513E-05   300   0.373E-02    0.539E-03
DAV:   3    -0.826207657139E+03    0.31340E-05   -0.90164E-06   300   0.210E-02    0.329E-03
DAV:   4    -0.826207655533E+03    0.16058E-05   -0.58831E-06   300   0.185E-02
   1 F= -.82620766E+03 E0= -.82620766E+03  d E =-.147619E-15

  free  energy   TOTEN  =      -826.20765553 eV
  energy  without entropy=     -826.20765553  energy(sigma->0) =     -826.20765553
```

At this charge every ion could keep its nominal one. It started from the perfect crystal's positions, slightly shaken. In 20 steps F fell by 1.25 eV, E0 ended at −826.2077 eV, and the largest force ended at 0.214 eV/Å. Its electrons are even in number, and this run had no unpaired spins.

Its atoms are F 1 to 48, Rb 49 to 64 and Xe 65 to 79. These are the relaxed atoms nearest to the defect, and any others that moved far.

| Atom | From the defect (Å) | Offset x, y, z (Å) | Moved (Å) |
|---|---|---|---|
| F38 | 2.35 | −0.01 2.32 0.38 | 0.37 |
| F44 | 2.36 | −0.01 −2.33 0.40 | 0.39 |
| F37 | 3.39 | −2.03 1.38 2.34 | 0.10 |
| F1 | 3.40 | 2.02 1.36 2.37 | 0.13 |
| F43 | 3.40 | −2.03 −1.39 2.35 | 0.11 |
| F7 | 3.43 | 2.02 −1.39 2.40 | 0.14 |
| F47 | 3.50 | 0.02 −1.78 −3.01 | 0.32 |
| F46 | 3.51 | 0.02 1.80 −3.02 | 0.34 |
| Xe66 | 3.81 | 3.80 0.00 0.04 | 0.11 |
| Xe74 | 3.83 | −3.83 0.00 0.10 | 0.16 |
| Rb56 | 4.07 | −1.83 −3.29 −1.55 | 0.23 |
| Rb60 | 4.08 | 1.83 −3.30 −1.54 | 0.24 |
| Rb64 | 4.08 | −1.83 3.30 −1.55 | 0.22 |
| Rb52 | 4.09 | 1.84 3.31 −1.55 | 0.22 |

VASP's levels round the last filled one were these, in eV.

```
 k-point     1 :       0.2300    0.2700    0.5000
  band No.  band energies     occupation
    280      -3.3958      2.00000
    281      -3.3772      2.00000
    282      -3.3512      2.00000
    283      -3.3337      2.00000
    284      -3.2136      2.00000
    285      -3.1222      2.00000
    286      -2.5274      0.00000
    287      -2.3561      0.00000
    288      -2.1763      0.00000
    289      -2.0556      0.00000
    290      -1.9291      0.00000
    291      -1.9000      0.00000
```

The mean potential at the atoms differs from the perfect cell's so that +0.044 eV is added to each, and the perfect cell's highest filled level, −3.663 eV, is taken away. The shares are from VASP's projections on the atoms.

| Band | Level (eV) | Filling | Atoms spanned | Largest shares |
|---|---|---|---|---|
| 280 | 0.31 | 1.00 | 2.2 | F44 64%, F38 23%, Xe70 3% |
| 281 | 0.33 | 1.00 | 1.6 | F44 80%, F38 7%, Xe73 3% |
| 282 | 0.36 | 1.00 | 1.6 | F38 80%, F44 7%, Xe77 3% |
| 283 | 0.37 | 1.00 | 2.2 | F38 62%, F44 24% |
| 284 | 0.49 | 1.00 | 2.7 | F44 49%, F38 35%, Xe70 3% |
| 285 | 0.59 | 1.00 | 2.3 | F38 54%, F44 36% |
| 286 | 1.18 | 0.00 | 10 | Xe78 15%, Xe71 15%, Xe75 14% |
| 287 | 1.35 | 0.00 | 9.2 | Xe67 16%, Xe75 16%, Xe78 15% |
| 288 | 1.53 | 0.00 | 15.6 | Xe71 11%, Xe67 11%, Xe78 10% |

VASP's potentials at the atoms were these, in eV.

```
       1 -86.4334       2 -86.5956       3 -83.3408       4 -87.1758       5 -87.2140
       6 -83.3262       7 -86.4250       8 -86.6170       9 -86.9240      10 -82.8573
      11 -82.8636      12 -86.9154      13 -86.3663      14 -86.2861      15 -83.3099
      16 -87.1804      17 -87.1859      18 -83.3123      19 -86.3630      20 -86.2731
      21 -86.9888      22 -82.8366      23 -82.8299      24 -86.9924      25 -86.3896
      26 -86.6308      27 -83.3064      28 -87.1870      29 -87.2036      30 -83.3207
      31 -86.3785      32 -86.6203      33 -86.9371      34 -82.8327      35 -82.8330
      36 -86.9378      37 -86.4234      38 -82.4201      39 -83.3306      40 -87.2252
      41 -87.2282      42 -83.3191      43 -86.4256      44 -82.4505      45 -86.8852
      46 -82.7102      47 -82.7137      48 -86.8918      49 -18.1218      50 -17.5431
      51 -17.4928      52 -17.4772      53 -18.2657      54 -17.4048      55 -17.4439
      56 -17.5026      57 -18.1095      58 -17.5438      59 -17.4525      60 -17.4930
      61 -18.2470      62 -17.4008      63 -17.4758      64 -17.4985      65  -1.4046
      66  -1.7166      67  -2.3408      68  -2.0298      69  -1.3931      70  -1.3793
      71  -2.3486      72  -2.0824      73  -1.4017      74  -1.7319      75  -2.3481
      76  -2.0486      77  -1.3937      78  -2.3514      79  -1.9187
```

The point-charge model gives +1.229 eV for the images. Beyond 5.20 Å the 46 far atoms' potentials differ from the model's by +0.051 V, with a scatter of 0.159 V. So E_corr = 1.229 − (−2)(0.051) = +1.331 eV.

E_defect − E_perfect = −826.2077 − (−844.4837) = 18.276 eV.

With the second sampling of k the same atoms gave this.

```
   1 F= -.82638938E+03 E0= -.82638938E+03  d E =-.316938E-29
```

There the difference is −826.3894 − (−844.6944) = 18.305 eV. The error bar is √(0.029² + 0.318² + 0.011²), which is rounded to 0.32 eV.

Against the pure elements, with E_F = 0, E_f = 18.276 + (1.331) + (−23.524) + (−2)(−4.585) = 5.25 ± 0.32 eV. It becomes 5.25 + (0.05) = 5.31 eV when fixed by the rival phases.

#### The Xe interstitial, from void 6

##### Charge +2

VASP printed this energy after each step of the relaxation, in eV, and then these last iterations.

```
   1 F= -.85718639E+03 E0= -.85717206E+03  d E =-.286639E-01
   1 F= -.85745979E+03 E0= -.85744634E+03  d E =-.857460E+03
   2 F= -.85760546E+03 E0= -.85759246E+03  d E =-.857605E+03
   3 F= -.85687728E+03 E0= -.85686462E+03  d E =-.856877E+03
   4 F= -.85762100E+03 E0= -.85760790E+03  d E =-.857621E+03
   5 F= -.85760060E+03 E0= -.85758652E+03  d E =-.857601E+03
   6 F= -.85775056E+03 E0= -.85773719E+03  d E =-.857751E+03
   7 F= -.85714604E+03 E0= -.85713233E+03  d E =-.857146E+03
   8 F= -.85587067E+03 E0= -.85585681E+03  d E =-.855871E+03
   9 F= -.85713891E+03 E0= -.85712552E+03  d E =-.857139E+03
  10 F= -.85702358E+03 E0= -.85701135E+03  d E =-.857024E+03
  11 F= -.85740165E+03 E0= -.85738898E+03  d E =-.857402E+03
  12 F= -.85749427E+03 E0= -.85748187E+03  d E =-.857494E+03
  13 F= -.85655085E+03 E0= -.85653711E+03  d E =-.856551E+03
   1 F= -.85750118E+03 E0= -.85748876E+03  d E =-.248336E-01
   1 F= -.85775788E+03 E0= -.85774413E+03  d E =-.275080E-01
   1 F= -.85775763E+03 E0= -.85774404E+03  d E =-.271831E-01
   1 F= -.85757869E+03 E0= -.85756556E+03  d E =-.857579E+03
   2 F= -.85778596E+03 E0= -.85777198E+03  d E =-.857786E+03
   3 F= -.85779036E+03 E0= -.85777725E+03  d E =-.857790E+03
   4 F= -.85780939E+03 E0= -.85779651E+03  d E =-.857809E+03
   5 F= -.85780498E+03 E0= -.85779221E+03  d E =-.857805E+03
   6 F= -.85782205E+03 E0= -.85780923E+03  d E =-.857822E+03
   7 F= -.85780643E+03 E0= -.85779355E+03  d E =-.857806E+03
   8 F= -.85782505E+03 E0= -.85781220E+03  d E =-.857825E+03
   9 F= -.85781031E+03 E0= -.85779751E+03  d E =-.857810E+03
  10 F= -.85782311E+03 E0= -.85781022E+03  d E =-.857823E+03
  11 F= -.85779664E+03 E0= -.85778374E+03  d E =-.857797E+03
  12 F= -.85783346E+03 E0= -.85782054E+03  d E =-.857833E+03
  13 F= -.85780196E+03 E0= -.85778920E+03  d E =-.857802E+03
  14 F= -.85783386E+03 E0= -.85782110E+03  d E =-.857834E+03
  15 F= -.85783481E+03 E0= -.85782187E+03  d E =-.857835E+03
  16 F= -.85783490E+03 E0= -.85782206E+03  d E =-.857835E+03
  17 F= -.85783220E+03 E0= -.85781938E+03  d E =-.857832E+03
  18 F= -.85783187E+03 E0= -.85781900E+03  d E =-.857832E+03
  19 F= -.85783126E+03 E0= -.85781833E+03  d E =-.857831E+03
   1 F= -.85783178E+03 E0= -.85781910E+03  d E =-.253567E-01

       N       E                     dE             d eps       ncg     rms          rms(c)
DAV:   1    -0.857832942486E+03   -0.85783E+03   -0.14785E-02   465   0.201E-01    0.841E-01
DAV:   2    -0.857832260403E+03    0.68208E-03   -0.13272E-03   360   0.130E-01    0.590E-01
DAV:   3    -0.857831777449E+03    0.48295E-03   -0.82464E-04   360   0.886E-02
   1 F= -.85783178E+03 E0= -.85781910E+03  d E =-.253567E-01

  free  energy   TOTEN  =      -857.83177745 eV
  energy  without entropy=     -857.80642072  energy(sigma->0) =     -857.81909908
```

It started from PET-MAD's structure, slightly shaken. In 37 steps F fell by 0.65 eV, E0 ended at −857.8191 eV, and the largest force ended at 0.218 eV/Å. Its electrons are even in number, and this run had no unpaired spins.

Its atoms are F 1 to 48, Rb 49 to 64 and Xe 65 to 81. These are the relaxed atoms nearest to the defect, and any others that moved far.

| Atom | From the defect (Å) | Offset x, y, z (Å) | Moved (Å) |
|---|---|---|---|
| Xe81 (the defect's) | 0.00 | 0.00 0.00 0.00 |  |
| F43 | 3.14 | −0.14 0.40 3.11 | 0.50 |
| F47 | 3.18 | 1.75 −0.21 −2.65 | 0.46 |
| F44 | 3.18 | 3.13 0.56 0.09 | 1.55 |
| Rb56 | 3.19 | −0.13 −2.19 −2.31 | 1.14 |
| F32 | 3.22 | −3.18 0.44 0.25 | 1.29 |
| F35 | 3.30 | −1.98 −0.18 −2.63 | 0.43 |
| F14 | 3.31 | 1.69 −2.82 0.37 | 0.20 |
| F2 | 3.40 | −1.87 −2.82 0.35 | 0.28 |
| Xe78 | 3.44 | 2.39 2.45 0.39 | 0.82 |
| Xe74 | 3.49 | −2.52 2.37 0.44 | 0.68 |
| Xe69 | 3.49 | −0.13 −1.65 3.07 | 0.44 |
| Rb63 | 3.75 | −0.11 1.75 −3.32 | 0.09 |
| F37 | 4.21 | −0.11 3.30 2.61 | 0.05 |
| F38 | 4.75 | 1.75 4.37 0.61 | 0.50 |
| F26 | 4.82 | −2.00 4.34 0.61 | 0.47 |
| F22 | 4.85 | 2.06 −3.56 −2.57 | 0.39 |
| F10 | 4.97 | −2.33 −3.56 −2.56 | 0.41 |
| Rb54 | 5.56 | 1.96 −1.72 −4.91 | 0.35 |
| F25 | 5.56 | 3.52 −3.37 2.68 | 0.38 |
| Rb50 | 5.64 | −2.21 −1.71 −4.90 | 0.34 |
| F1 | 5.71 | −3.71 −3.40 2.70 | 0.41 |

These pairs are much closer than any of their kind in the perfect crystal: Rb–Xe at 3.19 Å.

VASP's levels round the last filled one were these, in eV.

```
 k-point     1 :       0.2300    0.2700    0.5000
  band No.  band energies     occupation
    286      -4.3098      1.99997
    287      -4.2986      1.99931
    288      -4.2858      1.98736
    289      -4.2839      1.98170
    290      -4.2738      1.90037
    291      -4.2566      1.33277
    292      -4.2470      0.79852
    293      -1.8153      0.00000
    294      -1.6762      0.00000
    295      -1.6182      0.00000
    296      -1.5571      0.00000
    297      -1.4787      0.00000
```

The mean potential at the atoms differs from the perfect cell's so that +0.033 eV is added to each, and the perfect cell's highest filled level, −3.663 eV, is taken away. The shares are from VASP's projections on the atoms.

| Band | Level (eV) | Filling | Atoms spanned | Largest shares |
|---|---|---|---|---|
| 291 | −0.56 | 0.67 | 14.8 | F47 13%, F10 12%, F35 10% |
| 292 | −0.55 | 0.40 | 16.8 | F23 9%, F46 8%, F11 7% |

The defect, or an ion beside it, has taken one or more electrons from the host, each of which leaves a hole. The orbital that holds the hole, or part of it, spans 14.8 atoms and lies near the valence band's edge, so the hole has gone to the band. From this start the defect doesn't localise that carrier, so this isn't counted as a charge state of its own. The carrier is taken as free, which leaves out any weaker binding.

##### Charge +1

VASP printed this energy after each step of the relaxation, in eV, and then these last iterations.

```
   1 F= -.86110125E+03 E0= -.86109770E+03  d E =-.710110E-02  mag=     1.0000
   1 F= -.86148110E+03 E0= -.86147925E+03  d E =-.861481E+03  mag=     1.0000
   2 F= -.86090438E+03 E0= -.86090307E+03  d E =-.860904E+03  mag=     1.0000
   3 F= -.86182095E+03 E0= -.86181884E+03  d E =-.861821E+03  mag=     1.0000
   4 F= -.86154504E+03 E0= -.86154277E+03  d E =-.861545E+03  mag=     1.0000
   5 F= -.86188733E+03 E0= -.86188527E+03  d E =-.861887E+03  mag=     1.0000
   6 F= -.86190075E+03 E0= -.86189872E+03  d E =-.861901E+03  mag=     1.0000
   7 F= -.86171432E+03 E0= -.86171294E+03  d E =-.861714E+03  mag=     1.0000
   8 F= -.86192145E+03 E0= -.86191979E+03  d E =-.861921E+03  mag=     1.0000
   9 F= -.86189657E+03 E0= -.86189478E+03  d E =-.861897E+03  mag=     1.0000
  10 F= -.86195033E+03 E0= -.86194847E+03  d E =-.861950E+03  mag=     1.0000
  11 F= -.86190911E+03 E0= -.86190671E+03  d E =-.861909E+03  mag=     1.0000
  12 F= -.86143567E+03 E0= -.86143205E+03  d E =-.861436E+03  mag=     1.0000
  13 F= -.86183465E+03 E0= -.86183070E+03  d E =-.861835E+03  mag=     1.0000
  14 F= -.86192450E+03 E0= -.86192093E+03  d E =-.861925E+03  mag=     1.0000
  15 F= -.86191684E+03 E0= -.86191316E+03  d E =-.861917E+03  mag=     1.0000
  16 F= -.86167537E+03 E0= -.86167085E+03  d E =-.861675E+03  mag=     1.0000
  17 F= -.86051167E+03 E0= -.86050745E+03  d E =-.860512E+03  mag=     1.0000
   1 F= -.86168212E+03 E0= -.86167751E+03  d E =-.921519E-02  mag=     1.0000
   1 F= -.86195348E+03 E0= -.86195153E+03  d E =-.391182E-02  mag=     1.0000

       N       E                     dE             d eps       ncg     rms          rms(c)
DAV:   1    -0.861954011493E+03   -0.86195E+03   -0.12553E-02  1035   0.276E-01    0.735E-01
DAV:   2    -0.861953689467E+03    0.32203E-03   -0.83672E-04   660   0.140E-01    0.633E-01
DAV:   3    -0.861953482493E+03    0.20697E-03   -0.50221E-04   720   0.966E-02
   1 F= -.86195348E+03 E0= -.86195153E+03  d E =-.391182E-02  mag=     1.0000

  free  energy   TOTEN  =      -861.95348249 eV
  energy  without entropy=     -861.94957068  energy(sigma->0) =     -861.95152659
```

It started from PET-MAD's structure, with the bonds round one or two ions bent to hold the extra charge, slightly shaken. In 20 steps F fell by 0.85 eV, E0 ended at −861.9515 eV, and the largest force ended at 0.181 eV/Å. The cell's moment is 1.00 μB.

Its atoms are F 1 to 48, Rb 49 to 64 and Xe 65 to 81. These are the relaxed atoms nearest to the defect, and any others that moved far or hold much spin, with the moments that VASP found in their spheres.

| Atom | From the defect (Å) | Offset x, y, z (Å) | Moved (Å) | Moment (μB) |
|---|---|---|---|---|
| Xe81 (the defect's) | 0.00 | 0.00 0.00 0.00 |  | 0.00 |
| F43 | 3.16 | −0.18 0.36 3.13 | 0.63 | 0.00 |
| Rb56 | 3.21 | −0.15 −2.06 −2.46 | 1.12 | 0.00 |
| F44 | 3.22 | 3.17 0.55 −0.02 | 1.60 | 0.00 |
| F32 | 3.22 | −3.19 0.42 0.14 | 1.28 | 0.00 |
| F47 | 3.30 | 1.77 −0.14 −2.79 | 0.43 | 0.08 |
| F14 | 3.32 | 1.75 −2.80 0.29 | 0.18 | 0.00 |
| F35 | 3.43 | −2.03 −0.11 −2.76 | 0.40 | 0.06 |
| Xe78 | 3.43 | 2.40 2.45 0.17 | 0.84 | 0.00 |
| Xe74 | 3.46 | −2.52 2.36 0.25 | 0.65 | 0.00 |
| Xe69 | 3.46 | −0.17 −1.68 3.02 | 0.49 | 0.00 |
| F2 | 3.47 | −2.00 −2.82 0.30 | 0.20 | 0.00 |
| Rb63 | 3.89 | −0.13 1.78 −3.45 | 0.06 | 0.00 |
| F37 | 4.09 | −0.12 3.28 2.44 | 0.08 | 0.00 |
| F13 | 4.66 | −0.15 −3.73 2.80 | 0.31 | 0.00 |
| F38 | 4.73 | 1.75 4.37 0.39 | 0.48 | 0.00 |
| F26 | 4.80 | −2.01 4.34 0.41 | 0.45 | 0.00 |
| F22 | 4.84 | 2.01 −3.53 −2.63 | 0.33 | 0.09 |
| F10 | 4.95 | −2.31 −3.54 −2.59 | 0.33 | 0.09 |
| F25 | 5.57 | 3.54 −3.44 2.58 | 0.30 | 0.00 |
| Rb54 | 5.65 | 1.94 −1.69 −5.02 | 0.35 | 0.00 |
| Rb50 | 5.73 | −2.24 −1.68 −5.00 | 0.34 | 0.00 |
| F1 | 5.77 | −3.80 −3.46 2.62 | 0.33 | 0.00 |
| F8 | 6.02 | 6.01 −0.05 0.41 | 0.36 | 0.00 |
| F23 | 6.48 | −5.94 0.06 −2.60 | 0.17 | 0.10 |

These pairs are much closer than any of their kind in the perfect crystal: Rb–Xe at 3.21 Å.

VASP's levels round the last filled one were these, in eV.

```
 spin component 1
 k-point     1 :       0.2300    0.2700    0.5000
  band No.  band energies     occupation
    287      -4.0580      1.00000
    288      -4.0344      1.00000
    289      -4.0244      1.00000
    290      -4.0134      1.00000
    291      -4.0080      1.00000
    292      -3.9958      1.00000
    293      -1.8852      0.00000
    294      -1.7688      0.00000
    295      -1.6859      0.00000
    296      -1.6499      0.00000
    297      -1.5805      0.00000
    298      -1.5420      0.00000
 spin component 2
 k-point     1 :       0.2300    0.2700    0.5000
  band No.  band energies     occupation
    286      -3.9465      1.00000
    287      -3.9232      1.00000
    288      -3.9171      1.00000
    289      -3.9029      1.00000
    290      -3.8696      0.99747
    291      -3.8509      0.93119
    292      -3.8092      0.07134
    293      -1.8848      0.00000
    294      -1.7681      0.00000
    295      -1.6852      0.00000
    296      -1.6494      0.00000
    297      -1.5799      0.00000
```

The mean potential at the atoms differs from the perfect cell's so that −0.010 eV is added to each, and the perfect cell's highest filled level, −3.663 eV, is taken away. The shares are from VASP's projections on the atoms.

| Spin | Band | Level (eV) | Filling | Atoms spanned | Largest shares |
|---|---|---|---|---|---|
| up | 292 | −0.34 | 1.00 | 11 | F42 15%, F39 13%, F27 12% |
| up | 293 | 1.77 | 0.00 | 8.1 | Xe71 27%, Xe79 15%, F41 8% |
| down | 291 | −0.20 | 0.93 | 14.2 | F10 12%, F47 11%, F42 11% |
| down | 292 | −0.16 | 0.07 | 15 | F23 11%, F22 10%, F10 9% |

The defect, or an ion beside it, has taken one or more electrons from the host, each of which leaves a hole. The orbital that holds the hole, or part of it, spans 15 atoms and lies near the valence band's edge, so the hole has gone to the band. From this start the defect doesn't localise that carrier, so this isn't counted as a charge state of its own. The carrier is taken as free, which leaves out any weaker binding.

##### Charge 0

VASP printed this energy after each step of the relaxation, in eV, and then these last iterations.

```
   1 F= -.86536802E+03 E0= -.86536802E+03  d E =-.996161E-13
   1 F= -.86550244E+03 E0= -.86550244E+03  d E =-.865502E+03
   2 F= -.86556373E+03 E0= -.86556373E+03  d E =-.865564E+03
   3 F= -.86556890E+03 E0= -.86556890E+03  d E =-.865569E+03
   4 F= -.86561800E+03 E0= -.86561800E+03  d E =-.865618E+03
   5 F= -.86558315E+03 E0= -.86558315E+03  d E =-.865583E+03
   6 F= -.86565117E+03 E0= -.86565117E+03  d E =-.865651E+03
   7 F= -.86560136E+03 E0= -.86560136E+03  d E =-.865601E+03
   8 F= -.86565769E+03 E0= -.86565769E+03  d E =-.865658E+03
   9 F= -.86564124E+03 E0= -.86564124E+03  d E =-.865641E+03
  10 F= -.86565998E+03 E0= -.86565998E+03  d E =-.865660E+03
  11 F= -.86562698E+03 E0= -.86562698E+03  d E =-.865627E+03
  12 F= -.86566322E+03 E0= -.86566322E+03  d E =-.865663E+03
  13 F= -.86564626E+03 E0= -.86564626E+03  d E =-.865646E+03
  14 F= -.86566183E+03 E0= -.86566183E+03  d E =-.865662E+03
  15 F= -.86562065E+03 E0= -.86562065E+03  d E =-.865621E+03
   1 F= -.86566177E+03 E0= -.86566177E+03  d E =-.256600E-13

       N       E                     dE             d eps       ncg     rms          rms(c)
...
DAV:   6    -0.865672562811E+03    0.65413E-02   -0.34923E-02  1040   0.625E-01    0.353E-01
DAV:   7    -0.865662691328E+03    0.98715E-02   -0.17003E-02   992   0.691E-01    0.172E-01
DAV:   8    -0.865661965494E+03    0.72583E-03   -0.15642E-02   952   0.392E-01    0.108E-01
DAV:   9    -0.865662031296E+03   -0.65802E-04   -0.27462E-03   736   0.134E-01    0.837E-02
DAV:  10    -0.865661806927E+03    0.22437E-03   -0.48343E-04   440   0.120E-01    0.301E-02
DAV:  11    -0.865661770553E+03    0.36375E-04   -0.29296E-04   360   0.101E-01
   1 F= -.86566177E+03 E0= -.86566177E+03  d E =-.256600E-13

  free  energy   TOTEN  =      -865.66177055 eV
  energy  without entropy=     -865.66177055  energy(sigma->0) =     -865.66177055
```

It has 2 electrons more than the nominal charges would give. It started from PET-MAD's structure, slightly shaken. In 17 steps F fell by 0.29 eV, E0 ended at −865.6618 eV, and the largest force ended at 0.136 eV/Å. Its electrons are even in number, and this run had no unpaired spins.

Its atoms are F 1 to 48, Rb 49 to 64 and Xe 65 to 81. These are the relaxed atoms nearest to the defect, and any others that moved far.

| Atom | From the defect (Å) | Offset x, y, z (Å) | Moved (Å) |
|---|---|---|---|
| Xe81 (the defect's) | 0.00 | 0.00 0.00 0.00 |  |
| F43 | 3.10 | −0.20 0.33 3.07 | 0.66 |
| Rb56 | 3.21 | −0.15 −2.02 −2.49 | 1.06 |
| F44 | 3.23 | 3.18 0.54 −0.03 | 1.59 |
| F32 | 3.23 | −3.20 0.42 0.08 | 1.27 |
| F47 | 3.32 | 1.76 −0.06 −2.81 | 0.35 |
| F14 | 3.34 | 1.73 −2.85 0.17 | 0.16 |
| Xe78 | 3.41 | 2.39 2.43 0.07 | 0.83 |
| F2 | 3.42 | −1.97 −2.79 0.16 | 0.25 |
| Xe69 | 3.42 | −0.18 −1.72 2.96 | 0.52 |
| F35 | 3.45 | −2.03 −0.04 −2.78 | 0.31 |
| Xe74 | 3.49 | −2.55 2.37 0.09 | 0.68 |
| Rb63 | 3.97 | −0.13 1.80 −3.54 | 0.05 |
| F37 | 4.02 | −0.15 3.25 2.37 | 0.07 |
| F13 | 4.64 | −0.16 −3.75 2.73 | 0.32 |
| F38 | 4.69 | 1.72 4.35 0.29 | 0.45 |
| F26 | 4.80 | −2.02 4.35 0.26 | 0.45 |
| F22 | 4.85 | 2.00 −3.49 −2.71 | 0.31 |
| F1 | 5.72 | −3.79 −3.46 2.52 | 0.34 |
| F8 | 6.03 | 6.02 −0.03 0.30 | 0.39 |

These pairs are much closer than any of their kind in the perfect crystal: Rb–Xe at 3.21 Å.

VASP's levels round the last filled one were these, in eV.

```
 k-point     1 :       0.2300    0.2700    0.5000
  band No.  band energies     occupation
    287      -3.6795      2.00000
    288      -3.6683      2.00000
    289      -3.6412      2.00000
    290      -3.6124      2.00000
    291      -3.5699      2.00000
    292      -3.5336      2.00000
    293      -1.9720      0.00000
    294      -1.8160      0.00000
    295      -1.7635      0.00000
    296      -1.7552      0.00000
    297      -1.6990      0.00000
    298      -1.6774      0.00000
```

The mean potential at the atoms differs from the perfect cell's so that −0.052 eV is added to each, and the perfect cell's highest filled level, −3.663 eV, is taken away. The shares are from VASP's projections on the atoms.

| Band | Level (eV) | Filling | Atoms spanned | Largest shares |
|---|---|---|---|---|
| 292 | 0.08 | 1.00 | 7 | F10 24%, F47 18%, F22 14% |
| 293 | 1.64 | 0.00 | 8.3 | Xe71 27%, Xe79 15%, F41 8% |

E_defect − E_perfect = −865.6618 − (−844.4837) = −21.178 eV.

With the second sampling of k the same atoms gave this.

```
   1 F= -.86580769E+03 E0= -.86580769E+03  d E =-.408521E-17
```

There the difference is −865.8077 − (−844.6944) = −21.113 eV. The error bar is √(0.065² + 0.007²), which is rounded to 0.07 eV.

Against the pure elements, with E_F = 0, E_f = −21.178 − (−23.524) = 2.35 ± 0.07 eV. It becomes 2.35 − (0.05) = 2.29 eV when fixed by the rival phases.

##### Its transition levels

Only charge 0 counts as a state of its own, so no level is found.

#### The Xe-on-Rb antisite, on site Rb1

##### Charge +1

VASP printed this energy after each step of the relaxation, in eV, and then these last iterations.

```
   1 F= -.84418493E+03 E0= -.84417728E+03  d E =-.153075E-01
   1 F= -.84452801E+03 E0= -.84451957E+03  d E =-.844528E+03
   2 F= -.84459218E+03 E0= -.84458459E+03  d E =-.844592E+03
   3 F= -.84473148E+03 E0= -.84472468E+03  d E =-.844731E+03
   4 F= -.84474091E+03 E0= -.84473974E+03  d E =-.844741E+03
   5 F= -.84489804E+03 E0= -.84489804E+03  d E =-.844898E+03
   6 F= -.84483085E+03 E0= -.84483085E+03  d E =-.844831E+03
   7 F= -.84498073E+03 E0= -.84498073E+03  d E =-.844981E+03
   8 F= -.84492428E+03 E0= -.84492428E+03  d E =-.844924E+03
   9 F= -.84502175E+03 E0= -.84502175E+03  d E =-.845022E+03
  10 F= -.84505477E+03 E0= -.84505477E+03  d E =-.845055E+03
  11 F= -.84497057E+03 E0= -.84497057E+03  d E =-.844971E+03
  12 F= -.84511745E+03 E0= -.84511745E+03  d E =-.845117E+03
  13 F= -.84519361E+03 E0= -.84519361E+03  d E =-.845194E+03
  14 F= -.84524382E+03 E0= -.84524382E+03  d E =-.845244E+03
  15 F= -.84515662E+03 E0= -.84515662E+03  d E =-.845157E+03
  16 F= -.84529392E+03 E0= -.84529392E+03  d E =-.845294E+03
  17 F= -.84525954E+03 E0= -.84525954E+03  d E =-.845260E+03
  18 F= -.84531754E+03 E0= -.84531754E+03  d E =-.845318E+03
  19 F= -.84528964E+03 E0= -.84528964E+03  d E =-.845290E+03
  20 F= -.84532286E+03 E0= -.84532286E+03  d E =-.845323E+03
  21 F= -.84530125E+03 E0= -.84530125E+03  d E =-.845301E+03
  22 F= -.84532855E+03 E0= -.84532855E+03  d E =-.845329E+03
  23 F= -.84531578E+03 E0= -.84531578E+03  d E =-.845316E+03
  24 F= -.84532756E+03 E0= -.84532756E+03  d E =-.845328E+03
  25 F= -.84529227E+03 E0= -.84529227E+03  d E =-.845292E+03
  26 F= -.84533050E+03 E0= -.84533050E+03  d E =-.845331E+03
  27 F= -.84532044E+03 E0= -.84532044E+03  d E =-.845320E+03
  28 F= -.84533025E+03 E0= -.84533025E+03  d E =-.845330E+03
  29 F= -.84530733E+03 E0= -.84530733E+03  d E =-.845307E+03
   1 F= -.84533033E+03 E0= -.84533033E+03  d E =-.360636E-33

       N       E                     dE             d eps       ncg     rms          rms(c)
...
DAV:   5    -0.845337428171E+03    0.62839E-02   -0.11414E-01   936   0.871E-01    0.395E-01
DAV:   6    -0.845334839647E+03    0.25885E-02   -0.12511E-02   992   0.408E-01    0.269E-01
DAV:   7    -0.845330749308E+03    0.40903E-02   -0.50413E-03   864   0.470E-01    0.893E-02
DAV:   8    -0.845330396933E+03    0.35238E-03   -0.73416E-03   880   0.319E-01    0.896E-02
DAV:   9    -0.845330415924E+03   -0.18992E-04   -0.26798E-03   752   0.143E-01    0.654E-02
DAV:  10    -0.845330327168E+03    0.88757E-04   -0.20502E-04   336   0.646E-02
   1 F= -.84533033E+03 E0= -.84533033E+03  d E =-.360636E-33

  free  energy   TOTEN  =      -845.33032717 eV
  energy  without entropy=     -845.33032717  energy(sigma->0) =     -845.33032717
```

At this charge every ion could keep its nominal one. It started from the perfect crystal's positions, slightly shaken. In 31 steps F fell by 1.15 eV, E0 ended at −845.3303 eV, and the largest force ended at 0.111 eV/Å. Its electrons are even in number, and this run had no unpaired spins.

Its atoms are F 1 to 48, Rb 49 to 63 and Xe 64 to 80. These are the relaxed atoms nearest to the defect, and any others that moved far.

| Atom | From the defect (Å) | Offset x, y, z (Å) | Moved (Å) |
|---|---|---|---|
| Xe76 (the defect's) | 0.00 | 0.00 0.00 0.00 | 0.56 |
| F42 | 2.11 | −1.65 −1.29 0.20 | 0.62 |
| F3 | 2.11 | 1.68 1.27 0.17 | 0.57 |
| F39 | 2.78 | −2.20 1.57 0.62 | 0.33 |
| F6 | 2.82 | 2.19 −1.66 0.62 | 0.31 |
| F40 | 3.38 | −2.03 1.33 −2.35 | 0.09 |
| F5 | 3.39 | 2.03 −1.41 −2.32 | 0.07 |
| F4 | 3.52 | 2.10 1.36 −2.48 | 0.19 |
| F41 | 3.53 | −2.07 −1.47 −2.45 | 0.19 |
| Rb62 | 3.58 | −2.00 0.04 2.96 | 0.28 |
| Rb51 | 3.58 | 2.02 −0.12 2.96 | 0.28 |
| Rb61 | 3.72 | −0.08 3.43 1.43 | 0.11 |
| Rb54 | 3.77 | 0.09 −3.49 1.44 | 0.08 |
| F46 | 3.99 | 0.07 1.72 3.60 | 0.13 |

VASP's levels round the last filled one were these, in eV.

```
 k-point     1 :       0.2300    0.2700    0.5000
  band No.  band energies     occupation
    283      -3.7114      2.00000
    284      -3.6934      2.00000
    285      -3.6881      2.00000
    286      -3.6640      2.00000
    287      -3.5752      2.00000
    288      -3.4002      2.00000
    289      -2.0404      0.00000
    290      -1.8541      0.00000
    291      -1.8363      0.00000
    292      -1.6667      0.00000
    293      -1.6533      0.00000
    294      -1.6475      0.00000
```

The mean potential at the atoms differs from the perfect cell's so that +0.008 eV is added to each, and the perfect cell's highest filled level, −3.663 eV, is taken away. The shares are from VASP's projections on the atoms.

| Band | Level (eV) | Filling | Atoms spanned | Largest shares |
|---|---|---|---|---|
| 288 | 0.27 | 1.00 | 3.4 | F6 37%, F39 34%, Xe76 19% |
| 289 | 1.63 | 0.00 | 3.8 | Xe76 47%, F42 15%, F3 15% |

VASP's potentials at the atoms were these, in eV.

```
       1 -86.4604       2 -86.5248       3 -86.5909       4 -86.6661       5 -86.5911
       6 -82.8605       7 -86.4697       8 -86.5846       9 -86.4944      10 -82.7519
      11 -82.7427      12 -86.5129      13 -86.4613      14 -86.5963      15 -82.9259
      16 -86.7110      17 -86.6442      18 -82.7812      19 -86.4635      20 -86.5862
      21 -86.4475      22 -82.6571      23 -82.6658      24 -86.4371      25 -86.4807
      26 -86.5842      27 -82.7785      28 -86.6029      29 -86.6921      30 -82.9010
      31 -86.4767      32 -86.5387      33 -86.5036      34 -82.7534      35 -82.7508
      36 -86.5248      37 -86.4840      38 -86.6617      39 -82.9187      40 -86.6225
      41 -86.6447      42 -86.5879      43 -86.4817      44 -86.6773      45 -86.4860
      46 -82.7392      47 -82.7532      48 -86.4844      49 -17.6770      50 -17.8169
      51 -17.2279      52 -17.4758      53 -17.6117      54 -17.4462      55 -17.1339
      56 -17.4656      57 -17.6841      58 -16.9988      59 -17.1364      60 -17.5213
      61 -17.4517      62 -17.2285      63 -17.5214      64  -1.4980      65  -1.6688
      66  -1.8280      67  -1.5079      68  -1.4877      69  -1.6793      70  -1.8240
      71  -1.4371      72  -1.4747      73  -1.6724      74  -1.7206      75  -1.5160
      76  -1.4473      77  -1.4758      78  -1.7842      79  -1.7430      80  -1.4508
```

F3, 2.1 Å away, lies 3.1 V from the far atoms' median. So the alignment leaves out Rb50.

The point-charge model gives +0.307 eV for the images. Beyond 5.20 Å the 55 remaining far atoms' potentials differ from the model's by −0.015 V, with a scatter of 0.081 V. So E_corr = 0.307 − (+1)(−0.015) = +0.322 eV.

E_defect − E_perfect = −845.3303 − (−844.4837) = −0.847 eV.

With the second sampling of k the same atoms gave this.

```
   1 F= -.84553955E+03 E0= -.84553955E+03  d E =-.100463E-26
```

There the difference is −845.5395 − (−844.6944) = −0.845 eV. The error bar is √(0.001² + 0.081² + 0.006²), which is rounded to 0.08 eV.

Against the pure elements, with E_F = 0, E_f = −0.847 + (0.322) + (−13.638) − (−23.524) + (+1)(−4.585) = 4.78 ± 0.08 eV. It becomes 4.78 + (−4.87) − (0.05) = −0.14 eV when fixed by the rival phases.

##### Charge 0

VASP printed this energy after each step of the relaxation, in eV, and then these last iterations.

```
   1 F= -.84807889E+03 E0= -.84807889E+03  d E =-.272197E-07  mag=     1.0000
   1 F= -.84826640E+03 E0= -.84826640E+03  d E =-.848266E+03  mag=     1.0000
   2 F= -.84833266E+03 E0= -.84833266E+03  d E =-.848333E+03  mag=     1.0000
   3 F= -.84840101E+03 E0= -.84840101E+03  d E =-.848401E+03  mag=     1.0000
   4 F= -.84846485E+03 E0= -.84846485E+03  d E =-.848465E+03  mag=     1.0000
   5 F= -.84838740E+03 E0= -.84838740E+03  d E =-.848387E+03  mag=     1.0000
   6 F= -.84849497E+03 E0= -.84849497E+03  d E =-.848495E+03  mag=     1.0000
   7 F= -.84848075E+03 E0= -.84848075E+03  d E =-.848481E+03  mag=     1.0000
   8 F= -.84849170E+03 E0= -.84849170E+03  d E =-.848492E+03  mag=     1.0000
   9 F= -.84845237E+03 E0= -.84845237E+03  d E =-.848452E+03  mag=     1.0000
  10 F= -.84851199E+03 E0= -.84851199E+03  d E =-.848512E+03  mag=     1.0000
  11 F= -.84848893E+03 E0= -.84848893E+03  d E =-.848489E+03  mag=     1.0000
  12 F= -.84851568E+03 E0= -.84851568E+03  d E =-.848516E+03  mag=     1.0000
  13 F= -.84850577E+03 E0= -.84850577E+03  d E =-.848506E+03  mag=     1.0000
  14 F= -.84842052E+03 E0= -.84842052E+03  d E =-.848421E+03  mag=     1.0000
  15 F= -.84848803E+03 E0= -.84848803E+03  d E =-.848488E+03  mag=     1.0000
  16 F= -.84848515E+03 E0= -.84848515E+03  d E =-.848485E+03  mag=     1.0000
  17 F= -.84847229E+03 E0= -.84847229E+03  d E =-.848472E+03  mag=     1.0000
   1 F= -.84847326E+03 E0= -.84847326E+03  d E =-.748898E-23  mag=     1.0000
   1 F= -.84851747E+03 E0= -.84851747E+03  d E =-.558930E-23  mag=     1.0000

       N       E                     dE             d eps       ncg     rms          rms(c)
DAV:   1    -0.848517465403E+03   -0.84852E+03   -0.19250E-04   750   0.667E-02    0.333E-02
DAV:   2    -0.848517470772E+03   -0.53697E-05   -0.70726E-05   720   0.639E-02    0.337E-02
DAV:   3    -0.848517474068E+03   -0.32953E-05   -0.44436E-05   720   0.405E-02
   1 F= -.84851747E+03 E0= -.84851747E+03  d E =-.558930E-23  mag=     1.0000

  free  energy   TOTEN  =      -848.51747407 eV
  energy  without entropy=     -848.51747407  energy(sigma->0) =     -848.51747407
```

It has 1 electron more than the nominal charges would give. It started from PET-MAD's structure, with the bonds round one or two ions bent to hold the extra charge, slightly shaken. In 20 steps F fell by 0.44 eV, E0 ended at −848.5175 eV, and the largest force ended at 0.125 eV/Å. The cell's moment is 1.00 μB.

Its atoms are F 1 to 48, Rb 49 to 63 and Xe 64 to 80. These are the relaxed atoms nearest to the defect, and any others that moved far or hold much spin, with the moments that VASP found in their spheres.

| Atom | From the defect (Å) | Offset x, y, z (Å) | Moved (Å) | Moment (μB) |
|---|---|---|---|---|
| Xe76 (the defect's) | 0.00 | 0.00 0.00 0.00 | 0.19 | 0.31 |
| F42 | 2.82 | −2.12 −1.67 0.83 | 0.18 | 0.16 |
| F6 | 2.84 | 2.13 −1.67 0.83 | 0.17 | 0.15 |
| F3 | 2.86 | 2.11 1.74 0.83 | 0.15 | 0.14 |
| F39 | 2.86 | −2.11 1.74 0.83 | 0.17 | 0.14 |
| F41 | 3.30 | −2.16 −1.38 −2.08 | 0.26 | 0.00 |
| F5 | 3.32 | 2.20 −1.38 −2.07 | 0.24 | 0.00 |
| F40 | 3.33 | −2.15 1.47 −2.07 | 0.25 | 0.00 |
| F4 | 3.34 | 2.19 1.45 −2.06 | 0.24 | 0.00 |
| Rb51 | 3.69 | 1.97 0.04 3.12 | 0.04 | 0.00 |
| Rb62 | 3.69 | −1.97 0.04 3.12 | 0.05 | 0.00 |
| Rb54 | 3.79 | 0.00 −3.34 1.77 | 0.08 | 0.00 |
| Rb61 | 3.84 | 0.00 3.41 1.77 | 0.09 | 0.00 |
| Rb57 | 4.01 | −4.00 0.04 −0.26 | 0.13 | 0.00 |

VASP's levels round the last filled one were these, in eV.

```
 spin component 1
 k-point     1 :       0.2300    0.2700    0.5000
  band No.  band energies     occupation
    284      -3.7747      1.00000
    285      -3.7639      1.00000
    286      -3.7618      1.00000
    287      -3.7314      1.00000
    288      -3.7206      1.00000
    289      -3.6676      1.00000
    290      -2.0161      0.00000
    291      -1.8878      0.00000
    292      -1.8304      0.00000
    293      -1.8036      0.00000
    294      -1.7166      0.00000
    295      -1.7026      0.00000
 spin component 2
 k-point     1 :       0.2300    0.2700    0.5000
  band No.  band energies     occupation
    283      -3.7648      1.00000
    284      -3.7586      1.00000
    285      -3.7294      1.00000
    286      -3.7160      1.00000
    287      -3.6667      1.00000
    288      -3.3853      1.00000
    289      -3.0071      0.00000
    290      -2.0160      0.00000
    291      -1.8854      0.00000
    292      -1.8304      0.00000
    293      -1.8033      0.00000
    294      -1.7162      0.00000
```

The mean potential at the atoms differs from the perfect cell's so that +0.018 eV is added to each, and the perfect cell's highest filled level, −3.663 eV, is taken away. The shares are from VASP's projections on the atoms.

| Spin | Band | Level (eV) | Filling | Atoms spanned | Largest shares |
|---|---|---|---|---|---|
| up | 289 | 0.01 | 1.00 | 8.6 | F23 18%, F22 17%, F46 12% |
| up | 290 | 1.67 | 0.00 | 10.8 | Xe69 17%, Xe78 16%, Xe65 11% |
| down | 288 | 0.30 | 1.00 | 5.5 | Xe76 25%, F39 18%, F6 17% |
| down | 289 | 0.67 | 0.00 | 4.4 | Xe76 37%, F42 15%, F6 15% |

E_defect − E_perfect = −848.5175 − (−844.4837) = −4.034 eV.

With the second sampling of k the same atoms gave this.

```
   1 F= -.84872997E+03 E0= -.84872997E+03  d E =-.239871E-27  mag=     1.0000
```

There the difference is −848.7300 − (−844.6944) = −4.036 eV. The error bar is √(0.002² + 0.006²), which is rounded to 0.01 eV.

Against the pure elements, with E_F = 0, E_f = −4.034 + (−13.638) − (−23.524) = 5.85 ± 0.01 eV. It becomes 5.85 + (−4.87) − (0.05) = 0.93 eV when fixed by the rival phases.

##### Charge −1

VASP printed this energy after each step of the relaxation, in eV, and then these last iterations.

```
   1 F= -.85055178E+03 E0= -.85054725E+03  d E =-.906073E-02
   1 F= -.85121496E+03 E0= -.85121496E+03  d E =-.851215E+03
   2 F= -.85128937E+03 E0= -.85128937E+03  d E =-.851289E+03
   3 F= -.85136262E+03 E0= -.85136262E+03  d E =-.851363E+03
   4 F= -.85141604E+03 E0= -.85141604E+03  d E =-.851416E+03
   5 F= -.85148046E+03 E0= -.85148046E+03  d E =-.851480E+03
   6 F= -.85145522E+03 E0= -.85145522E+03  d E =-.851455E+03
   7 F= -.85150318E+03 E0= -.85150318E+03  d E =-.851503E+03
   8 F= -.85150268E+03 E0= -.85150268E+03  d E =-.851503E+03
   9 F= -.85148402E+03 E0= -.85148402E+03  d E =-.851484E+03
  10 F= -.85148676E+03 E0= -.85148676E+03  d E =-.851487E+03
  11 F= -.85148001E+03 E0= -.85148001E+03  d E =-.851480E+03
  12 F= -.85149106E+03 E0= -.85149106E+03  d E =-.851491E+03
  13 F= -.85148812E+03 E0= -.85148812E+03  d E =-.851488E+03
  14 F= -.85150985E+03 E0= -.85150985E+03  d E =-.851510E+03
  15 F= -.85148813E+03 E0= -.85148813E+03  d E =-.851488E+03
  16 F= -.85152831E+03 E0= -.85152831E+03  d E =-.851528E+03
  17 F= -.85150870E+03 E0= -.85150870E+03  d E =-.851509E+03
  18 F= -.85153061E+03 E0= -.85153061E+03  d E =-.851531E+03
  19 F= -.85150800E+03 E0= -.85150800E+03  d E =-.851508E+03
  20 F= -.85153594E+03 E0= -.85153594E+03  d E =-.851536E+03
  21 F= -.85151594E+03 E0= -.85151594E+03  d E =-.851516E+03
  22 F= -.85153332E+03 E0= -.85153332E+03  d E =-.851533E+03
  23 F= -.85150737E+03 E0= -.85150737E+03  d E =-.851507E+03
  24 F= -.85153694E+03 E0= -.85153694E+03  d E =-.851537E+03
  25 F= -.85152859E+03 E0= -.85152859E+03  d E =-.851529E+03
  26 F= -.85153666E+03 E0= -.85153666E+03  d E =-.851537E+03
  27 F= -.85151247E+03 E0= -.85151247E+03  d E =-.851512E+03
   1 F= -.85153679E+03 E0= -.85153679E+03  d E =-.214785E-18

       N       E                     dE             d eps       ncg     rms          rms(c)
...
DAV:   4    -0.851560633762E+03    0.19400E-02   -0.67492E-01   952   0.194E+00    0.681E-01
DAV:   5    -0.851549869223E+03    0.10765E-01   -0.69123E-02   968   0.694E-01    0.330E-01
DAV:   6    -0.851542147343E+03    0.77219E-02   -0.83305E-03  1016   0.464E-01    0.186E-01
DAV:   7    -0.851536580400E+03    0.55669E-02   -0.10132E-02   968   0.575E-01    0.120E-01
DAV:   8    -0.851536907224E+03   -0.32682E-03   -0.12476E-02   928   0.294E-01    0.992E-02
DAV:   9    -0.851536787867E+03    0.11936E-03   -0.88599E-04   536   0.886E-02
   1 F= -.85153679E+03 E0= -.85153679E+03  d E =-.214785E-18

  free  energy   TOTEN  =      -851.53678787 eV
  energy  without entropy=     -851.53678787  energy(sigma->0) =     -851.53678787
```

It has 2 electrons more than the nominal charges would give. It started from the perfect crystal's positions, slightly shaken. In 29 steps F fell by 0.99 eV, E0 ended at −851.5368 eV, and the largest force ended at 0.087 eV/Å. Its electrons are even in number, and this run had no unpaired spins.

Its atoms are F 1 to 48, Rb 49 to 63 and Xe 64 to 80. These are the relaxed atoms nearest to the defect, and any others that moved far.

| Atom | From the defect (Å) | Offset x, y, z (Å) | Moved (Å) |
|---|---|---|---|
| Xe76 (the defect's) | 0.00 | 0.00 0.00 0.00 | 0.24 |
| F39 | 3.11 | −2.19 1.80 1.27 | 0.28 |
| F3 | 3.12 | 2.22 1.80 1.25 | 0.28 |
| F42 | 3.14 | −2.17 −1.89 1.25 | 0.25 |
| F6 | 3.15 | 2.19 −1.89 1.24 | 0.26 |
| F4 | 3.24 | 2.39 1.43 −1.64 | 0.45 |
| F40 | 3.24 | −2.41 1.44 −1.62 | 0.48 |
| F41 | 3.25 | −2.37 −1.52 −1.63 | 0.45 |
| F5 | 3.26 | 2.38 −1.52 −1.63 | 0.43 |
| Xe80 | 3.68 | −0.02 −0.05 −3.68 | 0.05 |
| Rb51 | 3.87 | 1.94 −0.05 3.35 | 0.14 |
| Rb62 | 3.88 | −1.94 −0.05 3.36 | 0.13 |
| Rb61 | 3.90 | 0.01 3.27 2.13 | 0.16 |
| Rb57 | 3.96 | −3.96 −0.05 0.24 | 0.06 |

VASP's levels round the last filled one were these, in eV.

```
 k-point     1 :       0.2300    0.2700    0.5000
  band No.  band energies     occupation
    284      -3.5511      2.00000
    285      -3.5063      2.00000
    286      -3.4499      2.00000
    287      -3.3441      2.00000
    288      -3.1269      2.00000
    289      -2.9713      2.00000
    290      -2.2048      0.00000
    291      -2.0007      0.00000
    292      -1.9293      0.00000
    293      -1.9262      0.00000
    294      -1.7942      0.00000
    295      -1.7816      0.00000
```

The mean potential at the atoms differs from the perfect cell's so that +0.007 eV is added to each, and the perfect cell's highest filled level, −3.663 eV, is taken away. The shares are from VASP's projections on the atoms.

| Band | Level (eV) | Filling | Atoms spanned | Largest shares |
|---|---|---|---|---|
| 284 | 0.12 | 1.00 | 4.3 | F39 41%, F42 16%, F3 14% |
| 285 | 0.16 | 1.00 | 6.9 | F3 21%, F39 21%, F42 16% |
| 286 | 0.22 | 1.00 | 6.5 | F39 21%, F3 19%, F42 19% |
| 287 | 0.33 | 1.00 | 5.9 | F6 22%, F42 22%, F3 18% |
| 288 | 0.54 | 1.00 | 5.4 | F39 27%, F6 19%, F3 17% |
| 289 | 0.70 | 1.00 | 5.3 | Xe76 26%, F3 21%, F42 20% |
| 290 | 1.47 | 0.00 | 8.1 | Xe69 23%, Xe78 20%, F14 7% |

VASP's potentials at the atoms were these, in eV.

```
       1 -86.8043       2 -86.7310       3 -82.4536       4 -86.4520       5 -86.4456
       6 -82.4983       7 -86.8102       8 -86.7303       9 -86.6873      10 -83.0837
      11 -83.0883      12 -86.6965      13 -86.8138      14 -86.9094      15 -82.6966
      16 -86.4705      17 -86.4757      18 -82.7042      19 -86.8220      20 -86.9228
      21 -86.6545      22 -83.0023      23 -82.9986      24 -86.6473      25 -86.8107
      26 -86.7237      27 -82.7113      28 -86.4437      29 -86.4693      30 -82.6858
      31 -86.8016      32 -86.7159      33 -86.7078      34 -83.0664      35 -83.0673
      36 -86.6762      37 -86.8210      38 -86.8777      39 -82.4541      40 -86.4709
      41 -86.4355      42 -82.4613      43 -86.8201      44 -86.8829      45 -86.7096
      46 -83.0432      47 -83.0464      48 -86.7167      49 -17.2841      50 -16.9070
      51 -17.3136      52 -17.8758      53 -17.3735      54 -17.2030      55 -17.3041
      56 -17.8941      57 -17.2610      58 -16.9229      59 -17.2859      60 -17.8888
      61 -17.1909      62 -17.2885      63 -17.9031      64  -1.8785      65  -1.8408
      66  -1.6258      67  -1.7866      68  -1.8891      69  -2.0431      70  -1.6157
      71  -1.7092      72  -1.8770      73  -1.8304      74  -1.6070      75  -1.7857
      76   2.2453      77  -1.8875      78  -1.9679      79  -1.6270      80  -1.7560
```

The point-charge model gives +0.307 eV for the images. Beyond 5.20 Å the 56 far atoms' potentials differ from the model's by −0.055 V, with a scatter of 0.107 V. So E_corr = 0.307 − (−1)(−0.055) = +0.253 eV.

E_defect − E_perfect = −851.5368 − (−844.4837) = −7.053 eV.

With the second sampling of k the same atoms gave this.

```
   1 F= -.85172689E+03 E0= -.85172689E+03  d E =-.244530E-13
```

There the difference is −851.7269 − (−844.6944) = −7.032 eV. The error bar is √(0.021² + 0.107² + 0.006²), which is rounded to 0.11 eV.

Against the pure elements, with E_F = 0, E_f = −7.053 + (0.253) + (−13.638) − (−23.524) + (−1)(−4.585) = 7.67 ± 0.11 eV. It becomes 7.67 + (−4.87) − (0.05) = 2.75 eV when fixed by the rival phases.

##### Its transition levels

Its lowest states cross where E_F = (5.85 − (4.78))/1 = 1.08 eV, from +1 to 0 and E_F = (7.67 − (5.85))/1 = 1.82 eV, from 0 to −1.

#### The F vacancy, on site F3

##### Charge +1

VASP printed this energy after each step of the relaxation, in eV, and then these last iterations.

```
   1 F= -.83640601E+03 E0= -.83640601E+03  d E =-.781691E-25
   1 F= -.83659394E+03 E0= -.83659394E+03  d E =-.836594E+03
   2 F= -.83687987E+03 E0= -.83687987E+03  d E =-.836880E+03
   3 F= -.83687133E+03 E0= -.83687133E+03  d E =-.836871E+03
   4 F= -.83691144E+03 E0= -.83691144E+03  d E =-.836911E+03
   5 F= -.83683731E+03 E0= -.83683731E+03  d E =-.836837E+03
   6 F= -.83692841E+03 E0= -.83692841E+03  d E =-.836928E+03
   7 F= -.83691983E+03 E0= -.83691983E+03  d E =-.836920E+03
   8 F= -.83693215E+03 E0= -.83693215E+03  d E =-.836932E+03
   9 F= -.83691836E+03 E0= -.83691836E+03  d E =-.836918E+03
  10 F= -.83693902E+03 E0= -.83693902E+03  d E =-.836939E+03
  11 F= -.83692740E+03 E0= -.83692740E+03  d E =-.836927E+03
  12 F= -.83694431E+03 E0= -.83694431E+03  d E =-.836944E+03
  13 F= -.83691369E+03 E0= -.83691369E+03  d E =-.836914E+03
  14 F= -.83694889E+03 E0= -.83694889E+03  d E =-.836949E+03
  15 F= -.83691916E+03 E0= -.83691916E+03  d E =-.836919E+03
  16 F= -.83694777E+03 E0= -.83694777E+03  d E =-.836948E+03
  17 F= -.83694525E+03 E0= -.83694525E+03  d E =-.836945E+03
  18 F= -.83694242E+03 E0= -.83694242E+03  d E =-.836942E+03
  19 F= -.83694234E+03 E0= -.83694234E+03  d E =-.836942E+03
   1 F= -.83694233E+03 E0= -.83694233E+03  d E =-.516445E-26

       N       E                     dE             d eps       ncg     rms          rms(c)
DAV:   1    -0.836942361031E+03   -0.83694E+03   -0.21912E-04   392   0.790E-02    0.312E-02
DAV:   2    -0.836942328683E+03    0.32347E-04   -0.47666E-05   344   0.593E-02    0.101E-02
DAV:   3    -0.836942325891E+03    0.27920E-05   -0.27789E-05   320   0.337E-02    0.403E-03
DAV:   4    -0.836942327111E+03   -0.12200E-05   -0.19380E-05   320   0.298E-02
   1 F= -.83694233E+03 E0= -.83694233E+03  d E =-.516445E-26

  free  energy   TOTEN  =      -836.94232711 eV
  energy  without entropy=     -836.94232711  energy(sigma->0) =     -836.94232711
```

At this charge every ion could keep its nominal one. It started from the perfect crystal's positions, slightly shaken. In 21 steps F fell by 0.54 eV, E0 ended at −836.9423 eV, and the largest force ended at 0.210 eV/Å. Its electrons are even in number, and this run had no unpaired spins.

Its atoms are F 1 to 47, Rb 48 to 63 and Xe 64 to 79. These are the relaxed atoms nearest to the defect, and any others that moved far.

| Atom | From the defect (Å) | Offset x, y, z (Å) | Moved (Å) |
|---|---|---|---|
| F39 | 2.48 | 0.01 −0.25 −2.47 | 0.33 |
| Rb57 | 2.90 | −2.03 1.81 1.02 | 0.14 |
| Rb61 | 2.91 | 2.03 1.81 1.02 | 0.14 |
| Rb56 | 2.96 | −2.06 −1.82 −1.09 | 0.16 |
| Rb60 | 2.96 | 2.07 −1.82 −1.09 | 0.16 |
| Rb62 | 3.10 | −0.01 −1.84 2.50 | 0.26 |
| F41 | 3.20 | 0.00 −3.19 0.11 | 0.29 |
| Xe78 | 3.26 | −0.02 1.82 −2.71 | 0.15 |
| F18 | 3.33 | 0.00 3.33 −0.10 | 0.12 |
| F45 | 3.63 | 1.89 0.04 3.10 | 0.18 |
| F34 | 3.64 | −1.90 0.04 3.11 | 0.18 |
| F3 | 3.83 | 3.83 0.01 −0.03 | 0.08 |
| F27 | 3.84 | −3.83 0.01 −0.03 | 0.08 |
| F40 | 4.20 | −0.01 −3.11 −2.82 | 0.06 |

VASP's levels round the last filled one were these, in eV.

```
 k-point     1 :       0.2300    0.2700    0.5000
  band No.  band energies     occupation
    279      -3.7484      2.00000
    280      -3.7355      2.00000
    281      -3.7037      2.00000
    282      -3.6979      2.00000
    283      -3.6822      2.00000
    284      -3.5923      2.00000
    285      -2.1296      0.00000
    286      -1.8944      0.00000
    287      -1.8720      0.00000
    288      -1.7924      0.00000
    289      -1.6821      0.00000
    290      -1.6698      0.00000
```

The mean potential at the atoms differs from the perfect cell's so that −0.010 eV is added to each, and the perfect cell's highest filled level, −3.663 eV, is taken away. The shares are from VASP's projections on the atoms.

| Band | Level (eV) | Filling | Atoms spanned | Largest shares |
|---|---|---|---|---|
| 284 | 0.06 | 1.00 | 7.8 | F22 21%, F10 15%, F46 12% |
| 285 | 1.52 | 0.00 | 5.6 | Xe78 35%, Xe70 14%, F17 12% |

VASP's potentials at the atoms were these, in eV.

```
       1 -86.5218       2 -86.5597       3 -82.8930       4 -86.7602       5 -86.7411
       6 -82.9653       7 -86.5282       8 -86.5408       9 -86.5818      10 -82.7016
      11 -82.7584      12 -86.5600      13 -86.5162      14 -86.5472      15 -82.8734
      16 -86.8183      17 -87.1086      18 -83.1139      19 -86.5024      20 -86.5558
      21 -86.5594      22 -82.6791      23 -82.7433      24 -86.5575      25 -86.5156
      26 -86.6090      27 -82.9079      28 -86.7733      29 -86.7595      30 -82.9591
      31 -86.5225      32 -86.6526      33 -86.6675      34 -82.7689      35 -82.7498
      36 -86.6469      37 -86.5420      38 -86.6347      39 -87.0219      40 -86.8044
      41 -82.9508      42 -86.5192      43 -86.6485      44 -86.6453      45 -82.7704
      46 -82.7487      47 -86.6383      48 -17.7495      49 -17.2758      50 -17.1297
      51 -17.5018      52 -17.7422      53 -17.2790      54 -17.2067      55 -17.5209
      56 -18.0230      57 -17.5277      58 -17.1203      59 -17.4970      60 -18.0177
      61 -17.5221      62 -17.3081      63 -17.4932      64  -1.5473      65  -1.6509
      66  -1.8327      67  -1.5707      68  -1.5510      69  -1.6493      70  -1.9055
      71  -1.5669      72  -1.5493      73  -1.7509      74  -1.8282      75  -1.7040
      76  -1.5656      77  -1.7587      78  -2.1027      79  -1.6988
```

The point-charge model gives +0.307 eV for the images. Beyond 5.20 Å the 51 far atoms' potentials differ from the model's by +0.046 V, with a scatter of 0.054 V. So E_corr = 0.307 − (+1)(0.046) = +0.261 eV.

E_defect − E_perfect = −836.9423 − (−844.4837) = 7.541 eV.

With the second sampling of k the same atoms gave this.

```
   1 F= -.83714597E+03 E0= -.83714597E+03  d E =-.530307E-14
```

There the difference is −837.1460 − (−844.6944) = 7.548 eV. The error bar is √(0.007² + 0.054² + 0.013²), which is rounded to 0.06 eV.

Against the pure elements, with E_F = 0, E_f = 7.541 + (0.261) + (−2.857) + (+1)(−4.585) = 0.36 ± 0.06 eV. It becomes 0.36 + (−0.75) = −0.39 eV when fixed by the rival phases.

##### Charge 0

VASP printed this energy after each step of the relaxation, in eV, and then these last iterations.

```
   1 F= -.83891736E+03 E0= -.83891387E+03  d E =-.698604E-02  mag=     1.0000
   1 F= -.83908510E+03 E0= -.83908103E+03  d E =-.839085E+03  mag=     1.0000
   2 F= -.83912907E+03 E0= -.83912809E+03  d E =-.839129E+03  mag=     0.9999
   3 F= -.83860716E+03 E0= -.83860716E+03  d E =-.838607E+03  mag=     1.0000
   4 F= -.83935372E+03 E0= -.83935372E+03  d E =-.839354E+03  mag=     1.0000
   5 F= -.83924174E+03 E0= -.83924174E+03  d E =-.839242E+03  mag=     1.0000
   6 F= -.83953412E+03 E0= -.83953412E+03  d E =-.839534E+03  mag=     1.0000
   7 F= -.83950376E+03 E0= -.83950376E+03  d E =-.839504E+03  mag=     1.0000
   8 F= -.83957430E+03 E0= -.83957430E+03  d E =-.839574E+03  mag=     1.0000
   9 F= -.83957334E+03 E0= -.83957334E+03  d E =-.839573E+03  mag=     1.0000
  10 F= -.83956069E+03 E0= -.83956069E+03  d E =-.839561E+03  mag=     1.0000
  11 F= -.83957082E+03 E0= -.83957082E+03  d E =-.839571E+03  mag=     1.0000
  12 F= -.83955169E+03 E0= -.83955169E+03  d E =-.839552E+03  mag=     1.0000
  13 F= -.83958257E+03 E0= -.83958257E+03  d E =-.839583E+03  mag=     1.0000
  14 F= -.83950003E+03 E0= -.83950003E+03  d E =-.839500E+03  mag=     1.0000
  15 F= -.83959820E+03 E0= -.83959820E+03  d E =-.839598E+03  mag=     1.0000
  16 F= -.83959420E+03 E0= -.83959420E+03  d E =-.839594E+03  mag=     1.0000
  17 F= -.83959452E+03 E0= -.83959452E+03  d E =-.839595E+03  mag=     1.0000
  18 F= -.83956033E+03 E0= -.83956033E+03  d E =-.839560E+03  mag=     1.0000
  19 F= -.83959105E+03 E0= -.83959105E+03  d E =-.839591E+03  mag=     1.0000
  20 F= -.83956938E+03 E0= -.83956938E+03  d E =-.839569E+03  mag=     1.0000
  21 F= -.83959549E+03 E0= -.83959549E+03  d E =-.839595E+03  mag=     1.0000
  22 F= -.83959636E+03 E0= -.83959636E+03  d E =-.839596E+03  mag=     1.0000
   1 F= -.83959698E+03 E0= -.83959698E+03  d E =-.494433E-25  mag=     1.0000

       N       E                     dE             d eps       ncg     rms          rms(c)
DAV:   1    -0.839596980096E+03   -0.83960E+03   -0.15826E-05   600   0.195E-02    0.408E-03
DAV:   2    -0.839596980382E+03   -0.28637E-06   -0.44238E-06   600   0.117E-02    0.415E-03
DAV:   3    -0.839596980612E+03   -0.22977E-06   -0.25663E-06   600   0.932E-03
   1 F= -.83959698E+03 E0= -.83959698E+03  d E =-.494433E-25  mag=     1.0000

  free  energy   TOTEN  =      -839.59698061 eV
  energy  without entropy=     -839.59698061  energy(sigma->0) =     -839.59698061
```

It has 1 electron more than the nominal charges would give. It started from PET-MAD's structure, slightly shaken. In 24 steps F fell by 0.68 eV, E0 ended at −839.5970 eV, and the largest force ended at 0.170 eV/Å. The cell's moment is 1.00 μB.

Its atoms are F 1 to 47, Rb 48 to 63 and Xe 64 to 79. These are the relaxed atoms nearest to the defect, and any others that moved far or hold much spin, with the moments that VASP found in their spheres.

| Atom | From the defect (Å) | Offset x, y, z (Å) | Moved (Å) | Moment (μB) |
|---|---|---|---|---|
| F39 | 2.55 | −0.01 −0.65 −2.46 | 0.44 | 0.23 |
| Rb61 | 2.86 | 2.00 1.79 0.99 | 0.10 | 0.00 |
| Rb57 | 2.88 | −2.03 1.79 0.99 | 0.12 | 0.00 |
| Rb60 | 2.98 | 2.06 −1.84 −1.12 | 0.17 | 0.00 |
| Rb56 | 2.99 | −2.08 −1.84 −1.12 | 0.19 | 0.00 |
| Rb62 | 3.06 | −0.01 −1.82 2.46 | 0.23 | 0.00 |
| Xe78 | 3.15 | −0.02 1.76 −2.61 | 0.07 | 0.40 |
| F41 | 3.23 | −0.01 −3.23 0.14 | 0.28 | 0.00 |
| F18 | 3.44 | −0.01 3.43 0.20 | 0.22 | 0.01 |
| F45 | 3.66 | 1.88 0.04 3.13 | 0.15 | 0.00 |
| F34 | 3.66 | −1.90 0.04 3.13 | 0.14 | 0.00 |
| F3 | 3.84 | 3.84 0.00 −0.03 | 0.07 | 0.00 |
| F27 | 3.86 | −3.86 −0.01 −0.02 | 0.04 | 0.00 |
| F40 | 4.20 | −0.02 −3.10 −2.84 | 0.06 | 0.00 |
| F17 | 5.08 | −0.01 4.12 −2.96 | 0.40 | 0.26 |

VASP's levels round the last filled one were these, in eV.

```
 spin component 1
 k-point     1 :       0.2300    0.2700    0.5000
  band No.  band energies     occupation
    280      -3.8477      1.00000
    281      -3.8274      1.00000
    282      -3.8035      1.00000
    283      -3.7838      1.00000
    284      -3.7659      1.00000
    285      -3.0899      1.00000
    286      -2.1035      0.00000
    287      -1.9273      0.00000
    288      -1.8745      0.00000
    289      -1.8259      0.00000
    290      -1.7373      0.00000
    291      -1.6397      0.00000
 spin component 2
 k-point     1 :       0.2300    0.2700    0.5000
  band No.  band energies     occupation
    279      -3.8651      1.00000
    280      -3.8397      1.00000
    281      -3.8225      1.00000
    282      -3.7983      1.00000
    283      -3.7730      1.00000
    284      -3.7490      1.00000
    285      -2.1038      0.00000
    286      -2.0150      0.00000
    287      -1.9272      0.00000
    288      -1.8283      0.00000
    289      -1.8199      0.00000
    290      -1.7363      0.00000
```

The mean potential at the atoms differs from the perfect cell's so that −0.048 eV is added to each, and the perfect cell's highest filled level, −3.663 eV, is taken away. The shares are from VASP's projections on the atoms.

| Spin | Band | Level (eV) | Filling | Atoms spanned | Largest shares |
|---|---|---|---|---|---|
| up | 285 | 0.52 | 1.00 | 3.2 | Xe78 47%, F39 22%, F17 22% |
| up | 286 | 1.51 | 0.00 | 10.2 | Xe73 16%, Xe77 15%, Xe65 14% |
| down | 284 | −0.13 | 1.00 | 4.3 | F18 45%, F22 11%, F10 8% |
| down | 285 | 1.51 | 0.00 | 10.3 | Xe73 16%, Xe77 15%, Xe65 13% |

E_defect − E_perfect = −839.5970 − (−844.4837) = 4.887 eV.

With the second sampling of k the same atoms gave this.

```
   1 F= -.83980330E+03 E0= -.83980330E+03  d E =-.228427E-28  mag=     1.0000
```

There the difference is −839.8033 − (−844.6944) = 4.891 eV. The error bar is √(0.004² + 0.007²), which is rounded to 0.01 eV.

Against the pure elements, with E_F = 0, E_f = 4.887 + (−2.857) = 2.03 ± 0.01 eV. It becomes 2.03 + (−0.75) = 1.28 eV when fixed by the rival phases.

##### Charge −1

VASP printed this energy after each step of the relaxation, in eV, and then these last iterations.

```
   1 F= -.84005648E+03 E0= -.84004894E+03  d E =-.150873E-01
   1 F= -.84113089E+03 E0= -.84112075E+03  d E =-.841131E+03
   2 F= -.84132931E+03 E0= -.84131907E+03  d E =-.841329E+03
   3 F= -.84144240E+03 E0= -.84143285E+03  d E =-.841442E+03
   4 F= -.84153403E+03 E0= -.84152550E+03  d E =-.841534E+03
   5 F= -.84166415E+03 E0= -.84165966E+03  d E =-.841664E+03
   6 F= -.84108555E+03 E0= -.84108555E+03  d E =-.841086E+03
   7 F= -.84172738E+03 E0= -.84172357E+03  d E =-.841727E+03
   8 F= -.84172659E+03 E0= -.84172659E+03  d E =-.841727E+03
   9 F= -.84182284E+03 E0= -.84182284E+03  d E =-.841823E+03
   1 F= -.84174255E+03 E0= -.84174252E+03  d E =-.620972E-04
   1 F= -.84185149E+03 E0= -.84185125E+03  d E =-.473247E-03
   1 F= -.84183867E+03 E0= -.84183867E+03  d E =-.500325E-06
   1 F= -.84188392E+03 E0= -.84188392E+03  d E =-.298432E-08
   1 F= -.84186907E+03 E0= -.84186907E+03  d E =-.486017E-13
   1 F= -.84192096E+03 E0= -.84192096E+03  d E =-.212022E-17
   1 F= -.84189900E+03 E0= -.84189900E+03  d E =-.166390E-13
   1 F= -.84194453E+03 E0= -.84194453E+03  d E =-.663379E-20
   1 F= -.84191205E+03 E0= -.84191205E+03  d E =-.213114E-26
   1 F= -.84196220E+03 E0= -.84196220E+03  d E =-.190661E-11
   1 F= -.84197300E+03 E0= -.84197300E+03  d E =-.528616E-19
   1 F= -.84196138E+03 E0= -.84196138E+03  d E =-.406339E-19
   1 F= -.84198235E+03 E0= -.84198235E+03  d E =-.700892E-12
   1 F= -.84197576E+03 E0= -.84197576E+03  d E =-.252793E-22
   1 F= -.84199770E+03 E0= -.84199770E+03  d E =-.140414E-16
   1 F= -.84198955E+03 E0= -.84198955E+03  d E =-.108186E-28
   1 F= -.84200348E+03 E0= -.84200348E+03  d E =-.405579E-16
   1 F= -.84199287E+03 E0= -.84199287E+03  d E =-.102739E-16
   1 F= -.84200548E+03 E0= -.84200548E+03  d E =-.186629E-18
   1 F= -.84199682E+03 E0= -.84199682E+03  d E =-.298304E-17
   1 F= -.84200913E+03 E0= -.84200913E+03  d E =-.276215E-11
   1 F= -.84199854E+03 E0= -.84199854E+03  d E =-.998193E-30
   1 F= -.84201127E+03 E0= -.84201127E+03  d E =-.228588E-17
   1 F= -.84199383E+03 E0= -.84199383E+03  d E =-.586006E-21
   1 F= -.84201256E+03 E0= -.84201256E+03  d E =-.167288E-21
   1 F= -.84199595E+03 E0= -.84199595E+03  d E =-.418716E-20
   1 F= -.84201354E+03 E0= -.84201354E+03  d E =-.464930E-22
   1 F= -.84199501E+03 E0= -.84199501E+03  d E =-.143332E-30
   1 F= -.84201334E+03 E0= -.84201334E+03  d E =-.168465E-19

       N       E                     dE             d eps       ncg     rms          rms(c)
...
DAV:   6    -0.842021519091E+03    0.79634E-02   -0.17978E-02  1016   0.511E-01    0.371E-01
DAV:   7    -0.842015127508E+03    0.63916E-02   -0.12541E-02   944   0.433E-01    0.156E-01
DAV:   8    -0.842013712297E+03    0.14152E-02   -0.11128E-02   896   0.333E-01    0.115E-01
DAV:   9    -0.842013660064E+03    0.52233E-04   -0.22335E-03   768   0.122E-01    0.739E-02
DAV:  10    -0.842013403623E+03    0.25644E-03   -0.73173E-04   500   0.991E-02    0.366E-02
DAV:  11    -0.842013344920E+03    0.58702E-04   -0.52024E-04   404   0.853E-02
   1 F= -.84201334E+03 E0= -.84201334E+03  d E =-.168465E-19

  free  energy   TOTEN  =      -842.01334492 eV
  energy  without entropy=     -842.01334492  energy(sigma->0) =     -842.01334492
```

It has 2 electrons more than the nominal charges would give. It started from the perfect crystal's positions, slightly shaken. In 39 steps F fell by 1.96 eV, E0 ended at −842.0133 eV, and the largest force ended at 0.091 eV/Å. Its electrons are even in number, and this run had no unpaired spins.

Its atoms are F 1 to 47, Rb 48 to 63 and Xe 64 to 79. These are the relaxed atoms nearest to the defect, and any others that moved far.

| Atom | From the defect (Å) | Offset x, y, z (Å) | Moved (Å) |
|---|---|---|---|
| Xe78 | 2.41 | −0.04 1.55 −1.84 | 0.80 |
| Rb60 | 2.92 | 1.98 −1.74 −1.26 | 0.24 |
| Rb56 | 2.92 | −1.98 −1.74 −1.25 | 0.24 |
| Rb62 | 3.01 | 0.00 −1.74 2.46 | 0.21 |
| Rb61 | 3.04 | 2.09 1.93 1.08 | 0.29 |
| Rb57 | 3.06 | −2.11 1.93 1.10 | 0.31 |
| F41 | 3.13 | 0.01 −3.13 0.16 | 0.39 |
| F39 | 3.23 | 0.00 −0.92 −3.09 | 0.62 |
| F18 | 3.61 | −0.01 3.57 0.52 | 0.56 |
| F45 | 3.70 | 1.90 0.11 3.17 | 0.18 |
| F34 | 3.71 | −1.91 0.11 3.18 | 0.18 |
| F3 | 3.81 | 3.81 0.06 −0.03 | 0.13 |
| F27 | 3.82 | −3.81 0.05 −0.02 | 0.12 |
| F40 | 4.28 | 0.00 −3.14 −2.91 | 0.14 |
| F17 | 5.12 | 0.00 4.11 −3.06 | 0.46 |
| Rb54 | 5.87 | 0.00 5.32 2.47 | 0.30 |

VASP's levels round the last filled one were these, in eV.

```
 k-point     1 :       0.2300    0.2700    0.5000
  band No.  band energies     occupation
    280      -3.6674      2.00000
    281      -3.6118      2.00000
    282      -3.5036      2.00000
    283      -3.4445      2.00000
    284      -3.0047      2.00000
    285      -2.7618      2.00000
    286      -2.3130      0.00000
    287      -2.1435      0.00000
    288      -1.9761      0.00000
    289      -1.8343      0.00000
    290      -1.7296      0.00000
    291      -1.6904      0.00000
```

The mean potential at the atoms differs from the perfect cell's so that −0.077 eV is added to each, and the perfect cell's highest filled level, −3.663 eV, is taken away. The shares are from VASP's projections on the atoms.

| Band | Level (eV) | Filling | Atoms spanned | Largest shares |
|---|---|---|---|---|
| 283 | 0.14 | 1.00 | 1.5 | F17 80%, Xe67 5%, Xe71 4% |
| 284 | 0.58 | 1.00 | 2.7 | F17 54%, F39 25%, Xe78 9% |
| 285 | 0.82 | 1.00 | 4.2 | F39 35%, Xe78 25%, F17 21% |
| 286 | 1.27 | 0.00 | 9.8 | Xe77 17%, Xe73 15%, Xe69 13% |
| 287 | 1.44 | 0.00 | 8.8 | Xe73 18%, Xe77 17%, Xe65 14% |

VASP's potentials at the atoms were these, in eV.

```
       1 -86.7629       2 -87.0235       3 -82.8558       4 -86.6362       5 -86.6134
       6 -82.9687       7 -86.7298       8 -87.0317       9 -86.1922      10 -83.0788
      11 -83.1961      12 -86.2421      13 -86.7740      14 -87.0311      15 -82.7900
      16 -85.9047      17 -82.5477      18 -82.8094      19 -86.7130      20 -87.0433
      21 -86.2124      22 -83.0864      23 -83.1958      24 -86.2485      25 -86.7516
      26 -87.1097      27 -82.8591      28 -86.6539      29 -86.6196      30 -82.9656
      31 -86.7277      32 -87.1286      33 -86.3381      34 -83.2407      35 -83.1905
      36 -86.3049      37 -86.7067      38 -87.1131      39 -82.7388      40 -86.0168
      41 -83.0378      42 -86.7778      43 -87.1272      44 -86.3375      45 -83.2452
      46 -83.1942      47 -86.3123      48 -17.5721      49 -17.5233      50 -17.4570
      51 -17.9854      52 -17.5653      53 -17.5211      54 -17.2380      55 -18.1026
      56 -17.7848      57 -17.7464      58 -17.4620      59 -17.9871      60 -17.7646
      61 -17.7535      62 -17.7709      63 -18.0684      64  -1.7888      65  -2.1393
      66  -1.6909      67  -1.1661      68  -1.7987      69  -2.1476      70  -0.9971
      71  -1.1720      72  -1.7838      73  -2.2467      74  -1.6917      75  -1.2722
      76  -1.7032      77  -2.2503      78   1.6270      79  -1.2693
```

F17, 5.1 Å away, lies 4.0 V from the far atoms' median. So the alignment leaves out Rb48, F16 and Rb52.

The point-charge model gives +0.307 eV for the images. Beyond 5.20 Å the 50 remaining far atoms' potentials differ from the model's by −0.093 V, with a scatter of 0.350 V. So E_corr = 0.307 − (−1)(−0.093) = +0.214 eV.

E_defect − E_perfect = −842.0133 − (−844.4837) = 2.470 eV.

With the second sampling of k the same atoms gave this.

```
   1 F= -.84216382E+03 E0= -.84216382E+03  d E =-.170696E-18
```

There the difference is −842.1638 − (−844.6944) = 2.531 eV. The error bar is √(0.060² + 0.350² + 0.005²), which is rounded to 0.36 eV.

Against the pure elements, with E_F = 0, E_f = 2.470 + (0.214) + (−2.857) + (−1)(−4.585) = 4.41 ± 0.36 eV. It becomes 4.41 + (−0.75) = 3.66 eV when fixed by the rival phases.

##### Its transition levels

Its lowest states cross where E_F = (2.03 − (0.36))/1 = 1.67 eV, from +1 to 0 and E_F = (4.41 − (2.03))/1 = 2.38 eV, from 0 to −1.

#### The F interstitial, from void 3

##### Charge +1

VASP printed this energy after each step of the relaxation, in eV, and then these last iterations.

```
   1 F= -.84279988E+03 E0= -.84279988E+03  d E =-.453452E-17  mag=     0.0000
   1 F= -.84411036E+03 E0= -.84411036E+03  d E =-.844110E+03  mag=     0.0000
   2 F= -.84419261E+03 E0= -.84419261E+03  d E =-.844193E+03  mag=     0.0000
   3 F= -.84430567E+03 E0= -.84430567E+03  d E =-.844306E+03  mag=     0.0000
   4 F= -.84424603E+03 E0= -.84424603E+03  d E =-.844246E+03  mag=    -0.0000
   5 F= -.84434204E+03 E0= -.84434204E+03  d E =-.844342E+03  mag=     0.0000
   6 F= -.84426028E+03 E0= -.84426028E+03  d E =-.844260E+03  mag=     0.0000
   7 F= -.84434174E+03 E0= -.84434174E+03  d E =-.844342E+03  mag=    -0.0000
   8 F= -.84433777E+03 E0= -.84433777E+03  d E =-.844338E+03  mag=    -0.0000
   9 F= -.84431892E+03 E0= -.84431892E+03  d E =-.844319E+03  mag=     0.0000
  10 F= -.84432952E+03 E0= -.84432952E+03  d E =-.844330E+03  mag=    -0.0000
  11 F= -.84432117E+03 E0= -.84432117E+03  d E =-.844321E+03  mag=     0.0000
  12 F= -.84431295E+03 E0= -.84431295E+03  d E =-.844313E+03  mag=    -0.0000
   1 F= -.84431372E+03 E0= -.84431372E+03  d E =-.100256E-32  mag=    -0.0000
   1 F= -.84434279E+03 E0= -.84434279E+03  d E =-.242775E-13  mag=    -0.0000

       N       E                     dE             d eps       ncg     rms          rms(c)
DAV:   1    -0.844342732580E+03   -0.84434E+03   -0.80451E-04   672   0.151E-01    0.185E-02
DAV:   2    -0.844342763737E+03   -0.31157E-04   -0.35653E-04   704   0.139E-01    0.198E-02
DAV:   3    -0.844342787645E+03   -0.23907E-04   -0.25665E-04   704   0.848E-02
   1 F= -.84434279E+03 E0= -.84434279E+03  d E =-.242775E-13  mag=    -0.0000

  free  energy   TOTEN  =      -844.34278764 eV
  energy  without entropy=     -844.34278764  energy(sigma->0) =     -844.34278764
```

It has 2 holes more than the nominal charges would give. It started from PET-MAD's structure, with the bonds round one or two ions bent to hold the extra charge, slightly shaken. In 15 steps F fell by 1.54 eV, E0 ended at −844.3428 eV, and the largest force ended at 0.316 eV/Å. The cell's moment is 0.00 μB.

Its atoms are F 1 to 49, Rb 50 to 65 and Xe 66 to 81. These are the relaxed atoms nearest to the defect, and any others that moved far or hold much spin, with the moments that VASP found in their spheres.

| Atom | From the defect (Å) | Offset x, y, z (Å) | Moved (Å) | Moment (μB) |
|---|---|---|---|---|
| F49 (the defect's) | 0.00 | 0.00 0.00 0.00 |  | 0.00 |
| Xe80 | 1.99 | −0.03 0.01 1.99 | 0.47 | 0.00 |
| F40 | 2.44 | −0.03 −1.99 1.42 | 0.08 | 0.00 |
| F17 | 2.45 | 0.00 2.01 1.41 | 0.08 | 0.00 |
| F45 | 2.68 | 2.10 −1.40 −0.91 | 0.20 | 0.00 |
| F33 | 2.69 | −2.12 −1.41 −0.90 | 0.19 | 0.00 |
| F12 | 2.70 | −2.11 1.42 −0.90 | 0.18 | 0.00 |
| F24 | 2.70 | 2.10 1.43 −0.93 | 0.22 | 0.00 |
| Xe78 | 2.98 | −0.02 0.02 −2.98 | 0.04 | 0.00 |
| F37 | 3.63 | −0.02 −2.04 −3.00 | 0.04 | 0.00 |
| F19 | 3.64 | −0.02 2.07 −2.99 | 0.03 | 0.00 |
| F39 | 3.96 | −0.02 −1.24 3.76 | 0.60 | 0.00 |
| F18 | 3.97 | −0.02 1.28 3.76 | 0.60 | 0.00 |
| Xe81 | 4.05 | 1.96 −3.44 −0.89 | 0.09 | 0.00 |

VASP's levels round the last filled one were these, in eV. The second spin's were the same.

```
 spin component 1
 k-point     1 :       0.2300    0.2700    0.5000
  band No.  band energies     occupation
    286      -3.7276      1.00000
    287      -3.7131      1.00000
    288      -3.6963      1.00000
    289      -3.6552      1.00000
    290      -3.6492      1.00000
    291      -3.5632      1.00000
    292      -2.0830      0.00000
    293      -1.8327      0.00000
    294      -1.8073      0.00000
    295      -1.7207      0.00000
    296      -1.6499      0.00000
    297      -1.5695      0.00000
```

The mean potential at the atoms differs from the perfect cell's so that +0.013 eV is added to each, and the perfect cell's highest filled level, −3.663 eV, is taken away. The shares are from VASP's projections on the atoms.

| Band | Level (eV) | Filling | Atoms spanned | Largest shares |
|---|---|---|---|---|
| 291 | 0.11 | 1.00 | 6.6 | F10 21%, F47 19%, F35 18% |
| 292 | 1.59 | 0.00 | 4.2 | Xe80 44%, F17 12%, F40 12% |

VASP's potentials at the atoms were these, in eV.

```
       1 -86.3683       2 -86.5317       3 -82.9058       4 -86.7286       5 -86.7102
       6 -82.9037       7 -86.3854       8 -86.5070       9 -86.3466      10 -82.6555
      11 -82.7626      12 -86.3306      13 -86.3666      14 -86.5110      15 -82.8859
      16 -86.6397      17 -86.7952      18 -86.3922      19 -86.3372      20 -86.5186
      21 -86.3419      22 -82.6661      23 -82.7740      24 -86.3139      25 -86.3616
      26 -86.5169      27 -82.9155      28 -86.7340      29 -86.6836      30 -82.8949
      31 -86.3518      32 -86.5142      33 -86.3358      34 -82.7833      35 -82.6654
      36 -86.3434      37 -86.3274      38 -86.5149      39 -86.3911      40 -86.7861
      41 -86.6680      42 -82.8853      43 -86.3592      44 -86.5216      45 -86.3323
      46 -82.7713      47 -82.6632      48 -86.3422      49 -86.8803      50 -17.9186
      51 -17.2407      52 -17.1046      53 -17.5156      54 -17.8922      55 -17.2453
      56 -17.3402      57 -17.4297      58 -17.9099      59 -17.5789      60 -17.1084
      61 -17.5108      62 -17.9108      63 -17.5657      64 -17.3351      65 -17.4797
      66  -1.3715      67  -1.6131      68  -1.7974      69  -1.4154      70  -1.3788
      71  -1.6128      72  -1.7624      73  -1.3997      74  -1.3869      75  -1.6127
      76  -1.8161      77  -1.4156      78  -1.3233      79  -1.6165      80  -4.5443
      81  -1.4234
```

The point-charge model gives +0.307 eV for the images. Beyond 5.20 Å the 50 far atoms' potentials differ from the model's by +0.006 V, with a scatter of 0.220 V. So E_corr = 0.307 − (+1)(0.006) = +0.301 eV.

E_defect − E_perfect = −844.3428 − (−844.4837) = 0.141 eV.

With the second sampling of k the same atoms gave this.

```
   1 F= -.84453785E+03 E0= -.84453785E+03  d E =-.166527E-31  mag=    -0.0000
```

There the difference is −844.5379 − (−844.6944) = 0.157 eV. The error bar is √(0.016² + 0.220² + 0.006²), which is rounded to 0.22 eV.

Against the pure elements, with E_F = 0, E_f = 0.141 + (0.301) − (−2.857) + (+1)(−4.585) = −1.29 ± 0.22 eV. It becomes −1.29 − (−0.75) = −0.54 eV when fixed by the rival phases.

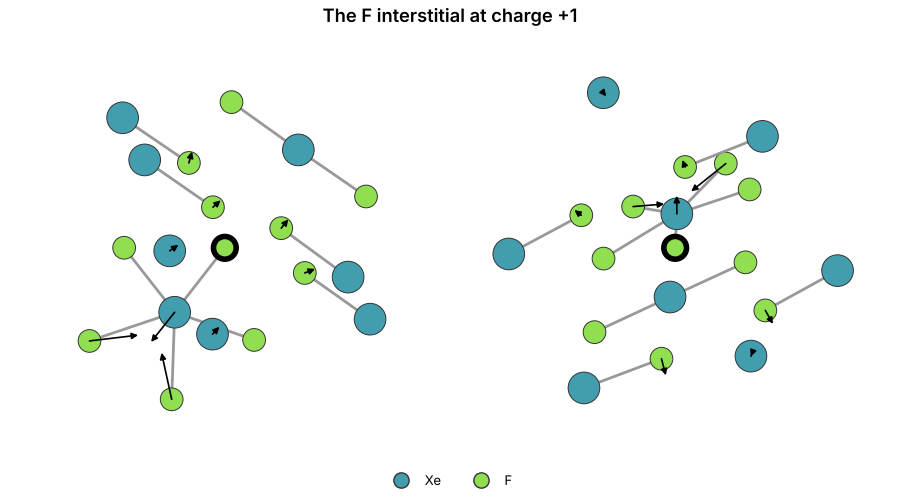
The relaxed atoms within 4.1 Å of the F interstitial at charge +1, in two views. The defect's own atom has a thick black ring. An arrow starts at an atom's new place and shows the move that brought it there, 2 times enlarged, where that is over 0.1 Å.

##### Charge 0

VASP printed this energy after each step of the relaxation, in eV, and then these last iterations.

```
   1 F= -.84539689E+03 E0= -.84539255E+03  d E =-.867292E-02  mag=     1.0000
   1 F= -.84641833E+03 E0= -.84641825E+03  d E =-.846418E+03  mag=     0.9994
   2 F= -.84654565E+03 E0= -.84654565E+03  d E =-.846546E+03  mag=     1.0000
   3 F= -.84685724E+03 E0= -.84685724E+03  d E =-.846857E+03  mag=     1.0000
   4 F= -.84681424E+03 E0= -.84681424E+03  d E =-.846814E+03  mag=     1.0000
   5 F= -.84696814E+03 E0= -.84696814E+03  d E =-.846968E+03  mag=     1.0000
   6 F= -.84692003E+03 E0= -.84692003E+03  d E =-.846920E+03  mag=     1.0000
   7 F= -.84699688E+03 E0= -.84699688E+03  d E =-.846997E+03  mag=     1.0000
   8 F= -.84694913E+03 E0= -.84694913E+03  d E =-.846949E+03  mag=     1.0000
   9 F= -.84700467E+03 E0= -.84700467E+03  d E =-.847005E+03  mag=     1.0000
  10 F= -.84697680E+03 E0= -.84697680E+03  d E =-.846977E+03  mag=     1.0000
  11 F= -.84700498E+03 E0= -.84700498E+03  d E =-.847005E+03  mag=     1.0000
  12 F= -.84699003E+03 E0= -.84699003E+03  d E =-.846990E+03  mag=     1.0000
  13 F= -.84698654E+03 E0= -.84698654E+03  d E =-.846987E+03  mag=     1.0000
  14 F= -.84697930E+03 E0= -.84697930E+03  d E =-.846979E+03  mag=     1.0000
  15 F= -.84696953E+03 E0= -.84696953E+03  d E =-.846970E+03  mag=     1.0000
  16 F= -.84693007E+03 E0= -.84693007E+03  d E =-.846930E+03  mag=     1.0000
   1 F= -.84697016E+03 E0= -.84697016E+03  d E =-.121838E-13  mag=     1.0000
   1 F= -.84700685E+03 E0= -.84700685E+03  d E =-.108465E-15  mag=     1.0000

       N       E                     dE             d eps       ncg     rms          rms(c)
DAV:   1    -0.847006834533E+03   -0.84701E+03   -0.26662E-04   690   0.774E-02    0.554E-03
DAV:   2    -0.847006842579E+03   -0.80455E-05   -0.78217E-05   720   0.639E-02    0.602E-03
DAV:   3    -0.847006847282E+03   -0.47030E-05   -0.47773E-05   720   0.436E-02
   1 F= -.84700685E+03 E0= -.84700685E+03  d E =-.108465E-15  mag=     1.0000

  free  energy   TOTEN  =      -847.00684728 eV
  energy  without entropy=     -847.00684728  energy(sigma->0) =     -847.00684728
```

It has 1 hole more than the nominal charges would give. It started from PET-MAD's structure, with the bonds round one or two ions bent to hold the extra charge, slightly shaken. In 19 steps F fell by 1.61 eV, E0 ended at −847.0068 eV, and the largest force ended at 0.235 eV/Å. The cell's moment is 1.00 μB.

Its atoms are F 1 to 49, Rb 50 to 65 and Xe 66 to 81. These are the relaxed atoms nearest to the defect, and any others that moved far or hold much spin, with the moments that VASP found in their spheres.

| Atom | From the defect (Å) | Offset x, y, z (Å) | Moved (Å) | Moment (μB) |
|---|---|---|---|---|
| F49 (the defect's) | 0.00 | 0.00 0.00 0.00 |  | 0.03 |
| Xe80 | 2.03 | −0.01 0.13 2.03 | 0.59 | 0.40 |
| F40 | 2.48 | −0.02 −2.07 1.36 | 0.13 | 0.16 |
| F45 | 2.71 | 2.15 −1.29 −1.04 | 0.25 | 0.00 |
| F33 | 2.72 | −2.16 −1.30 −1.02 | 0.26 | 0.00 |
| F17 | 2.74 | −0.01 2.42 1.28 | 0.25 | 0.27 |
| F12 | 2.79 | −2.12 1.50 −1.01 | 0.21 | 0.00 |
| F24 | 2.79 | 2.10 1.52 −1.02 | 0.22 | 0.00 |
| Xe78 | 3.02 | 0.01 0.13 −3.02 | 0.03 | 0.00 |
| F37 | 3.62 | 0.00 −1.93 −3.06 | 0.02 | 0.00 |
| F19 | 3.78 | 0.00 2.18 −3.08 | 0.02 | 0.00 |
| Xe81 | 3.97 | 1.97 −3.32 −0.95 | 0.07 | 0.00 |
| Xe77 | 3.99 | −1.98 −3.33 −0.95 | 0.06 | 0.00 |
| Xe68 | 4.06 | 3.85 0.09 1.29 | 0.12 | 0.00 |
| F18 | 4.10 | −0.01 1.37 3.86 | 0.49 | 0.00 |
| F39 | 4.33 | −0.01 −1.39 4.10 | 0.21 | 0.11 |

VASP's levels round the last filled one were these, in eV.

```
 spin component 1
 k-point     1 :       0.2300    0.2700    0.5000
  band No.  band energies     occupation
    287      -3.8514      1.00000
    288      -3.8307      1.00000
    289      -3.8006      1.00000
    290      -3.7767      1.00000
    291      -3.7405      1.00000
    292      -3.2138      1.00000
    293      -1.9793      0.00000
    294      -1.8256      0.00000
    295      -1.8013      0.00000
    296      -1.7012      0.00000
    297      -1.6751      0.00000
    298      -1.5948      0.00000
 spin component 2
 k-point     1 :       0.2300    0.2700    0.5000
  band No.  band energies     occupation
    286      -3.8571      1.00000
    287      -3.8503      1.00000
    288      -3.8303      1.00000
    289      -3.8000      1.00000
    290      -3.7761      1.00000
    291      -3.7402      1.00000
    292      -2.1734      0.00000
    293      -1.9774      0.00000
    294      -1.8108      0.00000
    295      -1.8009      0.00000
    296      -1.6982      0.00000
    297      -1.5982      0.00000
```

The mean potential at the atoms differs from the perfect cell's so that −0.031 eV is added to each, and the perfect cell's highest filled level, −3.663 eV, is taken away. The shares are from VASP's projections on the atoms.

| Spin | Band | Level (eV) | Filling | Atoms spanned | Largest shares |
|---|---|---|---|---|---|
| up | 292 | 0.42 | 1.00 | 3.7 | Xe80 45%, F17 18%, F40 14% |
| up | 293 | 1.65 | 0.00 | 10.6 | Xe67 15%, Xe71 14%, Xe79 14% |
| down | 291 | −0.11 | 1.00 | 10.1 | F35 18%, F10 15%, F47 13% |
| down | 292 | 1.46 | 0.00 | 4.2 | Xe80 41%, F17 20%, F40 11% |

E_defect − E_perfect = −847.0068 − (−844.4837) = −2.523 eV.

With the second sampling of k the same atoms gave this.

```
   1 F= -.84719715E+03 E0= -.84719715E+03  d E =-.109031E-34  mag=     1.0000
```

There the difference is −847.1971 − (−844.6944) = −2.503 eV. The error bar is √(0.020² + 0.006²), which is rounded to 0.02 eV.

Against the pure elements, with E_F = 0, E_f = −2.523 − (−2.857) = 0.33 ± 0.02 eV. It becomes 0.33 − (−0.75) = 1.08 eV when fixed by the rival phases.

##### Charge −1

VASP printed this energy after each step of the relaxation, in eV, and then these last iterations.

```
   1 F= -.84777378E+03 E0= -.84776537E+03  d E =-.168232E-01
   1 F= -.84854921E+03 E0= -.84854049E+03  d E =-.848549E+03
   2 F= -.84872779E+03 E0= -.84872049E+03  d E =-.848728E+03
   1 F= -.84892083E+03 E0= -.84891539E+03  d E =-.108684E-01
   1 F= -.84919118E+03 E0= -.84919118E+03  d E =-.312013E-16
   1 F= -.84934882E+03 E0= -.84934882E+03  d E =-.223101E-26
   1 F= -.84932028E+03 E0= -.84931880E+03  d E =-.295662E-02
   1 F= -.84948278E+03 E0= -.84948278E+03  d E =-.516233E-14
   1 F= -.84948580E+03 E0= -.84948580E+03  d E =-.474637E-17
   1 F= -.84948578E+03 E0= -.84948578E+03  d E =-.112054E-35
   1 F= -.84935127E+03 E0= -.84935127E+03  d E =-.849351E+03
   2 F= -.84955303E+03 E0= -.84955303E+03  d E =-.849553E+03
   3 F= -.84953545E+03 E0= -.84953545E+03  d E =-.849535E+03
   4 F= -.84956872E+03 E0= -.84956872E+03  d E =-.849569E+03
   5 F= -.84955017E+03 E0= -.84955017E+03  d E =-.849550E+03
   6 F= -.84957800E+03 E0= -.84957800E+03  d E =-.849578E+03
   7 F= -.84954914E+03 E0= -.84954914E+03  d E =-.849549E+03
   8 F= -.84958299E+03 E0= -.84958299E+03  d E =-.849583E+03
   9 F= -.84958043E+03 E0= -.84958043E+03  d E =-.849580E+03
  10 F= -.84958774E+03 E0= -.84958774E+03  d E =-.849588E+03
  11 F= -.84957410E+03 E0= -.84957410E+03  d E =-.849574E+03
  12 F= -.84958353E+03 E0= -.84958353E+03  d E =-.849584E+03
  13 F= -.84957850E+03 E0= -.84957850E+03  d E =-.849578E+03
  14 F= -.84958957E+03 E0= -.84958957E+03  d E =-.849590E+03
  15 F= -.84956962E+03 E0= -.84956962E+03  d E =-.849570E+03
  16 F= -.84959001E+03 E0= -.84959001E+03  d E =-.849590E+03
  17 F= -.84955628E+03 E0= -.84955628E+03  d E =-.849556E+03
   1 F= -.84959002E+03 E0= -.84959002E+03  d E =-.111988E-18

       N       E                     dE             d eps       ncg     rms          rms(c)
...
DAV:   6    -0.849595995914E+03    0.64403E-02   -0.13827E-02   885   0.344E-01    0.241E-01
DAV:   7    -0.849591230406E+03    0.47655E-02   -0.75451E-03  1005   0.447E-01    0.130E-01
DAV:   8    -0.849590363524E+03    0.86688E-03   -0.95018E-03   855   0.307E-01    0.106E-01
DAV:   9    -0.849590286018E+03    0.77505E-04   -0.20198E-03   750   0.112E-01    0.752E-02
DAV:  10    -0.849590085764E+03    0.20025E-03   -0.84838E-04   630   0.911E-02    0.491E-02
DAV:  11    -0.849590017473E+03    0.68291E-04   -0.28697E-04   390   0.905E-02
   1 F= -.84959002E+03 E0= -.84959002E+03  d E =-.111988E-18

  free  energy   TOTEN  =      -849.59001747 eV
  energy  without entropy=     -849.59001747  energy(sigma->0) =     -849.59001747
```

At this charge every ion could keep its nominal one. It started from PET-MAD's structure, slightly shaken. In 28 steps F fell by 1.82 eV, E0 ended at −849.5900 eV, and the largest force ended at 0.107 eV/Å. Its electrons are even in number, and this run had no unpaired spins.

Its atoms are F 1 to 49, Rb 50 to 65 and Xe 66 to 81. These are the relaxed atoms nearest to the defect, and any others that moved far.

| Atom | From the defect (Å) | Offset x, y, z (Å) | Moved (Å) |
|---|---|---|---|
| F49 (the defect's) | 0.00 | 0.00 0.00 0.00 |  |
| Xe80 | 2.04 | −0.05 −0.32 2.01 | 0.62 |
| F17 | 2.48 | −0.06 2.11 1.31 | 0.27 |
| F24 | 2.68 | 2.15 1.12 −1.14 | 0.35 |
| F12 | 2.71 | −2.23 1.11 −1.07 | 0.30 |
| F45 | 2.86 | 2.04 −1.70 −1.07 | 0.23 |
| F33 | 2.91 | −2.12 −1.69 −1.05 | 0.22 |
| Xe78 | 3.00 | −0.04 −0.27 −2.99 | 0.11 |
| F40 | 3.01 | −0.05 −2.85 0.98 | 0.63 |
| F19 | 3.55 | −0.04 1.79 −3.06 | 0.08 |
| Xe73 | 3.82 | 1.91 3.15 −1.01 | 0.12 |
| Xe69 | 3.86 | −2.01 3.14 −0.98 | 0.11 |
| F37 | 3.86 | −0.04 −2.32 −3.09 | 0.07 |
| Xe68 | 4.01 | 3.80 −0.27 1.25 | 0.15 |
| F39 | 4.20 | −0.05 −1.49 3.93 | 0.44 |
| F18 | 4.66 | −0.05 1.51 4.41 | 0.38 |

VASP's levels round the last filled one were these, in eV.

```
 k-point     1 :       0.2300    0.2700    0.5000
  band No.  band energies     occupation
    287      -3.7700      2.00000
    288      -3.7310      2.00000
    289      -3.7075      2.00000
    290      -3.6712      2.00000
    291      -3.6426      2.00000
    292      -2.7909      2.00000
    293      -2.1914      0.00000
    294      -2.0216      0.00000
    295      -1.8776      0.00000
    296      -1.8047      0.00000
    297      -1.7091      0.00000
    298      -1.6322      0.00000
```

The mean potential at the atoms differs from the perfect cell's so that −0.066 eV is added to each, and the perfect cell's highest filled level, −3.663 eV, is taken away. The shares are from VASP's projections on the atoms.

| Band | Level (eV) | Filling | Atoms spanned | Largest shares |
|---|---|---|---|---|
| 292 | 0.81 | 1.00 | 4.2 | F40 36%, Xe80 29%, F17 13% |
| 293 | 1.41 | 0.00 | 9.9 | Xe79 16%, Xe75 15%, Xe71 14% |

VASP's potentials at the atoms were these, in eV.

```
       1 -86.6892       2 -86.9154       3 -82.8047       4 -86.6238       5 -86.6006
       6 -82.8486       7 -86.6899       8 -86.9281       9 -86.3435      10 -82.9737
      11 -83.1127      12 -86.3489      13 -86.7118      14 -86.8781      15 -82.7319
      16 -85.8384      17 -83.2113      18 -82.9138      19 -86.6361      20 -86.8939
      21 -86.3617      22 -83.0334      23 -83.1846      24 -86.3725      25 -86.7088
      26 -86.9479      27 -82.8240      28 -86.6254      29 -86.6046      30 -82.8528
      31 -86.6874      32 -86.9614      33 -86.3050      34 -83.1275      35 -83.0446
      36 -86.2900      37 -86.6340      38 -86.9728      39 -85.5021      40 -82.8123
      41 -86.0235      42 -82.8460      43 -86.7292      44 -86.9535      45 -86.2942
      46 -83.1298      47 -83.0413      48 -86.2924      49 -85.6455      50 -17.4308
      51 -17.3433      52 -17.3549      53 -17.9180      54 -17.4451      55 -17.3549
      56 -17.2463      57 -17.9029      58 -17.6296      59 -17.4987      60 -17.3664
      61 -17.9221      62 -17.6294      63 -17.4840      64 -17.6018      65 -17.9882
      66  -1.7396      67  -2.0294      68  -1.7239      69  -1.3580      70  -1.7540
      71  -2.0066      72  -0.9942      73  -1.3712      74  -1.7571      75  -2.0798
      76  -1.7236      77  -1.2703      78  -1.5960      79  -2.0870      80  -0.8476
      81  -1.2689
```

F40, 3.0 Å away, lies 3.4 V from the far atoms' median. So the alignment leaves out F41.

The point-charge model gives +0.307 eV for the images. Beyond 5.20 Å the 50 remaining far atoms' potentials differ from the model's by −0.008 V, with a scatter of 0.177 V. So E_corr = 0.307 − (−1)(−0.008) = +0.299 eV.

E_defect − E_perfect = −849.5900 − (−844.4837) = −5.106 eV.

With the second sampling of k the same atoms gave this.

```
   1 F= -.84965245E+03 E0= -.84965245E+03  d E =-.876866E-30
```

There the difference is −849.6525 − (−844.6944) = −4.958 eV. The error bar is √(0.148² + 0.177² + 0.006²), which is rounded to 0.23 eV.

Against the pure elements, with E_F = 0, E_f = −5.106 + (0.299) − (−2.857) + (−1)(−4.585) = 2.63 ± 0.23 eV. It becomes 2.63 − (−0.75) = 3.38 eV when fixed by the rival phases.

##### Its transition levels

Its lowest states cross where E_F = (0.33 − (−1.29))/1 = 1.62 eV, from +1 to 0 and E_F = (2.63 − (0.33))/1 = 2.30 eV, from 0 to −1.

### Self-trapping

A carrier can trap itself in the perfect crystal, if the ions' relaxation pays for its confinement. To test that, it's added to the perfect supercell and started on one ion of the kind that makes up its band's edge, which needn't be the best site.

#### An added hole

VASP printed this energy after each step of the relaxation, in eV, and then these last iterations.

```
   1 F= -.83944151E+03 E0= -.83943820E+03  d E =-.662574E-02  mag=     1.0000
   1 F= -.84040029E+03 E0= -.84039831E+03  d E =-.840400E+03  mag=     1.0000
   2 F= -.84023053E+03 E0= -.84022929E+03  d E =-.840231E+03  mag=     1.0000
   3 F= -.84059987E+03 E0= -.84059808E+03  d E =-.840600E+03  mag=     1.0000
   4 F= -.84058057E+03 E0= -.84057829E+03  d E =-.840581E+03  mag=     1.0000
   5 F= -.84057532E+03 E0= -.84057255E+03  d E =-.840575E+03  mag=     1.0000
   6 F= -.83976040E+03 E0= -.83975715E+03  d E =-.839760E+03  mag=     1.0000
   7 F= -.84048193E+03 E0= -.84047919E+03  d E =-.840482E+03  mag=     1.0000
   8 F= -.84060484E+03 E0= -.84060239E+03  d E =-.840605E+03  mag=     1.0000
   9 F= -.84051908E+03 E0= -.84051689E+03  d E =-.840519E+03  mag=     1.0000
  10 F= -.84068018E+03 E0= -.84067796E+03  d E =-.840680E+03  mag=     1.0000
  11 F= -.84065653E+03 E0= -.84065441E+03  d E =-.840657E+03  mag=     1.0000
  12 F= -.84005790E+03 E0= -.84005572E+03  d E =-.840058E+03  mag=     1.0000
  13 F= -.84056986E+03 E0= -.84056771E+03  d E =-.840570E+03  mag=     1.0000
  14 F= -.84069326E+03 E0= -.84069119E+03  d E =-.840693E+03  mag=     1.0000
  15 F= -.84068685E+03 E0= -.84068482E+03  d E =-.840687E+03  mag=     1.0000
  16 F= -.84055076E+03 E0= -.84054866E+03  d E =-.840551E+03  mag=     1.0000
  17 F= -.84070425E+03 E0= -.84070229E+03  d E =-.840704E+03  mag=     1.0000
  18 F= -.84068060E+03 E0= -.84067882E+03  d E =-.840681E+03  mag=     1.0000
  19 F= -.84074249E+03 E0= -.84074063E+03  d E =-.840742E+03  mag=     1.0000
  20 F= -.84069880E+03 E0= -.84069693E+03  d E =-.840699E+03  mag=     1.0000
  21 F= -.84075103E+03 E0= -.84074914E+03  d E =-.840751E+03  mag=     1.0000
  22 F= -.84073908E+03 E0= -.84073727E+03  d E =-.840739E+03  mag=     1.0000
  23 F= -.84049214E+03 E0= -.84049059E+03  d E =-.840492E+03  mag=     1.0000
  24 F= -.84070930E+03 E0= -.84070762E+03  d E =-.840709E+03  mag=     1.0000
  25 F= -.84073476E+03 E0= -.84073299E+03  d E =-.840735E+03  mag=     1.0000
  26 F= -.84071168E+03 E0= -.84070992E+03  d E =-.840712E+03  mag=     1.0000
  27 F= -.84053599E+03 E0= -.84053431E+03  d E =-.840536E+03  mag=     1.0000
  28 F= -.84006555E+03 E0= -.84006403E+03  d E =-.840066E+03  mag=     1.0000
   1 F= -.84054014E+03 E0= -.84053855E+03  d E =-.319358E-02  mag=     1.0000
   1 F= -.84075471E+03 E0= -.84075281E+03  d E =-.379526E-02  mag=     1.0000

       N       E                     dE             d eps       ncg     rms          rms(c)
DAV:   1    -0.840754840174E+03   -0.84075E+03   -0.11345E-02  1230   0.190E-01    0.430E-01
DAV:   2    -0.840754769120E+03    0.71054E-04   -0.67111E-04   660   0.134E-01    0.385E-01
DAV:   3    -0.840754708035E+03    0.61085E-04   -0.35728E-04   690   0.905E-02
   1 F= -.84075471E+03 E0= -.84075281E+03  d E =-.379526E-02  mag=     1.0000

  free  energy   TOTEN  =      -840.75470804 eV
  energy  without entropy=     -840.75091277  energy(sigma->0) =     -840.75281040
```

It started from the perfect crystal's positions, with the bonds round one or two ions bent to hold the extra charge, slightly shaken. In 31 steps F fell by 1.31 eV, E0 ended at −840.7528 eV, and the largest force ended at 0.145 eV/Å. The cell's moment is 1.00 μB.

Its atoms are F 1 to 48, Rb 49 to 64 and Xe 65 to 80. None ended more than 0.17 Å from its place in the perfect crystal.

VASP's levels round the last filled one were these, in eV.

```
 spin component 1
 k-point     1 :       0.2300    0.2700    0.5000
  band No.  band energies     occupation
    283      -4.0647      1.00000
    284      -4.0590      1.00000
    285      -4.0553      1.00000
    286      -4.0376      1.00000
    287      -4.0298      1.00000
    288      -4.0227      1.00000
    289      -1.9549      0.00000
    290      -1.9352      0.00000
    291      -1.7638      0.00000
    292      -1.7622      0.00000
    293      -1.7584      0.00000
    294      -1.6353      0.00000
 spin component 2
 k-point     1 :       0.2300    0.2700    0.5000
  band No.  band energies     occupation
    282      -3.9448      1.00000
    283      -3.9403      1.00000
    284      -3.9372      1.00000
    285      -3.9313      1.00000
    286      -3.8775      1.00000
    287      -3.8345      0.93006
    288      -3.7927      0.06994
    289      -1.9545      0.00000
    290      -1.9349      0.00000
    291      -1.7633      0.00000
    292      -1.7617      0.00000
    293      -1.7579      0.00000
```

The mean potential at the atoms differs from the perfect cell's so that +0.045 eV is added to each, and the perfect cell's highest filled level, −3.663 eV, is taken away. The shares are from VASP's projections on the atoms.

| Spin | Band | Level (eV) | Filling | Atoms spanned | Largest shares |
|---|---|---|---|---|---|
| up | 288 | −0.31 | 1.00 | 15.2 | F22 12%, F34 10%, F27 9% |
| up | 289 | 1.75 | 0.00 | 22.3 | Xe79 8%, Xe71 8%, Xe70 7% |
| down | 287 | −0.13 | 0.93 | 17.4 | F39 7%, F15 7%, F22 7% |
| down | 288 | −0.08 | 0.07 | 17.1 | F22 7%, F47 7%, F23 6% |

The orbital that holds the hole, or part of it, spans 17.1 atoms and lies near the valence band's edge, so the hole has gone to the band. It didn't trap itself from this one start, though another start might find a trapped state.

#### An added electron

VASP printed this energy after each step of the relaxation, in eV, and then these last iterations.

```
   1 F= -.84645575E+03 E0= -.84645301E+03  d E =-.547301E-02  mag=     1.0000
   1 F= -.84645437E+03 E0= -.84645278E+03  d E =-.846454E+03  mag=     1.0000
   2 F= -.84651119E+03 E0= -.84651070E+03  d E =-.846511E+03  mag=     0.9998
   3 F= -.84647433E+03 E0= -.84647425E+03  d E =-.846474E+03  mag=     1.0000
   4 F= -.84656347E+03 E0= -.84656341E+03  d E =-.846563E+03  mag=     1.0000
   5 F= -.84649123E+03 E0= -.84649119E+03  d E =-.846491E+03  mag=     1.0000
   6 F= -.84658615E+03 E0= -.84658610E+03  d E =-.846586E+03  mag=     1.0000
   7 F= -.84659472E+03 E0= -.84659469E+03  d E =-.846595E+03  mag=     1.0000
   8 F= -.84648880E+03 E0= -.84648879E+03  d E =-.846489E+03  mag=     1.0000
   9 F= -.84661929E+03 E0= -.84661927E+03  d E =-.846619E+03  mag=     1.0000
  10 F= -.84647875E+03 E0= -.84647875E+03  d E =-.846479E+03  mag=     1.0000
  11 F= -.84664878E+03 E0= -.84664878E+03  d E =-.846649E+03  mag=     1.0000
  12 F= -.84650965E+03 E0= -.84650965E+03  d E =-.846510E+03  mag=     1.0000
  13 F= -.84668413E+03 E0= -.84668413E+03  d E =-.846684E+03  mag=     1.0000
  14 F= -.84654495E+03 E0= -.84654495E+03  d E =-.846545E+03  mag=     1.0000
  15 F= -.84671337E+03 E0= -.84671337E+03  d E =-.846713E+03  mag=     1.0000
  16 F= -.84669278E+03 E0= -.84669278E+03  d E =-.846693E+03  mag=     1.0000
  17 F= -.84674020E+03 E0= -.84674020E+03  d E =-.846740E+03  mag=     1.0000
  18 F= -.84672345E+03 E0= -.84672345E+03  d E =-.846723E+03  mag=     1.0000
  19 F= -.84672487E+03 E0= -.84672487E+03  d E =-.846725E+03  mag=     1.0000
  20 F= -.84669720E+03 E0= -.84669720E+03  d E =-.846697E+03  mag=     1.0000
  21 F= -.84674575E+03 E0= -.84674575E+03  d E =-.846746E+03  mag=     1.0000
  22 F= -.84672056E+03 E0= -.84672056E+03  d E =-.846721E+03  mag=     1.0000
  23 F= -.84675237E+03 E0= -.84675237E+03  d E =-.846752E+03  mag=     1.0000
  24 F= -.84673374E+03 E0= -.84673374E+03  d E =-.846734E+03  mag=     1.0000
  25 F= -.84673976E+03 E0= -.84673976E+03  d E =-.846740E+03  mag=     1.0000
  26 F= -.84637825E+03 E0= -.84637825E+03  d E =-.846378E+03  mag=     1.0000
  27 F= -.84672784E+03 E0= -.84672784E+03  d E =-.846728E+03  mag=     1.0000
  28 F= -.84673443E+03 E0= -.84673443E+03  d E =-.846734E+03  mag=     1.0000
  29 F= -.84674183E+03 E0= -.84674183E+03  d E =-.846742E+03  mag=     1.0000
  30 F= -.84669818E+03 E0= -.84669818E+03  d E =-.846698E+03  mag=     1.0000
   1 F= -.84674244E+03 E0= -.84674244E+03  d E =-.894943E-32  mag=     1.0000

       N       E                     dE             d eps       ncg     rms          rms(c)
DAV:   1    -0.846742425420E+03   -0.84674E+03   -0.33149E-04   795   0.620E-02    0.306E-02
DAV:   2    -0.846742433711E+03   -0.82911E-05   -0.87832E-05   720   0.778E-02    0.309E-02
DAV:   3    -0.846742437927E+03   -0.42154E-05   -0.53224E-05   720   0.362E-02
   1 F= -.84674244E+03 E0= -.84674244E+03  d E =-.894943E-32  mag=     1.0000

  free  energy   TOTEN  =      -846.74243793 eV
  energy  without entropy=     -846.74243793  energy(sigma->0) =     -846.74243793
```

It started from the perfect crystal's positions, with the bonds round one or two ions bent to hold the extra charge, slightly shaken. In 32 steps F fell by 0.29 eV, E0 ended at −846.7424 eV, and the largest force ended at 0.285 eV/Å. The cell's moment is 1.00 μB.

Its atoms are F 1 to 48, Rb 49 to 64 and Xe 65 to 80. These are the relaxed atoms nearest to the carrier, which is placed at the centre of the change in the moments, and any others that moved far or hold much spin, with the moments that VASP found in their spheres.

| Atom | From the carrier (Å) | Offset x, y, z (Å) | Moved (Å) | Moment (μB) |
|---|---|---|---|---|
| Xe65 | 0.08 | 0.00 −0.07 0.04 | 0.04 | 0.40 |
| F31 | 2.34 | 0.01 2.34 −0.06 | 0.35 | 0.24 |
| F1 | 2.47 | −0.02 −2.47 −0.06 | 0.37 | 0.23 |
| F32 | 3.25 | 2.05 1.34 −2.14 | 0.14 | 0.00 |
| F20 | 3.27 | −2.08 1.33 −2.13 | 0.10 | 0.00 |
| F36 | 3.28 | 1.99 1.32 2.24 | 0.09 | 0.00 |
| F24 | 3.30 | −2.02 1.34 2.24 | 0.06 | 0.00 |
| F2 | 3.32 | 2.06 −1.48 −2.15 | 0.15 | 0.00 |
| F38 | 3.32 | −2.08 −1.48 −2.13 | 0.12 | 0.00 |
| F45 | 3.33 | −2.02 −1.44 2.22 | 0.06 | 0.00 |
| F9 | 3.34 | 2.00 −1.47 2.24 | 0.09 | 0.00 |
| Rb52 | 3.82 | −0.02 −0.07 −3.82 | 0.12 | 0.00 |
| Xe69 | 3.89 | 3.89 −0.07 0.06 | 0.04 | 0.00 |
| Xe77 | 3.90 | −3.90 −0.09 0.07 | 0.07 | 0.00 |

VASP's levels round the last filled one were these, in eV.

```
 spin component 1
 k-point     1 :       0.2300    0.2700    0.5000
  band No.  band energies     occupation
    284      -3.8521      1.00000
    285      -3.8407      1.00000
    286      -3.8237      1.00000
    287      -3.8112      1.00000
    288      -3.7312      1.00000
    289      -2.7797      1.00000
    290      -2.1502      0.00000
    291      -1.9784      0.00000
    292      -1.9170      0.00000
    293      -1.8390      0.00000
    294      -1.7255      0.00000
    295      -1.6888      0.00000
 spin component 2
 k-point     1 :       0.2300    0.2700    0.5000
  band No.  band energies     occupation
    283      -3.8662      1.00000
    284      -3.8518      1.00000
    285      -3.8404      1.00000
    286      -3.8225      1.00000
    287      -3.8109      1.00000
    288      -3.7311      1.00000
    289      -2.1552      0.00000
    290      -1.9779      0.00000
    291      -1.9159      0.00000
    292      -1.8342      0.00000
    293      -1.7273      0.00000
    294      -1.7239      0.00000
```

The mean potential at the atoms differs from the perfect cell's so that −0.043 eV is added to each, and the perfect cell's highest filled level, −3.663 eV, is taken away. The shares are from VASP's projections on the atoms.

| Spin | Band | Level (eV) | Filling | Atoms spanned | Largest shares |
|---|---|---|---|---|---|
| up | 289 | 0.84 | 1.00 | 3 | Xe65 48%, F1 22%, F31 22% |
| up | 290 | 1.47 | 0.00 | 10.2 | Xe75 16%, Xe67 15%, Xe79 14% |
| down | 288 | −0.11 | 1.00 | 8.4 | F10 19%, F35 16%, F46 13% |
| down | 289 | 1.46 | 0.00 | 10.3 | Xe75 16%, Xe67 15%, Xe79 14% |

VASP's potentials at the atoms were these, in eV.

```
       1 -84.0896       2 -86.6660       3 -82.9906       4 -86.9096       5 -86.8345
       6 -83.0248       7 -86.3453       8 -86.7036       9 -86.6096      10 -82.8153
      11 -82.8735      12 -86.6323      13 -86.6746      14 -86.6815      15 -82.9832
      16 -86.8622      17 -86.8771      18 -83.0106      19 -86.6740      20 -86.6857
      21 -86.5947      22 -82.9051      23 -82.8653      24 -86.6400      25 -86.3526
      26 -86.6955      27 -83.0391      28 -86.8488      29 -86.8723      30 -82.9764
      31 -84.0927      32 -86.6485      33 -86.5963      34 -82.8885      35 -82.8431
      36 -86.6242      37 -86.7126      38 -86.6665      39 -83.0043      40 -86.8586
      41 -86.8824      42 -83.0079      43 -86.6921      44 -86.7011      45 -86.6384
      46 -82.8384      47 -82.8937      48 -86.5797      49 -17.8377      50 -17.3003
      51 -17.3112      52 -17.7244      53 -17.8632      54 -17.3555      55 -17.3524
      56 -17.7317      57 -17.8534      58 -17.3227      59 -17.3246      60 -17.7261
      61 -17.8574      62 -17.3429      63 -17.3698      64 -17.7295      65   0.8451
      66  -1.7652      67  -1.9992      68  -1.6573      69  -1.6817      70  -1.7650
      71  -2.0171      72  -1.6460      73  -1.3705      74  -1.7417      75  -1.9794
      76  -1.6355      77  -1.6868      78  -1.7623      79  -2.0119      80  -1.6294
```

The point-charge model gives +0.307 eV for the images. Beyond 5.20 Å the 49 far atoms' potentials differ from the model's by −0.017 V, with a scatter of 0.083 V. So E_corr = 0.307 − (−1)(−0.017) = +0.290 eV.

E_defect − E_perfect = −846.7424 − (−844.4837) = −2.259 eV.

With the second sampling of k the same atoms gave this.

```
   1 F= -.84696397E+03 E0= -.84696397E+03  d E =-.412547E-28  mag=     1.0000
```

There the difference is −846.9640 − (−844.6944) = −2.270 eV. The error bar is √(0.011² + 0.083² + 0.016²), which is rounded to 0.09 eV.

Against a free electron at the band's edge its energy is −2.259 + 0.290 + (−1)(−1.681) = −0.29 ± 0.09 eV, or +0.12 eV with the edge of r²SCAN+rVV10. A negative value means that it traps itself.

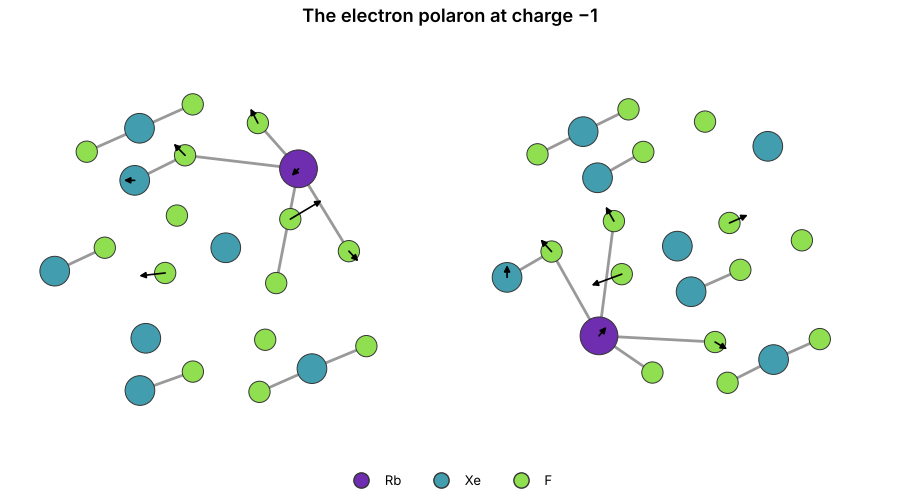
The relaxed atoms within 4.5 Å of the electron polaron at charge −1, in two views. An arrow starts at an atom's new place and shows the move that brought it there, 3 times enlarged, where that is over 0.1 Å.

### All the formation energies

| Defect | Charge | fixed by the rival phases (eV) | Error bar (eV) |
|---|---|---|---|
| Rb vacancy | 0 | 1.32 | 0.05 |
| Rb vacancy | −1 | 2.58 | 0.09 |
| Rb interstitial | +1 | 0.94 | 0.14 |
| Rb interstitial | 0 | 2.68 | 0.04 |
| Rb interstitial | −1 | 5.52 | 0.27 |
| Rb-on-Xe antisite | −1 | 2.31 | 0.15 |
| Xe vacancy | −2 | 5.31 | 0.32 |
| Xe interstitial | 0 | 2.29 | 0.07 |
| Xe-on-Rb antisite | +1 | −0.14 | 0.08 |
| Xe-on-Rb antisite | 0 | 0.93 | 0.01 |
| Xe-on-Rb antisite | −1 | 2.75 | 0.11 |
| F vacancy | +1 | −0.39 | 0.06 |
| F vacancy | 0 | 1.28 | 0.01 |
| F vacancy | −1 | 3.66 | 0.36 |
| F interstitial | +1 | −0.54 | 0.22 |
| F interstitial | 0 | 1.08 | 0.02 |
| F interstitial | −1 | 3.38 | 0.23 |

These are for a Fermi level at the valence band's top, and each grows by its charge times the Fermi level.

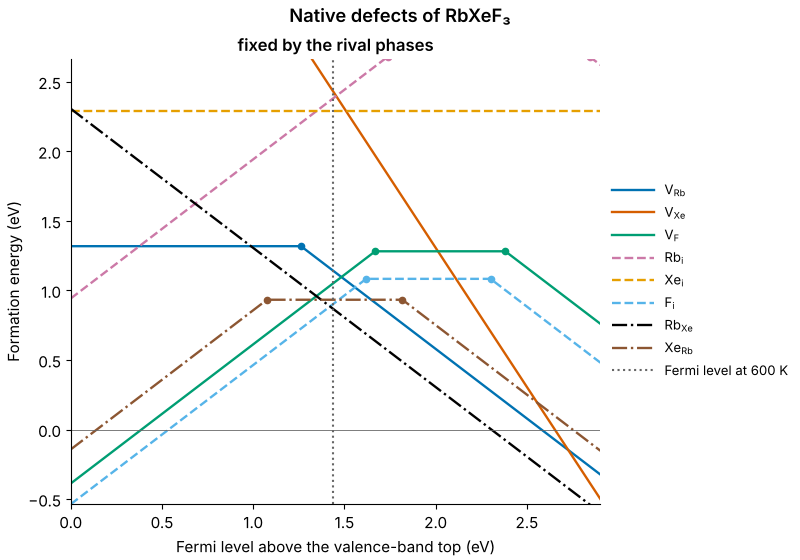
Each defect's formation energy against the Fermi level, in the lowest of the charge states that gave an energy, at the chemical potentials that the neighbouring phases fix. A line's slope is the charge, and a dot is a transition level. Vacancies (V) are solid, interstitials (i) dashed and antisites dash-dotted. The dotted line is the Fermi level at which the undoped crystal is neutral at 600 K. Lines above 2.7 eV or below −0.5 eV are cut off.

| Defect | Transition levels (eV above the valence band's top) |
|---|---|
| Rb vacancy | (0/−1) at 1.26 ± 0.11 |
| Rb interstitial | (+1/0) at 1.74 ± 0.14; (0/−1) at 2.84 ± 0.24 (at 0 the electron is on a host Xe 3.4 Å away) |
| Rb-on-Xe antisite | −1 throughout, of the charges tried |
| Xe vacancy | only −2 is known (no energy for charge −1 and 0) |
| Xe interstitial | 0 throughout, of the charges tried |
| Xe-on-Rb antisite | (+1/0) at 1.08 ± 0.08; (0/−1) at 1.82 ± 0.11 |
| F vacancy | (+1/0) at 1.67 ± 0.06; (0/−1) at 2.38 ± 0.35 |
| F interstitial | (+1/0) at 1.62 ± 0.22; (0/−1) at 2.30 ± 0.22 |

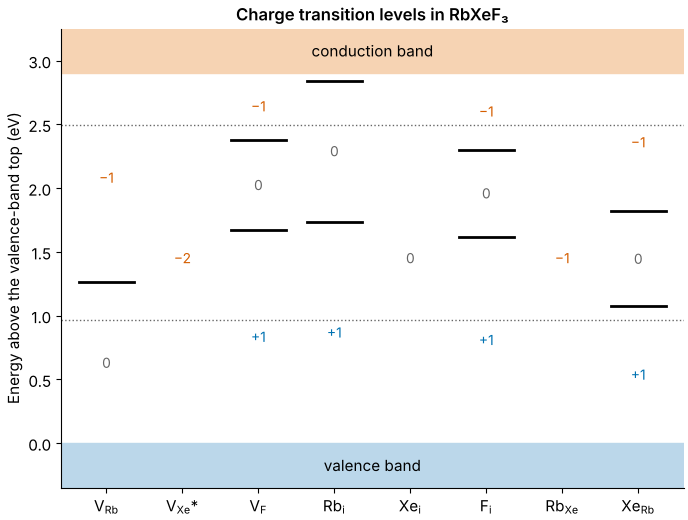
Each defect's transition levels in the gap, as black bars, with the charge that it takes for a Fermi level between them. Only some charges were tried, so a level can be missing, most of all for a dear defect. A defect without a bar keeps one of those charges across the gap, and a range too narrow for a label has none. A star marks one for which some charge gave no energy, so that its levels may be incomplete or misplaced. The band edges are HSE06's, and the dotted lines are those of r²SCAN+rVV10.

### Disorder that keeps the composition

A set of defects that changes neither the composition nor the charge has an energy that depends on no chemical potential or band edge. Its members are far apart, and take the cheapest of their calculated charges that cancel, one for each kind. Where a charge gave no energy, that can force unlikely ones, and the sum is only an upper bound. In its error bar their changes with k add with their signs.

| Set | Defects | Their E_f against the pure elements (eV) | Sum (eV) | For each defect (eV) |
|---|---|---|---|---|
| Rb–Xe exchange | Rb-on-Xe antisite at −1, Xe-on-Rb antisite at +1 | (−2.61) + (4.78) | 2.16 ± 0.18 | 1.08 |
| F Frenkel pair | F vacancy at 0, F interstitial at 0 | (2.03) + (0.33) | 2.36 ± 0.03 | 1.18 |
| Schottky set | 3 × F vacancy at +1, Rb vacancy at −1, Xe vacancy at −2 | 3 × (0.36) + (7.45) + (5.25), with 5 atoms returned to the crystal at −1.412 each | 6.72 ± 0.38 | 1.34 |
| Rb Frenkel pair | Rb vacancy at −1, Rb interstitial at +1 | (7.45) + (−3.92) | 3.52 ± 0.17 | 1.76 |

### A larger supercell

The error bars leave out the supercell's size, so the leading defects were relaxed again in 120 atoms, a cell with edges of 13.58, 13.58 and 15.34 Å. Only the directions in which it grew are tested. Each started from the smaller cell's displacements, with the k-point (0.147, −0.188, −0.292).

VASP's last iterations for it, and its energy in eV, were these.

```
       N       E                     dE             d eps       ncg     rms          rms(c)
...
DAV:   8    -0.126704141957E+04    0.13045E-02   -0.16931E-02  1376   0.418E-01    0.124E-01
DAV:   9    -0.126704171958E+04   -0.30001E-03   -0.64657E-03  1112   0.169E-01    0.109E-01
DAV:  10    -0.126704145308E+04    0.26650E-03   -0.55297E-04   544   0.860E-02    0.700E-02
DAV:  11    -0.126704173654E+04   -0.28346E-03   -0.40377E-03   864   0.172E-01    0.125E-01
DAV:  12    -0.126704143853E+04    0.29802E-03   -0.55106E-04   552   0.115E-01    0.784E-02
DAV:  13    -0.126704137248E+04    0.66049E-04   -0.14582E-03   704   0.121E-01
   1 F= -.12670414E+04 E0= -.12670414E+04  d E =-.165921E-18

  free  energy   TOTEN  =     -1267.04137248 eV
  energy  without entropy=    -1267.04137248  energy(sigma->0) =    -1267.04137248
```

It printed this electrostatic potential at each atom, as an electron's energy in eV. Its atoms are F 1 to 72, Rb 73 to 96 and Xe 97 to 120.

```
       1 -86.7212       2 -86.7115       3 -82.7975       4 -86.6987       5 -86.7001
       6 -82.8011       7 -86.7203       8 -86.7123       9 -86.7074      10 -82.7954
      11 -82.7968      12 -86.7128      13 -86.7229      14 -86.7021      15 -82.7995
      16 -86.6993      17 -86.6986      18 -82.8015      19 -86.7217      20 -86.7021
      21 -86.7198      22 -82.7971      23 -82.7981      24 -86.7196      25 -86.7161
      26 -86.6995      27 -82.7926      28 -86.7119      29 -86.7119      30 -82.7952
      31 -86.7161      32 -86.7007      33 -86.7257      34 -82.8010      35 -82.8037
      36 -86.7279      37 -86.7181      38 -86.7117      39 -82.8016      40 -86.6997
      41 -86.7018      42 -82.7989      43 -86.7224      44 -86.7105      45 -86.7106
      46 -82.7920      47 -82.7911      48 -86.7106      49 -86.7205      50 -86.7013
      51 -82.8014      52 -86.6972      53 -86.6981      54 -82.7986      55 -86.7236
      56 -86.7019      57 -86.7184      58 -82.7966      59 -82.7956      60 -86.7189
      61 -86.7139      62 -86.6999      63 -82.7940      64 -86.7108      65 -86.7125
      66 -82.7926      67 -86.7151      68 -86.7003      69 -86.7261      70 -82.7973
      71 -82.7978      72 -86.7249      73 -17.6072      74 -17.1635      75 -17.1668
      76 -17.6042      77 -17.6060      78 -17.1672      79 -17.1672      80 -17.6055
      81 -17.6053      82 -17.1664      83 -17.1629      84 -17.6049      85 -17.6067
      86 -17.1663      87 -17.1651      88 -17.6050      89 -17.6061      90 -17.1673
      91 -17.1664      92 -17.6061      93 -17.6056      94 -17.1660      95 -17.1623
      96 -17.6046      97  -1.7589      98  -1.8095      99  -1.7989     100  -1.7603
     101  -1.7595     102  -1.7999     103  -1.7986     104  -1.7601     105  -1.7584
     106  -1.7973     107  -1.8080     108  -1.7569     109  -1.7595     110  -1.8072
     111  -1.7999     112  -1.7601     113  -1.7607     114  -1.7990     115  -1.7997
     116  -1.7611     117  -1.7588     118  -1.7983     119  -1.8084     120  -1.7577
```

#### The Rb-on-Xe antisite at −1

VASP's energies, step by step, were these.

```
   1 F= -.12644647E+04 E0= -.12644647E+04  d E =-.890269E-13
   1 F= -.12643796E+04 E0= -.12643796E+04  d E =-.126438E+04
   2 F= -.12645931E+04 E0= -.12645931E+04  d E =-.126459E+04
   3 F= -.12644381E+04 E0= -.12644381E+04  d E =-.126444E+04
   4 F= -.12646181E+04 E0= -.12646181E+04  d E =-.126462E+04
   5 F= -.12645895E+04 E0= -.12645895E+04  d E =-.126459E+04
   6 F= -.12646332E+04 E0= -.12646332E+04  d E =-.126463E+04
   7 F= -.12646159E+04 E0= -.12646159E+04  d E =-.126462E+04
   8 F= -.12646324E+04 E0= -.12646324E+04  d E =-.126463E+04
   9 F= -.12646135E+04 E0= -.12646135E+04  d E =-.126461E+04
  10 F= -.12646265E+04 E0= -.12646265E+04  d E =-.126463E+04
  11 F= -.12645592E+04 E0= -.12645592E+04  d E =-.126456E+04
  12 F= -.12646398E+04 E0= -.12646398E+04  d E =-.126464E+04
  13 F= -.12646195E+04 E0= -.12646195E+04  d E =-.126462E+04
  14 F= -.12646449E+04 E0= -.12646449E+04  d E =-.126464E+04
  15 F= -.12646376E+04 E0= -.12646376E+04  d E =-.126464E+04
  16 F= -.12646443E+04 E0= -.12646443E+04  d E =-.126464E+04
  17 F= -.12646189E+04 E0= -.12646189E+04  d E =-.126462E+04
  18 F= -.12646470E+04 E0= -.12646470E+04  d E =-.126465E+04
  19 F= -.12646377E+04 E0= -.12646377E+04  d E =-.126464E+04
  20 F= -.12646445E+04 E0= -.12646445E+04  d E =-.126464E+04
  21 F= -.12646270E+04 E0= -.12646270E+04  d E =-.126463E+04
   1 F= -.12646270E+04 E0= -.12646270E+04  d E =-.256028E-21
   1 F= -.12646471E+04 E0= -.12646471E+04  d E =-.126867E-18

  free  energy   TOTEN  =     -1264.64708106 eV
  energy  without entropy=    -1264.64708106  energy(sigma->0) =    -1264.64708106
```

Its potentials at the atoms were these. Its atoms are F 1 to 72, Rb 73 to 97 and Xe 98 to 120.

```
       1 -86.4238       2 -86.7653       3 -83.0410       4 -86.8603       5 -86.8590
       6 -83.0536       7 -86.4166       8 -86.7638       9 -86.7655      10 -82.9152
      11 -82.9149      12 -86.7763      13 -86.7718      14 -86.7066      15 -83.0242
      16 -86.8937      17 -86.8975      18 -83.0162      19 -86.7824      20 -86.7068
      21 -86.7307      22 -82.8627      23 -82.8649      24 -86.7503      25 -86.3406
      26 -86.3320      27 -82.9789      28 -86.8580      29 -86.8559      30 -82.9652
      31 -86.3496      32 -86.3367      33 -86.7014      34 -82.7636      35 -82.7604
      36 -86.6937      37 -86.3526      38 -86.7250      39 -82.9858      40 -86.8694
      41 -86.8552      42 -82.9741      43 -86.3549      44 -86.7260      45 -86.7464
      46 -82.8775      47 -82.8774      48 -86.7477      49 -86.7769      50 -86.7158
      51 -83.0168      52 -86.8952      53 -86.8848      54 -83.0173      55 -86.7825
      56 -86.7220      57 -86.7546      58 -82.8849      59 -82.8885      60 -86.7415
      61 -86.3579      62 -82.7698      63 -83.0323      64 -86.8636      65 -86.8588
      66 -83.0473      67 -86.3672      68 -82.7761      69 -86.6678      70 -82.8989
      71 -82.9012      72 -86.6588      73 -17.8598      74 -17.3605      75 -17.3974
      76 -17.5598      77 -17.8174      78 -17.3473      79 -17.3606      80 -17.7383
      81 -17.8136      82 -17.2879      83 -17.2730      84 -17.4890      85 -17.8278
      86 -17.3605      87 -17.2773      88 -17.5611      89 -17.8450      90 -17.3418
      91 -17.3684      92 -17.7365      93 -17.8874      94 -17.2700      95 -17.3801
      96 -17.4822      97 -17.6729      98  -1.3458      99  -1.9182     100  -1.9647
     101  -1.8516     102  -1.8020     103  -1.8337     104  -1.9965     105  -1.8004
     106  -1.3093     107  -1.4311     108  -1.9700     109  -1.7578     110  -1.3376
     111  -1.8473     112  -1.9715     113  -1.8232     114  -1.8009     115  -1.8662
     116  -2.0007     117  -1.8169     118  -1.3085     119  -1.9664     120  -1.7034
```

The difference from the perfect cell is −1264.6471 − (−1267.0414) = 2.394 eV, and E_corr = 0.280 − (−1)(0.020) = +0.300 eV. So the formation energy changes by (2.694) − (2.687) = +0.01 eV.

#### The F interstitial at +1

VASP's energies, step by step, were these.

```
   1 F= -.12656255E+04 E0= -.12656232E+04  d E =-.445180E-02  mag=     0.0000
   1 F= -.12663313E+04 E0= -.12663313E+04  d E =-.126633E+04  mag=     0.0000
   2 F= -.12666765E+04 E0= -.12666765E+04  d E =-.126668E+04  mag=    -0.0000
   3 F= -.12661191E+04 E0= -.12661191E+04  d E =-.126612E+04  mag=    -0.0000
   4 F= -.12667914E+04 E0= -.12667914E+04  d E =-.126679E+04  mag=    -0.0000
   5 F= -.12668089E+04 E0= -.12668089E+04  d E =-.126681E+04  mag=     0.0000
   6 F= -.12668516E+04 E0= -.12668516E+04  d E =-.126685E+04  mag=    -0.0000
   7 F= -.12668061E+04 E0= -.12668061E+04  d E =-.126681E+04  mag=     0.0000
   8 F= -.12668688E+04 E0= -.12668688E+04  d E =-.126687E+04  mag=     0.0000
   9 F= -.12668358E+04 E0= -.12668358E+04  d E =-.126684E+04  mag=     0.0000
  10 F= -.12668741E+04 E0= -.12668741E+04  d E =-.126687E+04  mag=    -0.0000
  11 F= -.12668599E+04 E0= -.12668599E+04  d E =-.126686E+04  mag=    -0.0000
  12 F= -.12668641E+04 E0= -.12668641E+04  d E =-.126686E+04  mag=    -0.0000
  13 F= -.12664617E+04 E0= -.12664617E+04  d E =-.126646E+04  mag=    -0.0000
  14 F= -.12668355E+04 E0= -.12668355E+04  d E =-.126684E+04  mag=     0.0000
  15 F= -.12668633E+04 E0= -.12668633E+04  d E =-.126686E+04  mag=    -0.0000
   1 F= -.12668638E+04 E0= -.12668638E+04  d E =-.106997E-26  mag=    -0.0000

  free  energy   TOTEN  =     -1266.86377425 eV
  energy  without entropy=    -1266.86377425  energy(sigma->0) =    -1266.86377425
```

Its potentials at the atoms were these. Its atoms are F 1 to 73, Rb 74 to 97 and Xe 98 to 121.

```
       1 -86.4557       2 -86.5648       3 -82.8742       4 -86.7167       5 -86.6781
       6 -82.8082       7 -86.5131       8 -86.5582       9 -86.5255      10 -82.6544
      11 -82.6613      12 -86.5048      13 -86.5086      14 -86.5818      15 -82.8041
      16 -86.6819      17 -86.6990      18 -82.8772      19 -86.4396      20 -86.5672
      21 -86.4281      22 -82.7202      23 -82.8358      24 -86.4444      25 -86.4837
      26 -86.5749      27 -82.9224      28 -86.7448      29 -86.8886      30 -86.5214
      31 -86.4456      32 -86.5752      33 -86.4436      34 -82.7272      35 -82.8339
      36 -86.4392      37 -86.5098      38 -86.5686      39 -82.8160      40 -86.6838
      41 -86.7025      42 -82.8741      43 -86.4334      44 -86.5571      45 -86.5215
      46 -82.6626      47 -82.6659      48 -86.5155      49 -86.4621      50 -86.5692
      51 -82.8693      52 -86.7033      53 -86.6929      54 -82.7976      55 -86.5123
      56 -86.5827      57 -86.4484      58 -82.8328      59 -82.7328      60 -86.4441
      61 -86.4326      62 -86.5794      63 -86.5271      64 -86.8667      65 -86.7145
      66 -82.9245      67 -86.4906      68 -86.5865      69 -86.4482      70 -82.8384
      71 -82.7282      72 -86.4511      73 -86.9482      74 -17.6412      75 -17.1423
      76 -17.1073      77 -17.5722      78 -17.8791      79 -17.2137      80 -17.1078
      81 -17.4466      82 -17.8789      83 -17.2135      84 -17.3762      85 -17.4693
      86 -17.6422      87 -17.1515      88 -17.1084      89 -17.4482      90 -17.8989
      91 -17.6325      92 -17.1066      93 -17.5760      94 -17.9010      95 -17.6464
      96 -17.3743      97 -17.5900      98  -1.4612      99  -1.6414     100  -1.8230
     101  -1.5361     102  -1.5218     103  -1.6697     104  -1.7450     105  -1.5159
     106  -1.4960     107  -1.6675     108  -1.8432     109  -1.5167     110  -1.5275
     111  -1.6404     112  -1.7417     113  -1.5400     114  -1.4687     115  -1.6701
     116  -1.8128     117  -1.5311     118  -1.4195     119  -1.6742     120  -4.6455
     121  -1.5289
```

The difference from the perfect cell is −1266.8638 − (−1267.0414) = 0.178 eV, and E_corr = 0.280 − (+1)(0.029) = +0.251 eV. So the formation energy changes by (0.428) − (0.442) = −0.01 eV.

The tables and diagrams keep the smaller cell's energies, so that all the defects are treated alike.

### Equilibrium

A charge state's concentration is its sites per cm³ times exp(−E_f/kT), held below the number of sites, which a defect's charges share, and the Fermi level is where all charges cancel. Different defects don't compete for a site. Only the chosen site and its equivalents are counted. The entropy of vibrations and of spins is left out, as are clusters of defects. Free carriers follow Boltzmann's statistics in one parabolic valley, whose mass comes from the curvatures along x, y and z at the band's very edge. Those are taken from the calculation that relaxed the crystal. In a band this undercounts the states, and so the carriers, if there are several valleys, other bands near the edge, or a heavy direction between the axes. For holes the inverse masses along x, y and z are 0.241, 0.535 and 0.000, of which any under 0.02 in size counts as that, so the mass is (1² × 4.15 × 1.87 × 50.00)^(1/3) = 7.29, where the first factor is the edge's degeneracy. For electrons the inverse masses along x, y and z are 0.567, 0.530 and 0.010, of which any under 0.02 in size counts as that, so the mass is (1² × 1.76 × 1.89 × 50.00)^(1/3) = 5.50, where the first factor is the edge's degeneracy. A band then offers 2(2πmkT/h²)^(3/2) states, which at 600 K is 1.4×10²¹ cm⁻³ for holes and 9.2×10²⁰ cm⁻³ for electrons. Self-trapped carriers count towards the neutrality too, with one site on each ion of the kind that holds them. The temperatures are chosen to show the trend, and aren't a recipe for growth. In molecular dynamics with a machine-learned potential this polymorph melts at or below 620 K, and it may decompose sooner, so any figure for that temperature or above is for a crystal that wouldn't exist.

#### fixed by the rival phases

|  | 450 K | 600 K | 750 K | 900 K | E_f at 600 K (eV) |
|---|---|---|---|---|---|
| Fermi level (eV) | 1.43 | 1.44 | 1.45 | 1.45 |  |
| Rb-on-Xe antisite at −1 (cm⁻³) | 8.6×10¹¹ | 2.6×10¹⁴ | 8.1×10¹⁵ | 7.9×10¹⁶ | 0.87 |
| F interstitial at +1 (cm⁻³) | 8.5×10¹¹ | 2.5×10¹⁴ | 7.6×10¹⁵ | 7.4×10¹⁶ | 0.90 |
| Xe-on-Rb antisite at 0 (cm⁻³) | 1.7×10¹¹ | 7.1×10¹³ | 2.6×10¹⁵ | 2.9×10¹⁶ | 0.93 |
| F vacancy at +1 (cm⁻³) | 1.8×10¹⁰ | 1.4×10¹³ | 7.6×10¹⁴ | 1.1×10¹⁶ | 1.05 |
| F interstitial at 0 (cm⁻³) | 7.2×10⁹ | 7.8×10¹² | 5.1×10¹⁴ | 8.4×10¹⁵ | 1.08 |
| Rb vacancy at −1 (cm⁻³) | 7.3×10⁸ | 1.3×10¹² | 1.2×10¹⁴ | 2.3×10¹⁵ | 1.14 |
| F vacancy at 0 (cm⁻³) | 4.4×10⁷ | 1.7×10¹¹ | 2.4×10¹³ | 6.5×10¹⁴ | 1.28 |
| Xe-on-Rb antisite at +1 (cm⁻³) | 1.7×10⁷ | 6.2×10¹⁰ | 8.6×10¹² | 2.3×10¹⁴ | 1.30 |
| Xe-on-Rb antisite at −1 (cm⁻³) | 8.9×10⁶ | 4.8×10¹⁰ | 8.2×10¹² | 2.6×10¹⁴ | 1.31 |
| Rb vacancy at 0 (cm⁻³) | 8.5×10⁶ | 4.2×10¹⁰ | 6.8×10¹² | 2.0×10¹⁴ | 1.32 |
| F interstitial at −1 (cm⁻³) | 1.4×10⁰ | 4.6×10⁵ | 9.2×10⁸ | 1.5×10¹¹ | 1.94 |
| F vacancy at −1 (cm⁻³) | under 1 | 2.1×10³ | 1.2×10⁷ | 4.0×10⁹ | 2.22 |
| Xe interstitial at 0 (cm⁻³) | under 1 | 5.4×10² | 3.9×10⁶ | 1.4×10⁹ | 2.29 |
| Rb interstitial at +1 (cm⁻³) | under 1 | 9.6×10¹ | 8.8×10⁵ | 3.9×10⁸ | 2.38 |
| Free holes (cm⁻³) | 7.8×10⁴ | 1.1×10⁹ | 3.8×10¹¹ | 1.9×10¹³ |  |
| Free electrons (cm⁻³) | 2.1×10⁴ | 4.7×10⁸ | 2.0×10¹¹ | 1.2×10¹³ |  |
| Fermi level after cooling to 300 K (eV) | 1.50 | 1.53 | 1.56 | 1.57 |  |
| Free holes after cooling (cm⁻³) | under 1 | under 1 | under 1 | under 1 |  |
| Free electrons after cooling (cm⁻³) | under 1 | under 1 | under 1 | under 1 |  |
| Self-trapped electrons (cm⁻³) | 5.7×10⁸ | 1.3×10¹² | 1.3×10¹⁴ | 2.9×10¹⁵ |  |
| Self-trapped electrons after cooling (cm⁻³) | 1.6×10³ | 6.3×10³ | 1.5×10⁴ | 2.8×10⁴ |  |

For example, the Rb-on-Xe antisite at −1 has 4.9×10²¹ sites per cm³, and at 600 K it costs 0.865 eV, where kT is 0.0517 eV. That gives 2.6×10¹⁴ cm⁻³.

The neutrality was solved again 300 times, with each formation and trapping energy drawn independently from its error bar. The middle 68% of those put the Fermi level at 600 K at 1.34 to 1.56 eV and the Rb-on-Xe antisite at −1 at 3.1×10¹³ to 2.9×10¹⁵ cm⁻³, and after cooling gave under 1 free holes and under 1 to 2.9×10⁰ free electrons per cm³, with 9.6×10⁰ to 8.0×10⁷ self-trapped electrons.

In cooling, each kind of defect keeps the number that it had when hot, and only its charge changes.

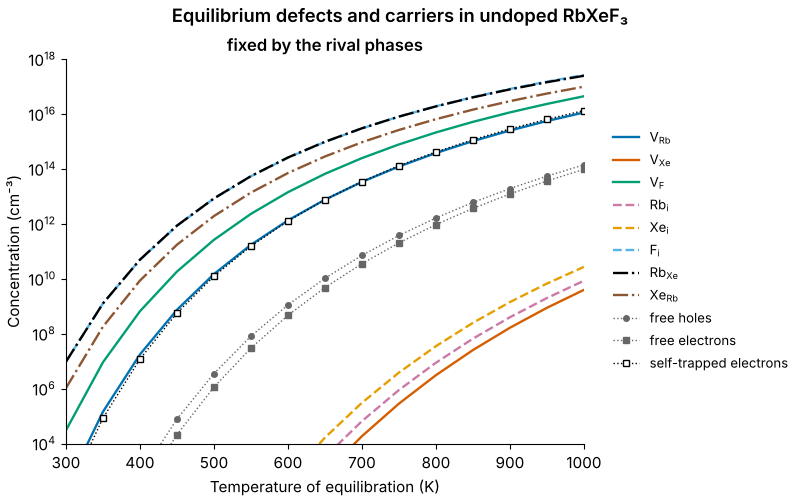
The concentrations of defects, summed over their charge states, and of carriers, if the crystal reaches equilibrium at each temperature. The formation energies and chemical potentials are those at 0 K. Two defects that compensate each other have nearly the same curve, so one can hide the other. What stays below the axis is left out.

#### With the masses of the whole bands

The calculation of the carriers' transport fitted the whole of its own r²SCAN bands, and gave density-of-states masses at 300 K of 6.68 for holes and 3.59 for electrons. Such masses change with the temperature, but held at those values they make 2(2πmkT/h²)^(3/2) at 600 K 1.2×10²¹ and 4.8×10²⁰ cm⁻³. Solving the neutrality again with them shows how much the masses matter.

| Condition | Fermi level at 600 K (eV) | Free holes (cm⁻³) | Free electrons (cm⁻³) | Holes after cooling (cm⁻³) | Electrons after cooling (cm⁻³) |
|---|---|---|---|---|---|
| fixed by the rival phases | 1.44 | 9.9×10⁸ | 2.5×10⁸ | under 1 | under 1 |

Everything else here keeps the masses at the edges.

### Limits on doping

Doping moves the Fermi level towards a band, which makes the defects of opposite sign cheaper, and it stops where one of them costs nothing. Each limit is taken at the point of the chemical potentials' region that favours it most, which a linear programme finds, and which can lie between corners. For p-type doping that is Δμ = −4.87 eV for Rb, 0.05 eV for Xe and −0.75 eV for F. For n-type doping that is Δμ = −4.87 eV for Rb, 0.05 eV for Xe and −0.75 eV for F. Even under the best conditions for p-type doping, the F interstitial at +1 costs nothing once the Fermi level falls to 0.54 eV, which is 0.54 eV short of the valence band. Even under the best conditions for n-type doping, the Rb-on-Xe antisite at −1 costs nothing once the Fermi level rises to 2.31 eV, which is 0.60 eV short of the conduction band. This says nothing of whether a suitable dopant exists.

### Limits

The supercell has 80 atoms. In 120 atoms the energy changed by +0.01 eV for the Rb-on-Xe antisite at −1 and −0.01 eV for the F interstitial at +1. Each kind was calculated on one site, from one start for each charge. Clusters and impurities are left out, so the commonest defect is only that among defects of single atoms. The diagrams, the sets and the equilibrium lack the Xe vacancy at −1 and Xe vacancy at 0, for which no run reached a usable energy. In 15 of the states that count the energy had nearly stopped falling, but a force of over 0.1 eV/Å was left. The error bars cover the k-points, the charge correction and the unfinished relaxation, and leave out the cell's size, the functional and any lower minimum that no start found. The two functionals put the valence and conduction edges 0.96 and 0.40 eV apart. A level's distance from an edge depends on the functional by at least that much, and by more for any that gives a wider gap than HSE06. A level outside the semilocal gap is in the gap only by that shift, and may really be shallow. Charges beyond those listed weren't tried. Semilocal DFT tends to bind holes too weakly.

## Optical transitions of the defects in polymorph S2 of RbXeF₃

Light moves an electron faster than the atoms can follow. So a defect absorbs at its level's distance from a band plus the energy by which its new charge then relaxes, and emits at that distance less the relaxation of its old one. Each of those relaxation energies needs one charge calculated with the atoms where the other charge had left them.

The supercell of 80 atoms, the settings of VASP's r²SCAN+rVV10, the formation energy and the crystal's chemical potentials are those of the native point defects. There the perfect cell's energy was −844.4837 eV, and HSE06's band edges gave E_v = −4.585 eV and a gap of 2.90 eV.

In such a cell the atoms screen the old charge q′, and only the electrons screen the new one, q. A unit charge's images cost 0.6416 eV with the electronic permittivity (as DFT gave it for the dielectric response, with principal values of 2.22, 2.33 and 3.05) and 0.3072 eV with the static one, so the relaxed atoms hold a charge p = −q′(1 − 0.3072/0.6416). After Gake, Kumagai, Freysoldt and Oba, the correction is then the old charge's own, less 0.6416(q′ + p)², plus 0.6416(q + p)², less (q + p)C + (q − q′)C′. C is the constant by which the sudden change of potential at the far atoms differs from a point charge's, and C′ is the old charge's such constant, from its table. That point charge is put on the atom with the largest share of the orbital, if that is over a quarter, and otherwise on the defect. A transition's error bar has those two constants' scatter and the two states' change with k. Levels in the gap were taken with common defects first. The list needn't be complete, and some of its defects may be rare.

### The F interstitial (0/−1)

Among the native defects, the two relaxed states gave these values.

| State | E_defect − E_perfect (eV) | Far atoms' constant (V) | E_corr (eV) | E_f against the pure elements, at E_F = 0 (eV) |
|---|---|---|---|---|
| F interstitial at 0 | −2.523 | 0.000 | 0.000 | 0.33 |
| F interstitial at −1 | −5.106 | −0.008 | 0.299 | 2.63 |

At charge 0, with the atoms of charge −1, VASP ended with these iterations and levels, in eV.

```
       N       E                     dE             d eps       ncg     rms          rms(c)
DAV:   1    -0.846288484572E+03   -0.84629E+03   -0.28901E-03   824   0.172E-01    0.340E-01
DAV:   2    -0.846288413269E+03    0.71303E-04   -0.48656E-04   704   0.143E-01    0.333E-01
DAV:   3    -0.846288374095E+03    0.39174E-04   -0.28776E-04   704   0.984E-02
   1 F= -.84628837E+03 E0= -.84628653E+03  d E =-.367894E-02  mag=     1.0000

  free  energy   TOTEN  =      -846.28837409 eV
  energy  without entropy=     -846.28469516  energy(sigma->0) =     -846.28653463

 spin component 1
 k-point     1 :       0.2300    0.2700    0.5000
  band No.  band energies     occupation
    287      -3.8935      1.00000
    288      -3.8824      1.00000
    289      -3.8778      1.00000
    290      -3.8490      1.00000
    291      -3.8177      1.00000
    292      -3.7827      1.00000
    293      -2.4016      0.00000
    294      -1.9023      0.00000
    295      -1.8648      0.00000
    296      -1.8009      0.00000
    297      -1.6927      0.00000
    298      -1.5863      0.00000
 spin component 2
 k-point     1 :       0.2300    0.2700    0.5000
  band No.  band energies     occupation
    286      -3.8756      1.00000
    287      -3.8626      1.00000
    288      -3.8363      1.00000
    289      -3.8177      1.00000
    290      -3.7893      1.00000
    291      -3.7323      0.93282
    292      -3.6899      0.06718
    293      -2.3018      0.00000
    294      -1.8862      0.00000
    295      -1.8630      0.00000
    296      -1.7551      0.00000
    297      -1.6920      0.00000
```

Its potentials at the atoms were these, and are compared with those of the old charge's relaxed cell. Its atoms are F 1 to 49, Rb 50 to 65 and Xe 66 to 81.

```
       1 -86.4471       2 -86.5926       3 -82.8830       4 -86.7342       5 -86.7086
       6 -82.9147       7 -86.4486       8 -86.6125       9 -86.3537      10 -82.9263
      11 -82.9558      12 -86.3768      13 -86.4606      14 -86.5486      15 -82.9488
      16 -86.4739      17 -84.6019      18 -83.9052      19 -86.4510      20 -86.5689
      21 -86.3621      22 -82.9216      23 -83.0001      24 -86.3900      25 -86.4681
      26 -86.6227      27 -82.8950      28 -86.7343      29 -86.7127      30 -82.9168
      31 -86.4440      32 -86.6277      33 -86.4173      34 -82.9369      35 -82.9029
      36 -86.3724      37 -86.4612      38 -86.6442      39 -86.2728      40 -84.8240
      41 -86.6005      42 -82.9881      43 -86.4884      44 -86.6163      45 -86.3993
      46 -82.9300      47 -82.8859      48 -86.3675      49 -86.6125      50 -17.7059
      51 -17.2920      52 -17.1962      53 -17.6174      54 -17.7175      55 -17.2959
      56 -17.2411      57 -17.6172      58 -17.9128      59 -17.5951      60 -17.1969
      61 -17.6162      62 -17.9132      63 -17.5785      64 -17.4599      65 -17.6925
      66  -1.4873      67  -1.7016      68  -1.8518      69  -1.3987      70  -1.4997
      71  -1.6769      72  -1.6860      73  -1.4032      74  -1.5079      75  -1.7393
      76  -1.8480      77  -1.4221      78  -1.4423      79  -1.7463      80  -2.3810
      81  -1.4130
```

Here p = 0.521, and C = 0.156 V with a scatter of 0.185 V, so the correction is 0.299 − 0.6416 × (−0.479)² + 0.6416 × (0.521)² − (0.521)(0.156) − (+1)(−0.008) = +0.253 eV. Charge 0 then relaxes by (−846.2865 + (0.253)) − (−847.0068 + (0.000)) = 0.97 eV.

At charge −1, with the atoms of charge 0, VASP ended with these iterations and levels, in eV.

```
       N       E                     dE             d eps       ncg     rms          rms(c)
DAV:   1    -0.848927965696E+03   -0.84893E+03   -0.63334E-02   440   0.158E-01    0.206E+00
DAV:   2    -0.848918584311E+03    0.93814E-02   -0.79509E-03   416   0.268E-01    0.169E+00
DAV:   3    -0.848916427621E+03    0.21567E-02   -0.20556E-02   352   0.173E-01    0.448E-01
DAV:   4    -0.848920927530E+03   -0.44999E-02   -0.63656E-03   400   0.150E-01    0.245E-01
DAV:   5    -0.848921461291E+03   -0.53376E-03   -0.73776E-04   360   0.106E-01
   1 F= -.84892146E+03 E0= -.84891688E+03  d E =-.916722E-02

  free  energy   TOTEN  =      -848.92146129 eV
  energy  without entropy=     -848.91229407  energy(sigma->0) =     -848.91687768

 k-point     1 :       0.2300    0.2700    0.5000
  band No.  band energies     occupation
    287      -3.9492      2.00000
    288      -3.9364      2.00000
    289      -3.9090      2.00000
    290      -3.8965      2.00000
    291      -3.8484      2.00000
    292      -1.9597      1.82050
    293      -1.9217      0.17950
    294      -1.7428      0.00000
    295      -1.7364      0.00000
    296      -1.6761      0.00000
    297      -1.6302      0.00000
    298      -1.5413      0.00000
```

Its potentials at the atoms were these, and are compared with those of the old charge's relaxed cell. Its atoms are F 1 to 49, Rb 50 to 65 and Xe 66 to 81.

```
       1 -86.5774       2 -86.6650       3 -82.9512       4 -86.5960       5 -86.5584
       6 -82.9181       7 -86.5801       8 -86.6621       9 -86.3309      10 -83.0289
      11 -83.1065      12 -86.3292      13 -86.6176      14 -86.6473      15 -82.9369
      16 -86.1453      17 -83.4675      18 -85.3685      19 -86.5516      20 -86.6438
      21 -86.3391      22 -83.0532      23 -83.1214      24 -86.3462      25 -86.5757
      26 -86.6559      27 -82.9545      28 -86.5955      29 -86.5741      30 -82.9164
      31 -86.5774      32 -86.6356      33 -86.3541      34 -83.0819      35 -82.9831
      36 -86.3603      37 -86.5372      38 -86.6047      39 -83.6102      40 -84.0587
      41 -86.1185      42 -82.8915      43 -86.6073      44 -86.6068      45 -86.3519
      46 -83.0927      47 -83.0039      48 -86.3569      49 -85.4880      50 -17.6842
      51 -17.4750      52 -17.4501      53 -17.9061      54 -17.6825      55 -17.4737
      56 -17.6802      57 -17.8357      58 -17.6234      59 -17.5493      60 -17.4512
      61 -17.9132      62 -17.6331      63 -17.5332      64 -17.5050      65 -17.8998
      66  -1.6356      67  -1.7206      68  -1.6418      69  -1.3755      70  -1.6730
      71  -1.7153      72  -1.1971      73  -1.3776      74  -1.6316      75  -1.6946
      76  -1.6308      77  -1.4171      78  -1.5286      79  -1.6651      80  -1.1305
      81  -1.4047
```

Here p = 0.000, and C = −0.264 V with a scatter of 0.202 V, so the correction is 0.000 − 0.6416 × (0.000)² + 0.6416 × (−1.000)² − (−1.000)(−0.264) − (−1)(0.000) = +0.378 eV. Charge −1 then relaxes by (−848.9169 + (0.378)) − (−849.5900 + (0.299)) = 0.75 eV.

The level is the difference of the two formation energies, 2.63 − (0.33) = 2.30 eV above the valence band. Between the two relaxed structures the atoms move by ΔQ = √(Σ m Δr²) = 7.51 amu^½ Å, and the furthest by 0.76 Å. ΔQ counts only the supercell's atoms, so the frequency takes the relaxation energies E′ before any correction, 0.720 eV at charge 0 and 0.673 eV at −1. Taking that one coordinate as harmonic, ħω = ħ√(2E′)/ΔQ is then 10.3 and 10.0 meV. The Huang–Rhys factors, the corrected energies over those, are 94.2 and 75.3. An emission band's width is √(8 ln 2) S_g ħω_g √(coth(ħω_e/2kT)/S_e), where g is the state that it ends in and e the one that it starts from.

| The carrier comes from or goes to the | Zero-phonon line (eV) | Absorption (eV) | Emission (eV) | Width at 300 K (eV) |
|---|---|---|---|---|
| conduction band | 2.90 − 2.30 = 0.60 | 0.60 + 0.97 = 1.58 ± 0.24 | 0.60 − 0.75 = −0.15 ± 0.24 (so no light) |  |
| valence band | 2.30 | 2.30 + 0.75 = 3.05 ± 0.24 | 2.30 − 0.97 = 1.33 ± 0.24 | 0.60 |

### The F interstitial (+1/0)

Among the native defects, the two relaxed states gave these values.

| State | E_defect − E_perfect (eV) | Far atoms' constant (V) | E_corr (eV) | E_f against the pure elements, at E_F = 0 (eV) |
|---|---|---|---|---|
| F interstitial at +1 | 0.141 | 0.006 | 0.301 | −1.29 |
| F interstitial at 0 | −2.523 | 0.000 | 0.000 | 0.33 |

At charge +1, with the atoms of charge 0, VASP ended with these iterations and levels, in eV.

```
       N       E                     dE             d eps       ncg     rms          rms(c)
DAV:   1    -0.843247185714E+03   -0.84325E+03   -0.12880E-02   544   0.219E-01    0.924E-01
DAV:   2    -0.843245610059E+03    0.15757E-02   -0.10810E-03   376   0.202E-01    0.800E-01
DAV:   3    -0.843244897252E+03    0.71281E-03   -0.62962E-04   352   0.124E-01
   1 F= -.84324490E+03 E0= -.84323925E+03  d E =-.113031E-01

  free  energy   TOTEN  =      -843.24489725 eV
  energy  without entropy=     -843.23359418  energy(sigma->0) =     -843.23924571

 k-point     1 :       0.2300    0.2700    0.5000
  band No.  band energies     occupation
    286      -3.9990      2.00000
    287      -3.9909      2.00000
    288      -3.9851      2.00000
    289      -3.9515      1.99998
    290      -3.9363      1.99839
    291      -3.9085      1.76360
    292      -3.8750      0.23804
    293      -2.5911      0.00000
    294      -1.8204      0.00000
    295      -1.7538      0.00000
    296      -1.5776      0.00000
    297      -1.5574      0.00000
```

Its potentials at the atoms were these, and are compared with those of the old charge's relaxed cell. Its atoms are F 1 to 49, Rb 50 to 65 and Xe 66 to 81.

```
       1 -86.2492       2 -86.5248       3 -83.0749       4 -86.6967       5 -86.6609
       6 -83.0507       7 -86.2480       8 -86.5229       9 -86.2115      10 -83.0731
      11 -83.0793      12 -86.2776      13 -86.2572      14 -86.4987      15 -82.9959
      16 -86.5543      17 -85.7804      18 -86.6431      19 -86.2943      20 -86.4975
      21 -86.2195      22 -83.0694      23 -83.0805      24 -86.2913      25 -86.2443
      26 -86.5175      27 -83.0767      28 -86.6957      29 -86.6737      30 -83.0468
      31 -86.2453      32 -86.4923      33 -86.2804      34 -83.0963      35 -83.0918
      36 -86.2125      37 -86.2767      38 -86.4881      39 -85.3354      40 -85.9782
      41 -86.5371      42 -83.0191      43 -86.2459      44 -86.4838      45 -86.2839
      46 -83.0954      47 -83.0957      48 -86.2170      49 -87.0403      50 -17.9010
      51 -17.3380      52 -17.2977      53 -17.6418      54 -17.8977      55 -17.3324
      56 -17.5403      57 -17.5840      58 -17.8608      59 -17.7241      60 -17.2949
      61 -17.6469      62 -17.8692      63 -17.7063      64 -17.5188      65 -17.6537
      66  -1.2831      67  -1.6144      68  -1.7899      69  -1.3112      70  -1.2864
      71  -1.6027      72  -1.6437      73  -1.3133      74  -1.2792      75  -1.5895
      76  -1.7801      77  -1.3112      78  -1.3146      79  -1.5868      80  -3.7685
      81  -1.3077
```

Here p = 0.000, and C = 0.210 V with a scatter of 0.177 V, so the correction is 0.000 − 0.6416 × (0.000)² + 0.6416 × (1.000)² − (1.000)(0.210) − (+1)(0.000) = +0.431 eV. Charge +1 then relaxes by (−843.2392 + (0.431)) − (−844.3428 + (0.301)) = 1.23 eV.

At charge 0, with the atoms of charge +1, VASP ended with these iterations and levels, in eV.

```
       N       E                     dE             d eps       ncg     rms          rms(c)
...
DAV:  20    -0.846197481747E+03    0.39937E-02   -0.45508E-02  1664   0.425E-01    0.727E-01
DAV:  21    -0.846200542264E+03   -0.30605E-02   -0.35168E-02  1768   0.365E-01    0.457E-01
DAV:  22    -0.846201442231E+03   -0.89997E-03   -0.85459E-03  1528   0.226E-01    0.350E-01
DAV:  23    -0.846201009264E+03    0.43297E-03   -0.43161E-03  1360   0.142E-01    0.976E-02
DAV:  24    -0.846201379512E+03   -0.37025E-03   -0.10597E-03  1032   0.755E-02    0.494E-02
DAV:  25    -0.846201443684E+03   -0.64172E-04   -0.30748E-04   704   0.611E-02
   1 F= -.84620144E+03 E0= -.84619675E+03  d E =-.938810E-02  mag=     1.0000

  free  energy   TOTEN  =      -846.20144368 eV
  energy  without entropy=     -846.19205559  energy(sigma->0) =     -846.19674964

 spin component 1
 k-point     1 :       0.2300    0.2700    0.5000
  band No.  band energies     occupation
    287      -3.8772      1.00000
    288      -3.8511      1.00000
    289      -3.8239      1.00000
    290      -3.8218      1.00000
    291      -3.7432      1.00000
    292      -1.7705      0.72791
    293      -1.7534      0.27209
    294      -1.5957      0.00000
    295      -1.5698      0.00000
    296      -1.5427      0.00000
    297      -1.4594      0.00000
    298      -1.4210      0.00000
 spin component 2
 k-point     1 :       0.2300    0.2700    0.5000
  band No.  band energies     occupation
    286      -3.8854      1.00000
    287      -3.8759      1.00000
    288      -3.8500      1.00000
    289      -3.8220      1.00000
    290      -3.8212      1.00000
    291      -3.7426      1.00000
    292      -1.6371      0.00000
    293      -1.5766      0.00000
    294      -1.4679      0.00000
    295      -1.4349      0.00000
    296      -1.4289      0.00000
    297      -1.3856      0.00000
```

Its potentials at the atoms were these, and are compared with those of the old charge's relaxed cell. Its atoms are F 1 to 49, Rb 50 to 65 and Xe 66 to 81.

```
       1 -86.4051       2 -86.4346       3 -82.9520       4 -86.4233       5 -86.3821
       6 -82.9462       7 -86.4142       8 -86.4098       9 -86.2993      10 -82.8312
      11 -82.9232      12 -86.2833      13 -86.4048      14 -86.4237      15 -82.9516
      16 -86.3073      17 -86.1776      18 -86.0086      19 -86.3673      20 -86.4267
      21 -86.3013      22 -82.8428      23 -82.9367      24 -86.2771      25 -86.3963
      26 -86.4179      27 -82.9558      28 -86.4106      29 -86.3795      30 -82.9427
      31 -86.3813      32 -86.4186      33 -86.2862      34 -82.9415      35 -82.8393
      36 -86.3078      37 -86.3649      38 -86.4172      39 -85.9987      40 -86.1624
      41 -86.3209      42 -82.9511      43 -86.3879      44 -86.4217      45 -86.2789
      46 -82.9329      47 -82.8374      48 -86.2978      49 -86.4946      50 -17.8956
      51 -17.4187      52 -17.3159      53 -17.6847      54 -17.8699      55 -17.4209
      56 -17.5441      57 -17.6064      58 -17.8850      59 -17.6788      60 -17.3188
      61 -17.6790      62 -17.8864      63 -17.6686      64 -17.5364      65 -17.6409
      66  -1.4127      67  -1.4736      68  -1.4324      69  -1.3755      70  -1.4202
      71  -1.4836      72  -1.3676      73  -1.3700      74  -1.4268      75  -1.4728
      76  -1.4266      77  -1.3814      78  -1.3545      79  -1.4759      80  -3.7604
      81  -1.3806
```

Here p = −0.521, and C = −0.229 V with a scatter of 0.157 V, so the correction is 0.301 − 0.6416 × (0.479)² + 0.6416 × (−0.521)² − (−0.521)(−0.229) − (−1)(0.006) = +0.215 eV. Charge 0 then relaxes by (−846.1967 + (0.215)) − (−847.0068 + (0.000)) = 1.03 eV. At these atoms the electron is spread widely enough to count as a band's, so the defect's own relaxation energy may be larger than this.

The level is the difference of the two formation energies, 0.33 − (−1.29) = 1.62 eV above the valence band. A carrier spread out at the other charge's atoms, so the marked energies may be only bounds, with no band shape.

| The carrier comes from or goes to the | Zero-phonon line (eV) | Absorption (eV) | Emission (eV) | Width at 300 K (eV) |
|---|---|---|---|---|
| conduction band | 2.90 − 1.62 = 1.28 | 1.28 + 1.23 = 2.52 ± 0.18 | 1.28 − 1.03 = 0.26 ± 0.24 or less |  |
| valence band | 1.62 | 1.62 + 1.03 = 2.64 ± 0.24 or more | 1.62 − 1.23 = 0.39 ± 0.18 |  |

### The Xe-on-Rb antisite (0/−1)

Among the native defects, the two relaxed states gave these values.

| State | E_defect − E_perfect (eV) | Far atoms' constant (V) | E_corr (eV) | E_f against the pure elements, at E_F = 0 (eV) |
|---|---|---|---|---|
| Xe-on-Rb antisite at 0 | −4.034 | 0.000 | 0.000 | 5.85 |
| Xe-on-Rb antisite at −1 | −7.053 | −0.055 | 0.253 | 7.67 |

At charge 0, with the atoms of charge −1, VASP ended with these iterations and levels, in eV.

```
       N       E                     dE             d eps       ncg     rms          rms(c)
DAV:   1    -0.848048302230E+03   -0.84805E+03   -0.66688E-03   936   0.179E-01    0.567E-01
DAV:   2    -0.848048036545E+03    0.26569E-03   -0.64117E-04   704   0.180E-01    0.532E-01
DAV:   3    -0.848047896470E+03    0.14008E-03   -0.41500E-04   704   0.117E-01
   1 F= -.84804790E+03 E0= -.84804596E+03  d E =-.387668E-02  mag=     1.0000

  free  energy   TOTEN  =      -848.04789647 eV
  energy  without entropy=     -848.04401979  energy(sigma->0) =     -848.04595813

 spin component 1
 k-point     1 :       0.2300    0.2700    0.5000
  band No.  band energies     occupation
    284      -4.0229      1.00000
    285      -3.9902      1.00000
    286      -3.9851      1.00000
    287      -3.9496      1.00000
    288      -3.9468      1.00000
    289      -3.9377      1.00000
    290      -1.9348      0.00000
    291      -1.9138      0.00000
    292      -1.7568      0.00000
    293      -1.7411      0.00000
    294      -1.6859      0.00000
    295      -1.5713      0.00000
 spin component 2
 k-point     1 :       0.2300    0.2700    0.5000
  band No.  band energies     occupation
    283      -3.9800      1.00000
    284      -3.9545      1.00000
    285      -3.9419      1.00000
    286      -3.9193      1.00000
    287      -3.8883      0.99691
    288      -3.8708      0.93283
    289      -3.8288      0.07026
    290      -1.9340      0.00000
    291      -1.9116      0.00000
    292      -1.7540      0.00000
    293      -1.7391      0.00000
    294      -1.6843      0.00000
```

Its potentials at the atoms were these, and are compared with those of the old charge's relaxed cell. Its atoms are F 1 to 48, Rb 49 to 63 and Xe 64 to 80.

```
       1 -86.4414       2 -86.4679       3 -83.7753       4 -86.6415       5 -86.6187
       6 -83.7089       7 -86.4456       8 -86.4676       9 -86.4355      10 -83.1705
      11 -83.1755      12 -86.4415      13 -86.4425      14 -86.6156      15 -82.9874
      16 -86.5686      17 -86.5690      18 -82.9883      19 -86.4491      20 -86.6297
      21 -86.3867      22 -83.0528      23 -83.0513      24 -86.3801      25 -86.4427
      26 -86.4634      27 -82.9873      28 -86.5393      29 -86.5722      30 -82.9841
      31 -86.4363      32 -86.4565      33 -86.4541      34 -83.1612      35 -83.1658
      36 -86.4259      37 -86.4539      38 -86.5993      39 -83.7401      40 -86.6465
      41 -86.6144      42 -83.7568      43 -86.4528      44 -86.6047      45 -86.5371
      46 -83.0845      47 -83.0849      48 -86.5433      49 -17.6397      50 -17.4009
      51 -17.5881      52 -17.7320      53 -17.4689      54 -17.5242      55 -17.3277
      56 -17.7441      57 -17.6269      58 -17.3808      59 -17.3172      60 -17.7348
      61 -17.5382      62 -17.5751      63 -17.7556      64  -1.5069      65  -1.5894
      66  -1.7642      67  -1.5328      68  -1.5122      69  -1.7457      70  -1.7497
      71  -1.4345      72  -1.5014      73  -1.5828      74  -1.7364      75  -1.5335
      76   0.9484      77  -1.5081      78  -1.6912      79  -1.7537      80  -1.6113
```

Here p = 0.521, and C = 0.123 V with a scatter of 0.144 V, so the correction is 0.253 − 0.6416 × (−0.479)² + 0.6416 × (0.521)² − (0.521)(0.123) − (+1)(−0.055) = +0.270 eV. Charge 0 then relaxes by (−848.0460 + (0.270)) − (−848.5175 + (0.000)) = 0.74 eV.

At charge −1, with the atoms of charge 0, VASP ended with these iterations and levels, in eV.

```
       N       E                     dE             d eps       ncg     rms          rms(c)
...
DAV:  37    -0.850967131089E+03    0.14352E-02   -0.15398E-03   432   0.120E-01    0.208E-01
DAV:  38    -0.850967968395E+03   -0.83731E-03   -0.10303E-03   536   0.107E-01    0.341E-01
DAV:  39    -0.850967447222E+03    0.52117E-03   -0.26643E-04   384   0.878E-02    0.239E-01
DAV:  40    -0.850967869397E+03   -0.42217E-03   -0.26472E-04   352   0.870E-02    0.360E-01
DAV:  41    -0.850967169452E+03    0.69994E-03   -0.56360E-04   416   0.107E-01    0.217E-01
DAV:  42    -0.850967152795E+03    0.16657E-04   -0.21406E-04   336   0.953E-02
   1 F= -.85096715E+03 E0= -.85096273E+03  d E =-.884111E-02

  free  energy   TOTEN  =      -850.96715280 eV
  energy  without entropy=     -850.95831168  energy(sigma->0) =     -850.96273224

 k-point     1 :       0.2300    0.2700    0.5000
  band No.  band energies     occupation
    284      -3.4126      2.00000
    285      -3.3426      2.00000
    286      -3.2880      2.00000
    287      -3.1020      2.00000
    288      -2.5235      2.00000
    289      -2.2104      1.82901
    290      -2.1717      0.17099
    291      -2.0305      0.00000
    292      -1.9879      0.00000
    293      -1.9799      0.00000
    294      -1.9024      0.00000
    295      -1.8696      0.00000
```

Its potentials at the atoms were these, and are compared with those of the old charge's relaxed cell. Its atoms are F 1 to 48, Rb 49 to 63 and Xe 64 to 80.

```
       1 -86.9207       2 -86.8389       3 -82.3351       4 -86.4382       5 -86.4449
       6 -82.3277       7 -86.9229       8 -86.8396       9 -86.8350      10 -82.9174
      11 -82.9250      12 -86.8420      13 -86.9311      14 -86.8851      15 -82.6624
      16 -86.5726      17 -86.5636      18 -82.6654      19 -86.9315      20 -86.8873
      21 -86.8248      22 -82.9305      23 -82.9245      24 -86.8151      25 -86.9338
      26 -86.8407      27 -82.6769      28 -86.5525      29 -86.5325      30 -82.6708
      31 -86.9283      32 -86.8416      33 -86.8399      34 -82.9306      35 -82.9121
      36 -86.8325      37 -86.9478      38 -86.8717      39 -82.3155      40 -86.4718
      41 -86.4677      42 -82.3290      43 -86.9514      44 -86.8579      45 -86.7665
      46 -82.8715      47 -82.8658      48 -86.7594      49 -17.2329      50 -16.8882
      51 -17.0143      52 -17.8051      53 -17.5462      54 -17.1049      55 -17.3097
      56 -17.8164      57 -17.2388      58 -16.9056      59 -17.3075      60 -17.8136
      61 -17.0948      62 -17.0082      63 -17.8208      64  -1.9817      65  -1.9183
      66  -1.6328      67  -1.8742      68  -1.9964      69  -1.9636      70  -1.6517
      71  -1.8458      72  -1.9818      73  -1.9165      74  -1.6399      75  -1.8746
      76   2.5776      77  -1.9921      78  -1.9287      79  -1.6537      80  -1.7335
```

Here p = 0.000, and C = −0.132 V with a scatter of 0.109 V, so the correction is 0.000 − 0.6416 × (0.000)² + 0.6416 × (−1.000)² − (−1.000)(−0.132) − (−1)(0.000) = +0.509 eV. Charge −1 then relaxes by (−850.9627 + (0.509)) − (−851.5368 + (0.253)) = 0.83 eV.

The level is the difference of the two formation energies, 7.67 − (5.85) = 1.82 eV above the valence band. Between the two relaxed structures the atoms move by ΔQ = √(Σ m Δr²) = 7.59 amu^½ Å, and the furthest by 0.41 Å. ΔQ counts only the supercell's atoms, so the frequency takes the relaxation energies E′ before any correction, 0.472 eV at charge 0 and 0.574 eV at −1. Taking that one coordinate as harmonic, ħω = ħ√(2E′)/ΔQ is then 8.3 and 9.1 meV. The Huang–Rhys factors, the corrected energies over those, are 89.6 and 91.0. An emission band's width is √(8 ln 2) S_g ħω_g √(coth(ħω_e/2kT)/S_e), where g is the state that it ends in and e the one that it starts from.

| The carrier comes from or goes to the | Zero-phonon line (eV) | Absorption (eV) | Emission (eV) | Width at 300 K (eV) |
|---|---|---|---|---|
| conduction band | 2.90 − 1.82 = 1.09 | 1.09 + 0.74 = 1.83 ± 0.14 | 1.09 − 0.83 = 0.25 ± 0.12 | 0.52 |
| valence band | 1.82 | 1.82 + 0.83 = 2.65 ± 0.12 | 1.82 − 0.74 = 1.08 ± 0.14 | 0.44 |

### The F vacancy (+1/0)

Among the native defects, the two relaxed states gave these values.

| State | E_defect − E_perfect (eV) | Far atoms' constant (V) | E_corr (eV) | E_f against the pure elements, at E_F = 0 (eV) |
|---|---|---|---|---|
| F vacancy at +1 | 7.541 | 0.046 | 0.261 | 0.36 |
| F vacancy at 0 | 4.887 | 0.000 | 0.000 | 2.03 |

At charge +1, with the atoms of charge 0, VASP ended with these iterations and levels, in eV.

```
       N       E                     dE             d eps       ncg     rms          rms(c)
...
DAV:  23    -0.835871839604E+03    0.68060E-03   -0.11521E-03   512   0.103E-01    0.829E-01
DAV:  24    -0.835873273300E+03   -0.14337E-02   -0.53232E-04   440   0.877E-02    0.651E-01
DAV:  25    -0.835873460247E+03   -0.18695E-03   -0.21583E-03   616   0.141E-01    0.842E-01
DAV:  26    -0.835872008815E+03    0.14514E-02   -0.24153E-03   704   0.152E-01    0.707E-01
DAV:  27    -0.835870756606E+03    0.12522E-02   -0.69420E-04   432   0.930E-02    0.439E-01
DAV:  28    -0.835870671973E+03    0.84634E-04   -0.51578E-04   408   0.897E-02
   1 F= -.83587067E+03 E0= -.83586355E+03  d E =-.142458E-01

  free  energy   TOTEN  =      -835.87067197 eV
  energy  without entropy=     -835.85642614  energy(sigma->0) =     -835.86354905

 k-point     1 :       0.2300    0.2700    0.5000
  band No.  band energies     occupation
    279      -3.9990      2.00000
    280      -3.9821      2.00000
    281      -3.9758      2.00000
    282      -3.9553      2.00000
    283      -3.9402      1.99999
    284      -3.8902      1.66257
    285      -3.8631      0.33743
    286      -1.9087      0.00000
    287      -1.8622      0.00000
    288      -1.6868      0.00000
    289      -1.6783      0.00000
    290      -1.5360      0.00000
```

Its potentials at the atoms were these, and are compared with those of the old charge's relaxed cell. Its atoms are F 1 to 47, Rb 48 to 63 and Xe 64 to 79.

```
       1 -86.3938       2 -86.5850       3 -83.0263       4 -86.7559       5 -86.7284
       6 -83.1314       7 -86.3859       8 -86.5728       9 -86.3846      10 -83.0388
      11 -83.0646      12 -86.4399      13 -86.4321      14 -86.5787      15 -83.0375
      16 -86.7018      17 -85.9680      18 -83.5380      19 -86.4387      20 -86.5950
      21 -86.3776      22 -83.0281      23 -83.0495      24 -86.4777      25 -86.4375
      26 -86.6122      27 -83.0253      28 -86.7816      29 -86.7590      30 -83.1242
      31 -86.4440      32 -86.6342      33 -86.5494      34 -83.1061      35 -83.0444
      36 -86.4855      37 -86.4129      38 -86.6078      39 -85.9332      40 -86.6276
      41 -83.0496      42 -86.4205      43 -86.6345      44 -86.5432      45 -83.0906
      46 -83.1535      47 -86.4555      48 -17.7785      49 -17.3886      50 -17.3014
      51 -17.6054      52 -17.7963      53 -17.3958      54 -17.2469      55 -17.6675
      56 -17.9631      57 -17.7642      58 -17.2852      59 -17.6209      60 -17.9669
      61 -17.7520      62 -17.4992      63 -17.6284      64  -1.4457      65  -1.6837
      66  -1.8315      67  -1.4045      68  -1.4463      69  -1.6858      70  -1.7716
      71  -1.4235      72  -1.4397      73  -1.7386      74  -1.8314      75  -1.5343
      76  -1.4424      77  -1.7410      78  -1.2604      79  -1.5198
```

Here p = 0.000, and C = 0.207 V with a scatter of 0.188 V, so the correction is 0.000 − 0.6416 × (0.000)² + 0.6416 × (1.000)² − (1.000)(0.207) − (+1)(0.000) = +0.435 eV. Charge +1 then relaxes by (−835.8636 + (0.435)) − (−836.9423 + (0.261)) = 1.25 eV. At these atoms the hole is spread widely enough to count as a band's, so the defect's own relaxation energy may be larger than this.

At charge 0, with the atoms of charge +1, VASP ended with these iterations and levels, in eV.

```
       N       E                     dE             d eps       ncg     rms          rms(c)
DAV:   1    -0.838889023236E+03   -0.83889E+03   -0.19661E-02  1104   0.156E-01    0.250E-01
DAV:   2    -0.838889035352E+03   -0.12116E-04   -0.12979E-03   720   0.137E-01    0.272E-01
DAV:   3    -0.838888976069E+03    0.59282E-04   -0.30140E-04   720   0.779E-02
   1 F= -.83888898E+03 E0= -.83888487E+03  d E =-.821116E-02  mag=     1.0000

  free  energy   TOTEN  =      -838.88897607 eV
  energy  without entropy=     -838.88076491  energy(sigma->0) =     -838.88487049

 spin component 1
 k-point     1 :       0.2300    0.2700    0.5000
  band No.  band energies     occupation
    280      -3.8940      1.00000
    281      -3.8818      1.00000
    282      -3.8650      1.00000
    283      -3.8561      1.00000
    284      -3.7769      1.00000
    285      -1.8702      0.78737
    286      -1.8477      0.21263
    287      -1.6876      0.00000
    288      -1.6685      0.00000
    289      -1.6593      0.00000
    290      -1.5983      0.00000
    291      -1.5781      0.00000
 spin component 2
 k-point     1 :       0.2300    0.2700    0.5000
  band No.  band energies     occupation
    279      -3.9124      1.00000
    280      -3.8927      1.00000
    281      -3.8806      1.00000
    282      -3.8636      1.00000
    283      -3.8551      1.00000
    284      -3.7764      1.00000
    285      -1.7458      0.00000
    286      -1.6852      0.00000
    287      -1.6105      0.00000
    288      -1.5533      0.00000
    289      -1.5382      0.00000
    290      -1.5359      0.00000
```

Its potentials at the atoms were these, and are compared with those of the old charge's relaxed cell. Its atoms are F 1 to 47, Rb 48 to 63 and Xe 64 to 79.

```
       1 -86.4958       2 -86.4739       3 -82.9544       4 -86.4518       5 -86.4422
       6 -83.0392       7 -86.5210       8 -86.4580       9 -86.4917      10 -82.8748
      11 -82.9271      12 -86.4593      13 -86.4952      14 -86.4516      15 -82.9287
      16 -86.4360      17 -86.5389      18 -83.1045      19 -86.4717      20 -86.4622
      21 -86.4612      22 -82.8530      23 -82.9118      24 -86.4513      25 -86.4995
      26 -86.4897      27 -82.9698      28 -86.4726      29 -86.4509      30 -83.0314
      31 -86.4922      32 -86.5297      33 -86.5540      34 -82.9641      35 -82.9221
      36 -86.5414      37 -86.5121      38 -86.5056      39 -86.4714      40 -86.4246
      41 -83.0495      42 -86.4984      43 -86.5175      44 -86.5351      45 -82.9643
      46 -82.9208      47 -86.5386      48 -17.7641      49 -17.4649      50 -17.3555
      51 -17.6739      52 -17.7574      53 -17.4694      54 -17.4231      55 -17.6926
      56 -18.0300      57 -17.7018      58 -17.3466      59 -17.6707      60 -18.0269
      61 -17.6964      62 -17.5444      63 -17.6653      64  -1.5251      65  -1.5247
      66  -1.4663      67  -1.4864      68  -1.5356      69  -1.5127      70  -1.4627
      71  -1.4726      72  -1.5482      73  -1.5854      74  -1.4720      75  -1.6081
      76  -1.5393      77  -1.5861      78  -1.4485      79  -1.6069
```

Here p = −0.521, and C = −0.337 V with a scatter of 0.245 V, so the correction is 0.261 − 0.6416 × (0.479)² + 0.6416 × (−0.521)² − (−0.521)(−0.337) − (−1)(0.046) = +0.159 eV. Charge 0 then relaxes by (−838.8849 + (0.159)) − (−839.5970 + (0.000)) = 0.87 eV. At these atoms the electron is spread widely enough to count as a band's, so the defect's own relaxation energy may be larger than this.

The level is the difference of the two formation energies, 2.03 − (0.36) = 1.67 eV above the valence band. A carrier spread out at the other charge's atoms, so the marked energies may be only bounds, with no band shape.

| The carrier comes from or goes to the | Zero-phonon line (eV) | Absorption (eV) | Emission (eV) | Width at 300 K (eV) |
|---|---|---|---|---|
| conduction band | 2.90 − 1.67 = 1.23 | 1.23 + 1.25 = 2.49 ± 0.19 or more | 1.23 − 0.87 = 0.36 ± 0.14 or less |  |
| valence band | 1.67 | 1.67 + 0.87 = 2.54 ± 0.14 or more | 1.67 − 1.25 = 0.42 ± 0.19 or less |  |

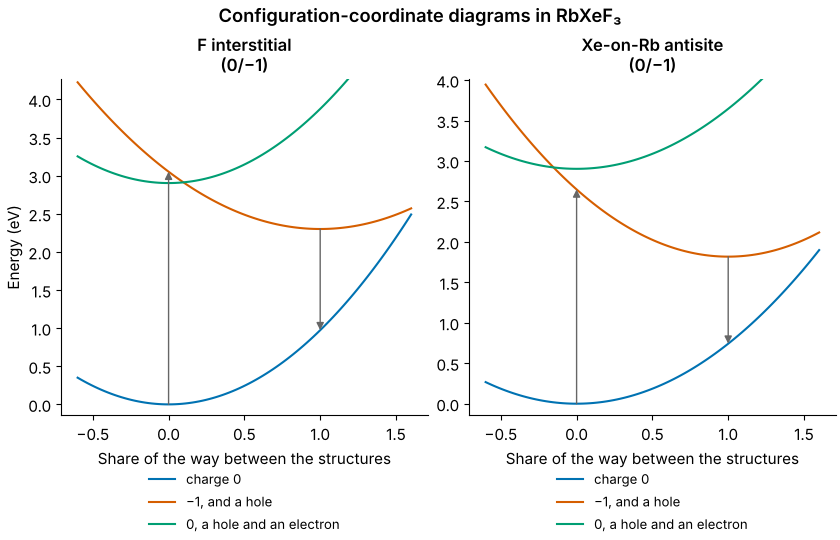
For two transitions that have a band shape, each charge state's energy along the straight line between the two relaxed structures, drawn as a parabola through its two calculated points. The arrow up is absorption of an electron from the valence band into the defect, and any arrow down is emission as a hole is caught. The green curve is the blue one raised by the gap.

### Limits

Only two points fix each parabola, so a large change of structure is described roughly. No transition's strength was calculated, nor the rate at which it would pass without light, so these are where bands would lie and not how bright they would be. An absorption above the gap would be hidden by the crystal's own. The error bars leave out the cell's size and the functional.
